# Simulated properties of La2CeZn3Pb3Br21, polymorph F2

The nominal charges in La2CeZn3Pb3Br21 are La +3, Ce +3, Zn +2, Pb +2 and Br -1. A structure search gave the polymorphs and their orderings their names. “The learned potential” is the interatomic potential of that search. Our DFT code, like VASP, is a plane-wave DFT code. r²SCAN+EpsX is a hybrid whose share of exact exchange is set by the crystal's calculated ε∞. These logs supplement a report on the compound, whose other calculations supply the inputs that aren't derived here.

S5, one ordering of polymorph F2, as relaxed in r²SCAN+rVV10 with no U, in fractional coordinates:
P1; a 12.332, b 12.844, c 12.895, α 90.4, β 110.0, γ 110.4
La 0.014 0.194 0.491
La 0.014 0.530 0.491
La 0.014 0.697 0.991
La 0.014 0.361 0.991
Ce 0.013 0.862 0.492
Ce 0.014 0.029 0.992
Zn 0.370 0.247 0.051
Zn 0.370 0.080 0.551
Zn 0.370 0.414 0.551
Zn 0.370 0.748 0.550
Zn 0.370 0.580 0.050
Zn 0.370 0.915 0.051
Pb 0.601 0.719 0.863
Pb 0.602 0.053 0.864
Pb 0.602 0.386 0.863
Pb 0.602 0.219 0.364
Pb 0.601 0.553 0.363
Pb 0.601 0.886 0.363
Br 0.168 0.077 0.418
Br 0.290 0.618 0.662
Br 0.757 0.276 0.015
Br 0.420 0.500 0.909
Br 0.571 0.381 0.171
Br 0.026 0.702 0.653
Br 0.854 0.810 0.829
Br 0.168 0.413 0.418
Br 0.288 0.950 0.662
Br 0.757 0.610 0.015
Br 0.420 0.334 0.410
Br 0.571 0.214 0.671
Br 0.026 0.033 0.653
Br 0.854 0.138 0.829
Br 0.168 0.244 0.918
Br 0.290 0.283 0.662
Br 0.757 0.444 0.515
Br 0.420 0.167 0.910
Br 0.571 0.549 0.671
Br 0.026 0.367 0.652
Br 0.854 0.474 0.829
Br 0.168 0.579 0.918
Br 0.288 0.117 0.162
Br 0.757 0.777 0.515
Br 0.420 0.001 0.409
Br 0.570 0.882 0.671
Br 0.026 0.199 0.153
Br 0.854 0.307 0.329
Br 0.168 0.914 0.918
Br 0.290 0.450 0.162
Br 0.757 0.109 0.515
Br 0.420 0.834 0.910
Br 0.570 0.715 0.171
Br 0.026 0.534 0.152
Br 0.854 0.643 0.329
Br 0.168 0.747 0.418
Br 0.290 0.784 0.162
Br 0.758 0.944 0.015
Br 0.420 0.667 0.409
Br 0.571 0.049 0.171
Br 0.026 0.868 0.153
Br 0.854 0.971 0.329
La has 8 Br at 2.96–3.17 Å; Ce has 8 Br at 2.93–3.15 Å; Zn has 4 Br at 2.39–2.49 Å; Pb has 7 Br at 2.97–3.28 Å.
By those neighbours, the La polyhedra share faces with one another and form isolated groups; no two Ce share an anion; no two Zn share an anion; the Pb polyhedra share faces with one another and form chains. All the bonds between cations and anions together form a three-dimensional network.

F2-20, an ordering of polymorph F2, as partly relaxed in r²SCAN+rVV10 with no U, in fractional coordinates:
P1; a 12.403, b 12.833, c 12.950, α 90.3, β 110.1, γ 110.4
La 0.002 0.193 0.480
La 0.021 0.361 0.994
La 0.010 0.858 0.496
La 0.583 0.883 0.353
Ce 0.018 0.699 0.992
Ce 0.575 0.214 0.347
Zn 0.368 0.252 0.044
Zn 0.338 0.134 0.603
Zn 0.342 0.460 0.591
Zn 0.364 0.757 0.549
Zn 0.372 0.582 0.049
Zn 0.371 0.909 0.038
Pb 0.005 0.024 0.989
Pb 0.995 0.522 0.481
Pb 0.618 0.722 0.861
Pb 0.615 0.059 0.860
Pb 0.619 0.391 0.869
Pb 0.599 0.546 0.366
Br 0.168 0.080 0.421
Br 0.300 0.615 0.665
Br 0.765 0.278 0.019
Br 0.434 0.505 0.916
Br 0.575 0.380 0.174
Br 0.022 0.693 0.650
Br 0.854 0.793 0.822
Br 0.174 0.401 0.415
Br 0.284 0.957 0.669
Br 0.766 0.612 0.019
Br 0.429 0.321 0.404
Br 0.561 0.212 0.668
Br 0.017 0.036 0.648
Br 0.853 0.150 0.822
Br 0.175 0.254 0.916
Br 0.286 0.284 0.674
Br 0.748 0.428 0.507
Br 0.432 0.171 0.915
Br 0.564 0.537 0.662
Br 0.024 0.361 0.646
Br 0.859 0.475 0.829
Br 0.173 0.580 0.917
Br 0.314 0.117 0.163
Br 0.746 0.778 0.512
Br 0.429 0.998 0.401
Br 0.568 0.883 0.666
Br 0.034 0.200 0.154
Br 0.837 0.292 0.318
Br 0.172 0.903 0.914
Br 0.301 0.453 0.166
Br 0.744 0.106 0.502
Br 0.430 0.832 0.906
Br 0.573 0.716 0.175
Br 0.036 0.538 0.153
Br 0.846 0.647 0.327
Br 0.171 0.757 0.420
Br 0.308 0.785 0.163
Br 0.759 0.941 0.013
Br 0.417 0.672 0.409
Br 0.575 0.041 0.171
Br 0.037 0.867 0.153
Br 0.845 0.967 0.326
La has 8 Br at 2.92–3.33 Å; Ce has 8 Br at 2.88–3.28 Å; Zn has 4 Br at 2.39–2.50 Å; Pb has 7 or 8 Br at 2.93–3.48 Å.
By those neighbours, the La polyhedra share edges and faces with one another and form isolated groups; no two Ce share an anion; the Zn polyhedra share corners with one another and form isolated groups; the Pb polyhedra share edges and faces with one another and form isolated groups and chains. All the bonds between cations and anions together form a three-dimensional network.

A calculation below may use another cell or other axes, or relax the structure again.

## Magnetism of La2CeZn3Pb3Br21, polymorph F2

These runs look for the magnetic ground state. They fix a Hubbard U, try several fillings of the open shells, and go on to compare spin orders where there are any to compare.

Starting structure, polymorph F2 (state S5), as r²SCAN+rVV10 relaxed it
atoms  volume (Å³ an atom)
60     29.658

Our DFT code, linear response in r²SCAN+U, polymorph F2, in a first state, with U in = Ce 4.0 eV, cell repeated 1×1×1
Crystal: 60 atoms, lattice volume = 1779.506 Å³
The response gave no U.

Mean energy of the shell's filled levels (eV), polymorph F2, and the U at which r²SCAN+U meets HSE06: U in + (HSE06 − at U in) / (at U in + 1 − at U in)
element  measured from                       HSE06  at U in  at U in + 1  U (eV)
Ce       the mean of the filled Br p levels  1.232  0.34     -0.188       2.31

Our DFT code, linear response in r²SCAN+U, polymorph F2, in the lowest state of the search below, with U in = Ce 2.31 eV, cell repeated 1×1×1
Crystal: 60 atoms, lattice volume = 1779.506 Å³
The response gave no U.

Mean energy of the shell's filled levels (eV), polymorph F2, and the U at which r²SCAN+U meets HSE06: U in + (HSE06 − at U in) / (at U in + 1 − at U in)
element  measured from                       HSE06  at U in  at U in + 1  U (eV)
Ce       the mean of the filled Br p levels  1.232  1.227    0.697        2.3

U by element, polymorph F2. The U used comes from the state before the last search, as the mean over that element's sites, and the last column is how far it moves when recalculated in that search's lowest state
element  U used (eV)  from              change (eV)
Ce       2.31         matched to HSE06  -0.01

Occupation-matrix control in r²SCAN+U, polymorph F2, Ce with 1 electrons: 11 of 11 starts converged (its two orbital bases give 11 distinct high-spin fillings), and the lowest 10 are listed.

start                above lowest (eV an ion)  gap (eV)  moments (μB)
↑ y(3x2-y2), ↓ none  0.0000                    3.10      Ce +0.99,+0.99
↑ xz2, ↓ none        0.0000                    3.10      Ce +0.99,+0.99
↑ y3, ↓ none         0.0000                    3.10      Ce +0.99,+0.99
↑ z3, ↓ none         0.0000                    3.10      Ce +0.99,+0.99
↑ x3, ↓ none         0.0012                    3.10      Ce +0.99,+0.99
↑ x(y2-z2), ↓ none   0.0025                    3.09      Ce +0.99,+0.99
↑ xyz, ↓ none        0.0042                    3.10      Ce +1.00,+1.00
↑ yz2, ↓ none        0.0125                    3.07      Ce +0.99,+0.99
↑ y(z2-x2), ↓ none   0.0127                    3.07      Ce +0.99,+0.99
↑ z(x2-y2), ↓ none   0.0141                    3.07      Ce +0.99,+0.99

The routes to the ground state at that U, polymorph F2. Each is named for its start, which the run is free to leave. The fillings tried have the nominal charge's count of electrons, or one within an electron of it. Where none of them beat the state that the search began with, an element's lowest filling is that state's
route                          E (eV)         gap (eV)  moments (μB)
lowest of all                  -247106.93837  3.097     Ce +0.99,+0.99
each element's lowest filling  -247106.93837  3.098     Ce +0.99,+0.99
Our code's search              -247106.93837  3.097     Ce +0.99,+0.99
U-ramping                      not converged            none

Unlike fillings after relaxation of the cell and atoms in r²SCAN+U+D4, polymorph F2. The spin orders are calculated on filling 1
state      atoms  volume (Å³ an atom)  space group  E (eV)         gap (eV)  moments (μB)
filling 1  60     30.194               P1           -247113.19131  3.03      Ce +1.00,+1.00
filling 2  60     30.195               P1           -247113.19132  3.035     Ce +1.00,-1.00

The same in HSE06+D4, polymorph F2
state      E (eV)         gap (eV)  moments (μB)
filling 2  -246622.09617  4.147     Ce +0.99,-0.99
filling 1  -246622.09639  4.125     Ce +0.99,+0.99

The primitive cell to which the supercells and wavevectors below refer, and its spins, polymorph F2
a =  12.4024  -0.0032  -0.0487  (Å; length 12.402)
b =  -4.4988  12.0785  -0.0090  (Å; length 12.889)
c =  -4.4842  -1.7838  12.1161  (Å; length 13.042)
element  fractional position   moment (μB)
Ce       0.0139 0.8622 0.4929  +0.99
Ce       0.0140 0.0289 0.9929  +0.99

Collinear spin orders in r²SCAN+U, polymorph F2, with the occupation matrices held (which in tests changed such energies by up to about a third): the lowest 14 of 22, each against parallel spins in its own supercell (rows of the matrix on the primitive cell)
supercell    spins  above parallel (meV a primitive cell)  gap (eV)
200/010/001  uudd   -0.002                                 3.04
101/011/002  uddu   -0.001                                 3.04
101/011/002  uudd   -0.001                                 3.03
200/010/001  uddu   -0.001                                 3.04
110/020/001  uddu   -0.001                                 3.04
200/010/001  uuud   -0.001                                 3.04
100/020/001  uddu   -0.000                                 3.04
101/011/002  uuud   -0.000                                 3.03
101/010/002  uudd   -0.000                                 3.06
100/011/002  uddu   -0.000                                 3.04
101/010/002  uddu   0.000                                  3.06
110/020/001  uuud   0.001                                  3.04
100/020/001  uuud   0.001                                  3.04
100/011/002  uudd   0.001                                  3.04

The order that is called the lowest from here on, polymorph F2
uu in 100/010/001
It lies 0.002 meV a primitive cell above uudd in 200/010/001, and is taken because a near-tie goes to the earlier supercell in a fixed list, and to parallel spins.

Heisenberg fit, E = −Σ J s·s′ over pairs of unit spins within 13.21 Å, polymorph F2: 22 orders, rms energy 0.001 meV, rms miss of an order that is left out 0.001 meV
pair   distance (Å)  pairs a cell  J (meV)         error (meV)
Ce–Ce  6.85–6.85     1             0.001           0.000
Ce–Ce  6.88–6.88     1             0.000           0.000
Ce–Ce  11.22–11.22   1             not determined
Ce–Ce  12.40–12.40   2             -0.000          0.000
Ce–Ce  12.52–12.52   1             not determined
Ce–Ce  12.61–12.61   1             not determined
Ce–Ce  12.70–12.70   1             not determined
Ce–Ce  12.79–12.79   1             not determined
Ce–Ce  12.89–12.89   2             -0.000          0.000
Ce–Ce  13.04–13.04   2             0.000           0.000

No Monte Carlo for polymorph F2, as the fit doesn't determine the couplings: the orders' rms energy is under a tenth of a meV
range of the orders' energies, a spin, over k_B (K): 0.0317

The lowest order after its own relaxation in r²SCAN+U+D4, polymorph F2
state         atoms  volume (Å³ an atom)  space group  E (eV)         gap (eV)  moments (μB)
lowest order  60     30.194               P1           -247113.19129  3.031     Ce +1.00,+1.00



Our DFT code, the run with spin–orbit coupling, polymorph F2. Fully relativistic potentials give this energy a zero of its own.
r²SCAN+U gives a shell that isn't half full too little orbital moment, in an f shell by several times, so its orbital and total moments here are unreliable
Magnetization: |M| = 0.0000 μB,  M = (-0.0000, -0.0000, +0.0000) μB
E sigma→0 (E₀):  -246662.412962 eV
--- Hubbard shell moments (per corrected site; Tr N in electrons; μ in μ_B) ---
  shell 0 (Ce): Tr N=1.1516  μ_S=(-1.0010, +0.0002, +0.0001)  μ_L=(+0.1967, -0.0025, +0.0013)  μ=(-0.8043, -0.0023, +0.0014)
  shell 1 (Ce): Tr N=1.1517  μ_S=(+1.0010, -0.0002, -0.0001)  μ_L=(-0.1966, +0.0024, -0.0013)  μ=(+0.8044, +0.0022, -0.0014)

Our DFT code, high-frequency dielectric tensor by linear response in HSE06, polymorph F2, and the hybrid's share of exact exchange
  4.385    0.010    0.185
  0.010    4.330    0.116
  0.185    0.116    3.825
3 / trace = 3 / 12.540 = 0.239
Our DFT code warned that the k-mesh looks too coarse for this response.

On the structure relaxed in r2SCAN+EpsX+D4, polymorph F2 (60 atoms, P1, 29.765 Å³ an atom). The gaps are between the points of a coarse k-mesh, and so are upper limits
method and order              E (eV)         gap (eV)  net moment (μB)  moments (μB)
r2SCAN+EpsX+D4, lowest order  -247071.30914  5.034     2.0              Ce +0.99,+0.99
HSE06+D4, lowest order        -246622.21929  4.114     2.0              Ce +0.99,+0.99

The lowest order's own cell after that relaxation, and its moments over 0.3 μB, polymorph F2
a =  12.2950   0.0080   0.0020  (Å; length 12.295)
b =  -4.4490  12.0811  -0.0186  (Å; length 12.874)
c =  -4.3979  -1.7802  12.0221  (Å; length 12.924)
element  fractional position   moment (μB)
Ce       0.0145 0.8624 0.4937  +0.99
Ce       0.0146 0.0290 0.9938  +0.99

### Limits

An order is the lowest only among the collinear ones that were tried, and on the one state of the open shells that they started from. Any temperature is for classical spins with fitted couplings. For an open f shell that isn't half filled, those leave out the shell's large anisotropy, and the temperature is no prediction.

## Charges and bonding of La2CeZn3Pb3Br21 in polymorph F2

Values are for ordering S5 (P1) alone. It stands for 53% of this polymorph's weight at 300 K, which includes any orderings that have no DFT of their own.

Bader's analysis divides space at the surfaces across which the electron density has no gradient, so that each nucleus has a basin. The basins were found in the density of all electrons, rebuilt from the projector-augmented waves, with the weights of Yu and Trinkle in critic2. The smooth valence density was then added up in them, since a grid can't resolve the cusps at the nuclei.

The cell has 60 atoms, and these vectors in Å, which fix the axes x, y and z and all fractional coordinates: a₁ = (12.3323, -0.0070, -0.0021); a₂ = (-4.4770, 12.0380, 0.0030); a₃ = (-4.4132, -1.7475, 11.9897). The density is that of r²SCAN+rVV10 in VASP at 600 eV, on a 2×2×2 mesh of k-points, and is tabulated on a grid of 216×216×216 points. A Hubbard U − J of 7.1 eV on the f shell of Ce is added, as calculated in VASP for this composition, from linear response, and the structure is kept as it was relaxed, without a U and with the relaxation's own spins. The spins are in the lowest collinear order that was found for a cell of 60 atoms, with all parallel.

```
       N       E                     dE             d eps       ncg     rms          rms(c)
DAV:   1     0.748409017130E+04    0.74841E+04   -0.21766E+05 15810   0.329E+03
DAV:   2     0.211938990573E+04   -0.53647E+04   -0.47649E+04 13455   0.884E+02
DAV:   3    -0.301955035051E+03   -0.24213E+04   -0.22379E+04 15975   0.476E+02
DAV:   4    -0.111287207373E+04   -0.81092E+03   -0.72600E+03 20175   0.299E+02
DAV:   5    -0.127696463085E+04   -0.16409E+03   -0.15641E+03 20580   0.155E+02
DAV:   6    -0.130550778637E+04   -0.28543E+02   -0.27872E+02 21120   0.585E+01    0.590E+01
DAV:   7    -0.119356007987E+04    0.11195E+03   -0.99430E+01 18315   0.814E+01    0.407E+01
DAV:   8    -0.119673742387E+04   -0.31773E+01   -0.46308E+01 20910   0.287E+01    0.372E+01
DAV:   9    -0.119667186209E+04    0.65562E-01   -0.13006E+01 20925   0.152E+01    0.239E+01
DAV:  10    -0.119844987037E+04   -0.17780E+01   -0.45014E+00 21120   0.940E+00    0.146E+01
DAV:  11    -0.119942774788E+04   -0.97788E+00   -0.18112E+00 20865   0.671E+00    0.727E+00
DAV:  12    -0.119983080524E+04   -0.40306E+00   -0.77368E-01 20175   0.440E+00    0.362E+00
DAV:  13    -0.119988723854E+04   -0.56433E-01   -0.20760E-01 21075   0.225E+00    0.253E+00
DAV:  14    -0.119989437947E+04   -0.71409E-02   -0.13412E-01 20055   0.167E+00    0.141E+00
DAV:  15    -0.119991365197E+04   -0.19272E-01   -0.69517E-02 20745   0.117E+00    0.165E+00
DAV:  16    -0.119991794399E+04   -0.42920E-02   -0.19920E-02 20970   0.644E-01    0.201E+00
DAV:  17    -0.119991843325E+04   -0.48926E-03   -0.54436E-03 21030   0.325E-01    0.251E+00
DAV:  18    -0.119992336826E+04   -0.49350E-02   -0.11565E-02 20415   0.576E-01    0.582E-01
DAV:  19    -0.119992745354E+04   -0.40853E-02   -0.17414E-02 20295   0.481E-01    0.423E-01
DAV:  20    -0.119993153968E+04   -0.40861E-02   -0.10283E-02 20895   0.381E-01    0.377E-01
DAV:  21    -0.119993478649E+04   -0.32468E-02   -0.38263E-03 20745   0.276E-01    0.290E-01
DAV:  22    -0.119993818878E+04   -0.34023E-02   -0.31686E-03 19875   0.260E-01    0.199E-01
DAV:  23    -0.119994182582E+04   -0.36370E-02   -0.27183E-03 19260   0.202E-01    0.191E-01
DAV:  24    -0.119994302371E+04   -0.11979E-02   -0.15558E-03 14280   0.106E-01    0.169E-01
DAV:  25    -0.119994160664E+04    0.14171E-02   -0.35655E-04 11130   0.100E-01    0.174E-01
DAV:  26    -0.119993693889E+04    0.46677E-02   -0.21715E-03 14760   0.188E-01    0.174E-01
DAV:  27    -0.119993271248E+04    0.42264E-02   -0.26486E-03 15375   0.185E-01    0.185E-01
DAV:  28    -0.119992294923E+04    0.97633E-02   -0.11395E-02 17655   0.424E-01    0.243E-01
DAV:  29    -0.119991739141E+04    0.55578E-02   -0.12161E-02 18915   0.324E-01    0.277E-01
DAV:  30    -0.119991413024E+04    0.32612E-02   -0.54444E-03 16065   0.252E-01    0.285E-01
DAV:  31    -0.119990879687E+04    0.53334E-02   -0.14494E-02 17910   0.467E-01    0.155E-01
DAV:  32    -0.119990888730E+04   -0.90426E-04   -0.57181E-03 15825   0.157E-01    0.136E-01
DAV:  33    -0.119990857268E+04    0.31462E-03   -0.11123E-03 12555   0.133E-01    0.916E-02
DAV:  34    -0.119990796838E+04    0.60430E-03   -0.49569E-03 17910   0.306E-01    0.535E-02
DAV:  35    -0.119990827882E+04   -0.31045E-03   -0.28571E-03 14880   0.108E-01    0.525E-02
DAV:  36    -0.119990837269E+04   -0.93866E-04   -0.35495E-04 11070   0.811E-02    0.552E-02
DAV:  37    -0.119990841130E+04   -0.38613E-04   -0.15278E-04  9855   0.391E-02    0.482E-02
DAV:  38    -0.119990845315E+04   -0.41852E-04   -0.54880E-05  8565   0.376E-02    0.337E-02
DAV:  39    -0.119990850648E+04   -0.53330E-04   -0.12122E-04 10410   0.390E-02    0.212E-02
DAV:  40    -0.119990857609E+04   -0.69610E-04   -0.21724E-04 10710   0.455E-02    0.194E-02
DAV:  41    -0.119990860714E+04   -0.31050E-04   -0.14396E-04  9060   0.348E-02    0.203E-02
DAV:  42    -0.119990861154E+04   -0.43979E-05   -0.22056E-05  7905   0.280E-02
   1 F= -.11999086E+04 E0= -.11999086E+04  d E =-.256506E-41  mag=     2.0001
```

This is critic2's table, with the atoms in order of atomic number. Volumes are in bohr³, each of 0.14818 Å³. The last column has the valence electrons in each basin, and the columns cp, ncp and mult, which label the sites, aren't used. Nor are Pop and Lap, the sums of the whole density and its Laplacian, which the cusps spoil.

```
* Integrated atomic properties
# Integrable properties 1 to 4
# Id   cp   ncp   Name  Z   mult     Volume            Pop             Lap          electrons
  1    1    1      Zn   30  --   8.79448231E+01  2.88997137E+01 -1.86089665E+00  1.09767956E+01
  2    2    2      Zn   30  --   8.79195207E+01  2.89712262E+01 -4.71097965E+00  1.09767603E+01
  3    3    3      Zn   30  --   8.80182912E+01  2.84868364E+01 -1.28830922E+00  1.09774286E+01
  4    4    4      Zn   30  --   8.79111417E+01  2.86100350E+01 -3.59260877E+00  1.09776327E+01
  5    5    5      Zn   30  --   8.80251101E+01  2.88418050E+01  3.72793946E-01  1.09779647E+01
  6    6    6      Zn   30  --   8.79023146E+01  2.93965798E+01 -1.77420164E+00  1.09772933E+01
  7    7    7      Br   35  --   2.18649081E+02  3.51882300E+01  4.87676542E+00  7.61555344E+00
  8    8    8      Br   35  --   2.19928416E+02  3.44359734E+01 -1.64487216E+00  7.58977879E+00
  9    9    9      Br   35  --   2.29303620E+02  3.43323237E+01  1.74006042E+01  7.59925221E+00
  10   10   10     Br   35  --   2.23448558E+02  3.44916182E+01  6.65331735E-01  7.58471725E+00
  11   11   11     Br   35  --   2.34852327E+02  3.55125020E+01  7.13551875E+00  7.56312677E+00
  12   12   12     Br   35  --   2.44961673E+02  3.46723554E+01 -3.33942782E+00  7.65602148E+00
  13   13   13     Br   35  --   2.36200622E+02  3.49847232E+01  1.27239468E+00  7.65414579E+00
  14   14   14     Br   35  --   2.19906835E+02  3.60757489E+01 -4.98887775E+00  7.61434732E+00
  15   15   15     Br   35  --   2.19078224E+02  3.70851225E+01  1.31701144E+00  7.59181219E+00
  16   16   16     Br   35  --   2.29641088E+02  3.48708599E+01  1.10854885E+00  7.59934287E+00
  17   17   17     Br   35  --   2.23467274E+02  3.44810931E+01  4.29919347E+00  7.58522858E+00
  18   18   18     Br   35  --   2.34738850E+02  3.60312390E+01  1.69215386E+01  7.56310320E+00
  19   19   19     Br   35  --   2.43668473E+02  3.50930735E+01  2.71253098E+01  7.65390264E+00
  20   20   20     Br   35  --   2.36380575E+02  3.48602951E+01 -1.06153303E+01  7.65415559E+00
  21   21   21     Br   35  --   2.19405714E+02  3.50909324E+01  5.54807683E+00  7.61583513E+00
  22   22   22     Br   35  --   2.19988826E+02  3.51152521E+01 -2.59016908E-01  7.58994313E+00
  23   23   23     Br   35  --   2.29455481E+02  3.47596247E+01  1.24520451E+00  7.59938887E+00
  24   24   24     Br   35  --   2.22655806E+02  3.45458121E+01  7.84974942E-01  7.58457031E+00
  25   25   25     Br   35  --   2.34831484E+02  3.45341807E+01  3.44810541E+00  7.56309287E+00
  26   26   26     Br   35  --   2.46309157E+02  3.45408327E+01 -4.25593643E+01  7.65305690E+00
  27   27   27     Br   35  --   2.37424019E+02  3.54007965E+01  6.75654623E-01  7.65250676E+00
  28   28   28     Br   35  --   2.19927850E+02  3.69525708E+01 -6.35062905E+00  7.61431533E+00
  29   29   29     Br   35  --   2.19075607E+02  3.68826674E+01  2.85573165E+00  7.59172371E+00
  30   30   30     Br   35  --   2.28482098E+02  3.47305729E+01  9.23395100E-01  7.60191310E+00
  31   31   31     Br   35  --   2.22557640E+02  3.44025070E+01  4.77664639E+00  7.58428591E+00
  32   32   32     Br   35  --   2.33988320E+02  3.45989702E+01  2.19365188E+00  7.56283731E+00
  33   33   33     Br   35  --   2.44952544E+02  3.50553430E+01 -8.22716250E+01  7.65572382E+00
  34   34   34     Br   35  --   2.37330148E+02  3.50359637E+01 -4.95378921E+00  7.65242403E+00
  35   35   35     Br   35  --   2.18566821E+02  3.46127282E+01  2.49969244E+00  7.61568509E+00
  36   36   36     Br   35  --   2.19973520E+02  3.48729680E+01  2.74004433E-01  7.59010294E+00
  37   37   37     Br   35  --   2.29412455E+02  3.43229181E+01  3.39114428E+01  7.59908172E+00
  38   38   38     Br   35  --   2.23306366E+02  3.42711179E+01  8.85582548E-01  7.58406479E+00
  39   39   39     Br   35  --   2.34083524E+02  3.48320191E+01  2.70596987E+00  7.56264588E+00
  40   40   40     Br   35  --   2.46313410E+02  3.44631711E+01 -5.23631936E+00  7.65288110E+00
  41   41   41     Br   35  --   2.36690837E+02  3.48031294E+01  1.54626589E+00  7.65444058E+00
  42   42   42     Br   35  --   2.19300624E+02  3.51555356E+01  2.28986248E+00  7.61580380E+00
  43   43   43     Br   35  --   2.19863716E+02  3.44359322E+01 -2.80726884E+00  7.58925388E+00
  44   44   44     Br   35  --   2.28384077E+02  3.46172112E+01  5.49015168E-01  7.60157802E+00
  45   45   45     Br   35  --   2.23327621E+02  3.43541871E+01  2.75698800E+00  7.58400561E+00
  46   46   46     Br   35  --   2.34618099E+02  3.44759662E+01  6.64043219E-02  7.56326877E+00
  47   47   47     Br   35  --   2.43607546E+02  3.46534880E+01 -2.77143218E+00  7.65408224E+00
  48   48   48     Br   35  --   2.36022844E+02  3.48868274E+01  1.22131632E+00  7.65431160E+00
  49   49   49     La   57  --   1.44164822E+02  2.59629189E+02  4.37394689E+01  8.99340877E+00
  50   50   50     La   57  --   1.44200050E+02  5.34643259E+01  1.80675575E+00  8.99321962E+00
  51   51   51     La   57  --   1.44187855E+02  5.35029420E+01  1.50937336E+00  8.99342455E+00
  52   52   52     La   57  --   1.44199502E+02  1.14680793E+02  1.05155837E+00  8.99324145E+00
  53   53   53     Ce   58  --   1.38570856E+02  5.46512144E+01 -8.45353695E+00  9.97559910E+00
  54   54   54     Ce   58  --   1.38548105E+02  5.46652929E+01 -2.26409743E+00  9.97579744E+00
  55   55   55     Pb   82  --   1.63888769E+02  7.55913550E+01 -1.64361265E+00  1.47737080E+01
  56   56   56     Pb   82  --   1.63755230E+02  7.62715092E+01 -8.01312490E-01  1.47749304E+01
  57   57   57     Pb   82  --   1.63877350E+02  7.63850128E+01 -1.82634218E+00  1.47733480E+01
  58   58   58     Pb   82  --   1.63964923E+02  7.62031944E+01 -1.10495656E+00  1.47740701E+01
  59   59   59     Pb   82  --   1.63837738E+02  7.58949102E+01 -2.32828364E+00  1.47739023E+01
  60   60   60     Pb   82  --   1.63713363E+02  7.67433271E+01 -2.31306208E+00  1.47741658E+01
------------------------------------------------------------------------------------------------
  Sum                            1.20087115E+04  2.68940765E+03  1.79837922E-10  5.30000002E+02
```

critic2 took 32.8 s, reading the grids included, with 16 threads (AMD EPYC).

The basins hold 530.000 of the cell's 530 valence electrons, and fill 1779.51 of its 1779.51 Å³. An atom's charge is the valence count that the calculation gives it, less the electrons N in its basin. Its radius is that of a sphere of the basin's volume.

The moments are sums of VASP's spin density in soft-edged spheres round the atoms, as large as can be without overlapping (radii Ce 1.33 Å). They miss the spin between the spheres, so they can lie below VASP's projected moments.

| Site | Atoms | Fractional position | Valence | N | Charge (e) | Volume (Å³) | Radius (Å) | Moment in a sphere (μB) |
| --- | --- | --- | --- | --- | --- | --- | --- | --- |
| La1 | 1 | 0.014 0.194 0.491 | 11 | 8.993 | +2.007 | 21.36 | 1.72 | 0.00 |
| La2 | 1 | 0.014 0.530 0.491 | 11 | 8.993 | +2.007 | 21.37 | 1.72 | 0.00 |
| La3 | 1 | 0.014 0.697 0.991 | 11 | 8.993 | +2.007 | 21.37 | 1.72 | 0.00 |
| La4 | 1 | 0.014 0.361 0.991 | 11 | 8.993 | +2.007 | 21.37 | 1.72 | 0.00 |
| Ce1 | 1 | 0.013 0.862 0.492 | 12 | 9.976 | +2.024 | 20.53 | 1.70 | +0.99 |
| Ce2 | 1 | 0.014 0.029 0.992 | 12 | 9.976 | +2.024 | 20.53 | 1.70 | +0.99 |
| Zn1 | 1 | 0.370 0.247 0.051 | 12 | 10.977 | +1.023 | 13.03 | 1.46 | 0.00 |
| Zn2 | 1 | 0.370 0.080 0.551 | 12 | 10.977 | +1.023 | 13.03 | 1.46 | 0.00 |
| Zn3 | 1 | 0.370 0.414 0.551 | 12 | 10.977 | +1.023 | 13.04 | 1.46 | 0.00 |
| Zn4 | 1 | 0.370 0.748 0.550 | 12 | 10.978 | +1.022 | 13.03 | 1.46 | 0.00 |
| Zn5 | 1 | 0.370 0.580 0.050 | 12 | 10.978 | +1.022 | 13.04 | 1.46 | 0.00 |
| Zn6 | 1 | 0.370 0.915 0.051 | 12 | 10.977 | +1.023 | 13.03 | 1.46 | 0.00 |
| Pb1 | 1 | 0.601 0.719 0.863 | 16 | 14.774 | +1.226 | 24.29 | 1.80 | 0.00 |
| Pb2 | 1 | 0.602 0.052 0.864 | 16 | 14.775 | +1.225 | 24.27 | 1.80 | 0.00 |
| Pb3 | 1 | 0.602 0.386 0.863 | 16 | 14.773 | +1.227 | 24.28 | 1.80 | 0.00 |
| Pb4 | 1 | 0.602 0.219 0.364 | 16 | 14.774 | +1.226 | 24.30 | 1.80 | 0.00 |
| Pb5 | 1 | 0.601 0.553 0.363 | 16 | 14.774 | +1.226 | 24.28 | 1.80 | 0.00 |
| Pb6 | 1 | 0.601 0.886 0.363 | 16 | 14.774 | +1.226 | 24.26 | 1.80 | 0.00 |
| Br1 | 1 | 0.168 0.077 0.418 | 7 | 7.616 | -0.616 | 32.40 | 1.98 | 0.00 |
| Br2 | 1 | 0.290 0.618 0.662 | 7 | 7.590 | -0.590 | 32.59 | 1.98 | 0.00 |
| Br3 | 1 | 0.757 0.276 0.015 | 7 | 7.599 | -0.599 | 33.98 | 2.01 | 0.00 |
| Br4 | 1 | 0.420 0.500 0.909 | 7 | 7.585 | -0.585 | 33.11 | 1.99 | 0.00 |
| Br5 | 1 | 0.571 0.381 0.171 | 7 | 7.563 | -0.563 | 34.80 | 2.03 | 0.00 |
| Br6 | 1 | 0.026 0.702 0.653 | 7 | 7.656 | -0.656 | 36.30 | 2.05 | 0.00 |
| Br7 | 1 | 0.854 0.810 0.829 | 7 | 7.654 | -0.654 | 35.00 | 2.03 | 0.00 |
| Br8 | 1 | 0.168 0.413 0.418 | 7 | 7.614 | -0.614 | 32.59 | 1.98 | 0.00 |
| Br9 | 1 | 0.288 0.950 0.662 | 7 | 7.592 | -0.592 | 32.46 | 1.98 | 0.00 |
| Br10 | 1 | 0.757 0.610 0.015 | 7 | 7.599 | -0.599 | 34.03 | 2.01 | 0.00 |
| Br11 | 1 | 0.420 0.334 0.410 | 7 | 7.585 | -0.585 | 33.11 | 1.99 | 0.00 |
| Br12 | 1 | 0.571 0.214 0.671 | 7 | 7.563 | -0.563 | 34.78 | 2.03 | 0.00 |
| Br13 | 1 | 0.026 0.033 0.653 | 7 | 7.654 | -0.654 | 36.11 | 2.05 | 0.00 |
| Br14 | 1 | 0.854 0.138 0.829 | 7 | 7.654 | -0.654 | 35.03 | 2.03 | 0.00 |
| Br15 | 1 | 0.168 0.244 0.918 | 7 | 7.616 | -0.616 | 32.51 | 1.98 | 0.00 |
| Br16 | 1 | 0.290 0.283 0.662 | 7 | 7.590 | -0.590 | 32.60 | 1.98 | 0.00 |
| Br17 | 1 | 0.757 0.444 0.515 | 7 | 7.599 | -0.599 | 34.00 | 2.01 | 0.00 |
| Br18 | 1 | 0.420 0.167 0.910 | 7 | 7.585 | -0.585 | 32.99 | 1.99 | 0.00 |
| Br19 | 1 | 0.571 0.549 0.671 | 7 | 7.563 | -0.563 | 34.80 | 2.03 | 0.00 |
| Br20 | 1 | 0.026 0.367 0.652 | 7 | 7.653 | -0.653 | 36.50 | 2.06 | 0.00 |
| Br21 | 1 | 0.854 0.474 0.829 | 7 | 7.652 | -0.652 | 35.18 | 2.03 | 0.00 |
| Br22 | 1 | 0.168 0.579 0.918 | 7 | 7.614 | -0.614 | 32.59 | 1.98 | 0.00 |
| Br23 | 1 | 0.288 0.117 0.162 | 7 | 7.592 | -0.592 | 32.46 | 1.98 | 0.00 |
| Br24 | 1 | 0.757 0.777 0.515 | 7 | 7.602 | -0.602 | 33.86 | 2.01 | 0.00 |
| Br25 | 1 | 0.420 0.001 0.409 | 7 | 7.584 | -0.584 | 32.98 | 1.99 | 0.00 |
| Br26 | 1 | 0.570 0.882 0.671 | 7 | 7.563 | -0.563 | 34.67 | 2.02 | 0.00 |
| Br27 | 1 | 0.026 0.199 0.153 | 7 | 7.656 | -0.656 | 36.30 | 2.05 | 0.00 |
| Br28 | 1 | 0.854 0.307 0.329 | 7 | 7.652 | -0.652 | 35.17 | 2.03 | 0.00 |
| Br29 | 1 | 0.168 0.914 0.918 | 7 | 7.616 | -0.616 | 32.39 | 1.98 | 0.00 |
| Br30 | 1 | 0.290 0.450 0.162 | 7 | 7.590 | -0.590 | 32.60 | 1.98 | 0.00 |
| Br31 | 1 | 0.757 0.109 0.515 | 7 | 7.599 | -0.599 | 34.00 | 2.01 | 0.00 |
| Br32 | 1 | 0.420 0.834 0.910 | 7 | 7.584 | -0.584 | 33.09 | 1.99 | 0.00 |
| Br33 | 1 | 0.570 0.715 0.171 | 7 | 7.563 | -0.563 | 34.69 | 2.02 | 0.00 |
| Br34 | 1 | 0.026 0.534 0.152 | 7 | 7.653 | -0.653 | 36.50 | 2.06 | 0.00 |
| Br35 | 1 | 0.854 0.643 0.329 | 7 | 7.654 | -0.654 | 35.07 | 2.03 | 0.00 |
| Br36 | 1 | 0.168 0.747 0.418 | 7 | 7.616 | -0.616 | 32.50 | 1.98 | 0.00 |
| Br37 | 1 | 0.290 0.784 0.162 | 7 | 7.589 | -0.589 | 32.58 | 1.98 | 0.00 |
| Br38 | 1 | 0.758 0.944 0.015 | 7 | 7.602 | -0.602 | 33.84 | 2.01 | 0.00 |
| Br39 | 1 | 0.420 0.667 0.409 | 7 | 7.584 | -0.584 | 33.09 | 1.99 | 0.00 |
| Br40 | 1 | 0.571 0.049 0.172 | 7 | 7.563 | -0.563 | 34.77 | 2.02 | 0.00 |
| Br41 | 1 | 0.026 0.868 0.153 | 7 | 7.654 | -0.654 | 36.10 | 2.05 | 0.00 |
| Br42 | 1 | 0.854 0.971 0.329 | 7 | 7.654 | -0.654 | 34.98 | 2.03 | 0.00 |

For an error bar the charges were found again in r²SCAN+U with lighter settings: 500 eV, a 1×1×1 mesh, a grid of 180×180×180 points and no rVV10.

```
* Integrated atomic properties
# Integrable properties 1 to 4
# Id   cp   ncp   Name  Z   mult     Volume            Pop             Lap          electrons
  1    1    1      Zn   30  --   8.80086438E+01  2.77169054E+01 -1.01298631E+00  1.09785746E+01
  2    2    2      Zn   30  --   8.79865573E+01  2.77321696E+01 -9.60544292E-01  1.09784959E+01
  3    3    3      Zn   30  --   8.80762090E+01  2.79136272E+01 -2.76805461E-01  1.09790546E+01
  4    4    4      Zn   30  --   8.79687843E+01  2.80389500E+01  4.71328815E-02  1.09792199E+01
  5    5    5      Zn   30  --   8.80801320E+01  2.78026004E+01 -5.45807592E-01  1.09795944E+01
  6    6    6      Zn   30  --   8.79603093E+01  2.81347552E+01  1.25362861E-01  1.09787515E+01
  7    7    7      Br   35  --   2.18637452E+02  4.13938011E+01  5.97461271E+00  7.61447650E+00
  8    8    8      Br   35  --   2.19931876E+02  3.90417302E+01 -5.42468496E+00  7.59130334E+00
  9    9    9      Br   35  --   2.29383383E+02  3.41767007E+01  6.44663718E-01  7.60279673E+00
  10   10   10     Br   35  --   2.23378943E+02  3.42729922E+01  5.46290276E-01  7.58378748E+00
  11   11   11     Br   35  --   2.34945137E+02  3.53896275E+01  1.88170149E-01  7.56660685E+00
  12   12   12     Br   35  --   2.44898995E+02  3.40970488E+01 -3.42357601E-01  7.65546208E+00
  13   13   13     Br   35  --   2.36072657E+02  3.46169222E+01  1.88977646E-01  7.65166678E+00
  14   14   14     Br   35  --   2.19872676E+02  3.58233539E+01  7.05465938E+00  7.61331993E+00
  15   15   15     Br   35  --   2.19109475E+02  4.35039452E+01 -1.17464570E+01  7.59288413E+00
  16   16   16     Br   35  --   2.29715491E+02  3.42893034E+01  1.11773234E-01  7.60289219E+00
  17   17   17     Br   35  --   2.23382222E+02  3.47132643E+01  1.77489234E-01  7.58400504E+00
  18   18   18     Br   35  --   2.34833208E+02  3.47498093E+01 -7.52674192E-01  7.56656119E+00
  19   19   19     Br   35  --   2.43560760E+02  3.42602589E+01  5.48280410E+00  7.65296258E+00
  20   20   20     Br   35  --   2.36277176E+02  3.48774147E+01 -5.19104203E+00  7.65181096E+00
  21   21   21     Br   35  --   2.19380564E+02  4.07983968E+01  3.20005869E+00  7.61519960E+00
  22   22   22     Br   35  --   2.20003962E+02  3.97008642E+01  3.51009697E-01  7.59175860E+00
  23   23   23     Br   35  --   2.29527330E+02  3.46225376E+01 -5.22197234E-01  7.60297843E+00
  24   24   24     Br   35  --   2.22585419E+02  3.51553811E+01  1.06311127E+00  7.58353226E+00
  25   25   25     Br   35  --   2.34907825E+02  3.75229396E+01  2.40109649E+00  7.56629975E+00
  26   26   26     Br   35  --   2.46332892E+02  3.42059513E+01  3.38608883E+00  7.65446563E+00
  27   27   27     Br   35  --   2.37312111E+02  3.43411142E+01 -2.77917176E+00  7.65001487E+00
  28   28   28     Br   35  --   2.19904545E+02  3.72241988E+01  4.96937147E+00  7.61340432E+00
  29   29   29     Br   35  --   2.19109017E+02  4.46280621E+01 -1.46437694E+01  7.59334727E+00
  30   30   30     Br   35  --   2.28587824E+02  3.41661786E+01 -1.01211501E+00  7.60485416E+00
  31   31   31     Br   35  --   2.22497014E+02  3.45070357E+01  1.18400333E+00  7.58328369E+00
  32   32   32     Br   35  --   2.34055452E+02  3.58322635E+01  4.27378913E+00  7.56600037E+00
  33   33   33     Br   35  --   2.44879999E+02  3.45797153E+01  3.56368068E+00  7.65643502E+00
  34   34   34     Br   35  --   2.37214392E+02  3.42251027E+01 -1.52177784E+00  7.64971899E+00
  35   35   35     Br   35  --   2.18537574E+02  3.42320911E+01  1.16216332E+01  7.61488443E+00
  36   36   36     Br   35  --   2.19974047E+02  4.07543394E+01 -3.26057347E+00  7.59133950E+00
  37   37   37     Br   35  --   2.29486145E+02  3.40823114E+01  6.87396357E-01  7.60260069E+00
  38   38   38     Br   35  --   2.23221142E+02  3.42334997E+01 -2.72420071E-01  7.58303872E+00
  39   39   39     Br   35  --   2.34171687E+02  3.48092911E+01  1.44233136E+00  7.56594087E+00
  40   40   40     Br   35  --   2.46307572E+02  3.41793559E+01  3.69703906E+00  7.65258358E+00
  41   41   41     Br   35  --   2.36598202E+02  3.44868826E+01  1.15555276E-01  7.65147943E+00
  42   42   42     Br   35  --   2.19258475E+02  3.44094493E+01  9.34978358E+00  7.61471650E+00
  43   43   43     Br   35  --   2.19887603E+02  4.07540020E+01 -3.91422266E+00  7.59043069E+00
  44   44   44     Br   35  --   2.28501605E+02  3.42731562E+01 -1.14926767E+00  7.60533323E+00
  45   45   45     Br   35  --   2.23252003E+02  3.42520874E+01  1.31726206E-01  7.58301028E+00
  46   46   46     Br   35  --   2.34692973E+02  3.97284007E+01  3.56686512E+00  7.56640733E+00
  47   47   47     Br   35  --   2.43576925E+02  3.41295080E+01  2.57032858E+00  7.65372916E+00
  48   48   48     Br   35  --   2.35887438E+02  3.49723071E+01 -5.52379564E+00  7.65094709E+00
  49   49   49     La   57  --   1.44130572E+02  5.32893424E+01 -1.65934743E+00  8.99054589E+00
  50   50   50     La   57  --   1.44164984E+02  5.24584097E+01  1.14643271E+00  8.99033264E+00
  51   51   51     La   57  --   1.44156405E+02  5.27439138E+01  1.51623809E+00  8.99047146E+00
  52   52   52     La   57  --   1.44162937E+02  5.31431760E+01 -2.24604036E+00  8.99013256E+00
  53   53   53     Ce   58  --   1.38514603E+02  5.37359134E+01  4.71239761E-01  9.97073521E+00
  54   54   54     Ce   58  --   1.38526376E+02  5.37316834E+01  2.72203344E-01  9.97191613E+00
  55   55   55     Pb   82  --   1.63940827E+02  7.52356710E+01 -2.93313727E+00  1.47719258E+01
  56   56   56     Pb   82  --   1.63793930E+02  7.46258452E+01 -2.84912464E+00  1.47732081E+01
  57   57   57     Pb   82  --   1.63928103E+02  7.56989131E+01 -2.36906702E+00  1.47716618E+01
  58   58   58     Pb   82  --   1.64002247E+02  7.42015541E+01 -3.20083869E+00  1.47721339E+01
  59   59   59     Pb   82  --   1.63893958E+02  7.56664019E+01 -2.38652200E+00  1.47723111E+01
  60   60   60     Pb   82  --   1.63764766E+02  7.74239348E+01 -3.02617085E+00  1.47726619E+01
------------------------------------------------------------------------------------------------
  Sum                            1.20087115E+04  2.45530636E+03  5.05417930E-12  5.29999997E+02
```

critic2 took 20.4 s, reading the grids included, with 16 threads (AMD EPYC).

Then they were found with those settings in the hybrid HSE06, with no U.

```
       N       E                     dE             d eps       ncg     rms          rms(c)
DAV:   1    -0.253153871850E+03   -0.25315E+03   -0.20368E+01  2340   0.396E+01    0.433E+00
DAV:   2    -0.253330801457E+03   -0.17693E+00   -0.33465E+00  2880   0.814E+00    0.372E+00
DAV:   3    -0.253211216034E+03    0.11959E+00   -0.37220E-01  2550   0.293E+00    0.282E+00
DAV:   4    -0.253183724762E+03    0.27491E-01   -0.18773E-01  2670   0.197E+00    0.221E+00
DAV:   5    -0.253189459712E+03   -0.57350E-02   -0.10314E-01  2250   0.109E+00    0.173E+00
DAV:   6    -0.253200804470E+03   -0.11345E-01   -0.45079E-02  2100   0.737E-01    0.155E+00
DAV:   7    -0.253210593869E+03   -0.97894E-02   -0.28308E-02  2100   0.576E-01    0.135E+00
DAV:   8    -0.253216406243E+03   -0.58124E-02   -0.13527E-02  1650   0.422E-01    0.120E+00
DAV:   9    -0.253218130209E+03   -0.17240E-02   -0.10118E-02  1680   0.402E-01    0.107E+00
DAV:  10    -0.253216944206E+03    0.11860E-02   -0.90072E-03  1680   0.359E-01    0.951E-01
DAV:  11    -0.253213956530E+03    0.29877E-02   -0.70335E-03  1830   0.345E-01    0.838E-01
DAV:  12    -0.253210184652E+03    0.37719E-02   -0.52911E-03  1680   0.275E-01    0.765E-01
DAV:  13    -0.253206205381E+03    0.39793E-02   -0.33451E-03  1710   0.238E-01    0.639E-01
DAV:  14    -0.253202745295E+03    0.34601E-02   -0.23785E-03  1530   0.215E-01    0.555E-01
DAV:  15    -0.253199996629E+03    0.27487E-02   -0.13271E-03  1530   0.174E-01    0.440E-01
DAV:  16    -0.253198116496E+03    0.18801E-02   -0.90118E-04  1380   0.179E-01    0.336E-01
DAV:  17    -0.253197051424E+03    0.10651E-02   -0.56512E-04  1110   0.162E-01    0.260E-01
DAV:  18    -0.253196703589E+03    0.34783E-03   -0.81309E-04  1080   0.182E-01
   1 F= -.25319670E+03 E0= -.25319670E+03  d E =-.159484-139  mag=     2.0000
```

```
* Integrated atomic properties
# Integrable properties 1 to 4
# Id   cp   ncp   Name  Z   mult     Volume            Pop             Lap          electrons
  1    1    1      Zn   30  --   8.69722375E+01  2.77017760E+01 -1.08435035E+00  1.09634376E+01
  2    2    2      Zn   30  --   8.69487903E+01  2.77170273E+01 -9.94548661E-01  1.09634710E+01
  3    3    3      Zn   30  --   8.70343531E+01  2.78985937E+01 -2.91245053E-01  1.09641784E+01
  4    4    4      Zn   30  --   8.69304648E+01  2.80239902E+01 -2.39102862E-02  1.09643325E+01
  5    5    5      Zn   30  --   8.70378215E+01  2.77873581E+01 -5.42376081E-01  1.09646307E+01
  6    6    6      Zn   30  --   8.69221661E+01  2.81195759E+01  3.30301322E-02  1.09639269E+01
  7    7    7      Br   35  --   2.18962641E+02  4.13995478E+01  6.07607879E+00  7.62043450E+00
  8    8    8      Br   35  --   2.20417130E+02  3.90514116E+01 -5.27970845E+00  7.60060588E+00
  9    9    9      Br   35  --   2.30099118E+02  3.41914394E+01  5.61313947E-01  7.61707925E+00
  10   10   10     Br   35  --   2.24179154E+02  3.42856798E+01  3.32951771E-01  7.59605485E+00
  11   11   11     Br   35  --   2.35883169E+02  3.54030859E+01  4.74001233E-01  7.57991085E+00
  12   12   12     Br   35  --   2.45119568E+02  3.41025570E+01 -9.28200711E-01  7.66114626E+00
  13   13   13     Br   35  --   2.36423166E+02  3.46239738E+01  6.11184813E-02  7.65859845E+00
  14   14   14     Br   35  --   2.20251954E+02  3.58326527E+01  7.01821207E+00  7.62255078E+00
  15   15   15     Br   35  --   2.19551423E+02  4.35092967E+01 -1.13790155E+01  7.59891028E+00
  16   16   16     Br   35  --   2.30445314E+02  3.43041881E+01  8.85691364E-02  7.61722560E+00
  17   17   17     Br   35  --   2.24200280E+02  3.47256521E+01  1.18655644E-01  7.59649408E+00
  18   18   18     Br   35  --   2.35766893E+02  3.47632459E+01 -8.30430056E-01  7.57987324E+00
  19   19   19     Br   35  --   2.43825899E+02  3.42666532E+01  4.96647793E+00  7.65969194E+00
  20   20   20     Br   35  --   2.36623663E+02  3.48849980E+01 -5.66181740E+00  7.65921985E+00
  21   21   21     Br   35  --   2.19697466E+02  4.08040769E+01  3.26067149E+00  7.62073363E+00
  22   22   22     Br   35  --   2.20474425E+02  3.97105538E+01  5.35469229E-01  7.60071834E+00
  23   23   23     Br   35  --   2.30244404E+02  3.46372678E+01 -5.86537107E-01  7.61720267E+00
  24   24   24     Br   35  --   2.23413703E+02  3.51678865E+01  1.01587747E+00  7.59593515E+00
  25   25   25     Br   35  --   2.35852709E+02  3.75363122E+01  2.39782473E+00  7.57975322E+00
  26   26   26     Br   35  --   2.46647964E+02  3.42202151E+01  2.62533404E+00  7.66637771E+00
  27   27   27     Br   35  --   2.37734822E+02  3.43531515E+01 -2.97875682E+00  7.66193393E+00
  28   28   28     Br   35  --   2.20284035E+02  3.72336143E+01  4.92158783E+00  7.62265465E+00
  29   29   29     Br   35  --   2.19560582E+02  4.46338288E+01 -1.40149979E+01  7.59893773E+00
  30   30   30     Br   35  --   2.29268477E+02  3.41759628E+01 -1.00666011E+00  7.61557223E+00
  31   31   31     Br   35  --   2.23315267E+02  3.45197279E+01  9.51973144E-01  7.59570275E+00
  32   32   32     Br   35  --   2.35010284E+02  3.58455828E+01  4.70656206E+00  7.57937211E+00
  33   33   33     Br   35  --   2.45130427E+02  3.45862634E+01  2.28047140E+00  7.66264057E+00
  34   34   34     Br   35  --   2.37632139E+02  3.42371680E+01 -1.60049830E+00  7.66170786E+00
  35   35   35     Br   35  --   2.18866385E+02  3.42377077E+01  1.17225937E+01  7.62050011E+00
  36   36   36     Br   35  --   2.20460076E+02  4.07638183E+01 -3.05089535E+00  7.60094783E+00
  37   37   37     Br   35  --   2.30208796E+02  3.40970112E+01  6.33234243E-01  7.61675623E+00
  38   38   38     Br   35  --   2.24043081E+02  3.42461010E+01 -3.90590814E-01  7.59569216E+00
  39   39   39     Br   35  --   2.35112057E+02  3.48227809E+01  1.78476449E+00  7.57927797E+00
  40   40   40     Br   35  --   2.46673458E+02  3.41928391E+01  2.90019295E+00  7.66642433E+00
  41   41   41     Br   35  --   2.36926194E+02  3.44941434E+01 -8.10742195E-03  7.65905023E+00
  42   42   42     Br   35  --   2.19564090E+02  3.44158364E+01  9.39877424E+00  7.62081448E+00
  43   43   43     Br   35  --   2.20356529E+02  4.07641608E+01 -3.91001561E+00  7.60015633E+00
  44   44   44     Br   35  --   2.29189600E+02  3.42834475E+01 -1.15326322E+00  7.61519409E+00
  45   45   45     Br   35  --   2.24060072E+02  3.42648312E+01 -1.58675962E-02  7.59556896E+00
  46   46   46     Br   35  --   2.35624268E+02  3.97417313E+01  3.00912434E+00  7.57977773E+00
  47   47   47     Br   35  --   2.43755900E+02  3.41348148E+01  2.40434450E+00  7.65855874E+00
  48   48   48     Br   35  --   2.36274988E+02  3.49801827E+01 -6.05043912E+00  7.65900092E+00
  49   49   49     La   57  --   1.43243394E+02  5.32550113E+01 -9.61346353E-01  8.95635550E+00
  50   50   50     La   57  --   1.43275107E+02  5.24238858E+01  1.55606101E+00  8.95599952E+00
  51   51   51     La   57  --   1.43265549E+02  5.27089765E+01  2.13818891E+00  8.95628957E+00
  52   52   52     La   57  --   1.43277786E+02  5.31084818E+01 -1.65562399E+00  8.95609971E+00
  53   53   53     Ce   58  --   1.38276904E+02  5.37401290E+01  4.24954009E-01  9.97779235E+00
  54   54   54     Ce   58  --   1.38260483E+02  5.37368825E+01  1.65862661E-01  9.97767381E+00
  55   55   55     Pb   82  --   1.61743009E+02  7.52003930E+01 -2.70618562E+00  1.47364907E+01
  56   56   56     Pb   82  --   1.61601273E+02  7.45907973E+01 -1.67996047E+00  1.47377446E+01
  57   57   57     Pb   82  --   1.61726811E+02  7.56635506E+01 -2.16897114E+00  1.47361995E+01
  58   58   58     Pb   82  --   1.61799455E+02  7.41664207E+01 -2.66355080E+00  1.47367938E+01
  59   59   59     Pb   82  --   1.61693566E+02  7.56310944E+01 -1.83407453E+00  1.47368173E+01
  60   60   60     Pb   82  --   1.61570795E+02  7.73884241E+01 -3.11233083E+00  1.47370055E+01
------------------------------------------------------------------------------------------------
  Sum                            1.20087115E+04  2.45530777E+03 -2.55475641E-11  5.29999997E+02
```

The error bar is the root of the sum of the squares of the two changes in each element's mean. It covers the settings and the choice between these two functionals, and not the choice of how to divide space.

| Element | First run (e) | Lighter settings (e) | HSE06 (e) | ± |
| --- | --- | --- | --- | --- |
| La | +2.007 | +2.010 | +2.044 | 0.034 |
| Ce | +2.024 | +2.029 | +2.022 | 0.008 |
| Zn | +1.023 | +1.021 | +1.036 | 0.015 |
| Pb | +1.226 | +1.228 | +1.263 | 0.036 |
| Br | -0.609 | -0.609 | -0.619 | 0.010 |

Hirshfeld's rule divides space otherwise. It shares the density at each point among the atoms in proportion to their free, neutral densities, and usually gives smaller charges. Here it was applied to the smooth valence density of the first run.

```
* Integrated atomic properties
# Integrable properties 1 to 4
# Id   cp   ncp   Name  Z   mult     Volume            Pop             Lap          electrons
  1    1    1      Zn   30  --   1.33768918E+02  2.96222611E+01  6.40399322E-01  1.16842450E+01
  2    2    2      Zn   30  --   1.33715604E+02  2.96937789E+01  6.40877543E-01  1.16842134E+01
  3    3    3      Zn   30  --   1.33909413E+02  2.92083877E+01  6.33313048E-01  1.16838917E+01
  4    4    4      Zn   30  --   1.33694882E+02  2.93316972E+01  6.32139857E-01  1.16842065E+01
  5    5    5      Zn   30  --   1.33893965E+02  2.95632605E+01  6.30592983E-01  1.16842970E+01
  6    6    6      Zn   30  --   1.33677631E+02  3.01182561E+01  6.27333076E-01  1.16838862E+01
  7    7    7      Br   35  --   1.83107240E+02  3.46654521E+01 -9.60798367E-01  7.10624361E+00
  8    8    8      Br   35  --   1.88668547E+02  3.39915828E+01 -7.30095545E-01  7.15577000E+00
  9    9    9      Br   35  --   1.95169489E+02  3.38760396E+01 -9.19784444E-01  7.15258419E+00
  10   10   10     Br   35  --   1.91943927E+02  3.40952141E+01 -6.17353985E-01  7.19503889E+00
  11   11   11     Br   35  --   2.01126313E+02  3.51053925E+01 -6.36137943E-01  7.16307720E+00
  12   12   12     Br   35  --   2.01357909E+02  3.41549787E+01 -1.10380149E+00  7.15297492E+00
  13   13   13     Br   35  --   1.94798085E+02  3.44611885E+01 -1.09710099E+00  7.14352991E+00
  14   14   14     Br   35  --   1.83798130E+02  3.55535603E+01 -9.73983013E-01  7.10551350E+00
  15   15   15     Br   35  --   1.88290221E+02  3.66414842E+01 -7.31929943E-01  7.15855573E+00
  16   16   16     Br   35  --   1.95452598E+02  3.44147627E+01 -9.19594478E-01  7.15283572E+00
  17   17   17     Br   35  --   1.91952291E+02  3.40847050E+01 -6.19576077E-01  7.19554248E+00
  18   18   18     Br   35  --   2.01013925E+02  3.56239451E+01 -6.38501482E-01  7.16287791E+00
  19   19   19     Br   35  --   2.01048583E+02  3.45787378E+01 -1.10560269E+00  7.15392622E+00
  20   20   20     Br   35  --   1.94847577E+02  3.43363133E+01 -1.09875907E+00  7.14310563E+00
  21   21   21     Br   35  --   1.83583132E+02  3.45675956E+01 -9.57357799E-01  7.10595975E+00
  22   22   22     Br   35  --   1.88686603E+02  3.46708122E+01 -7.36145053E-01  7.15586284E+00
  23   23   23     Br   35  --   1.95275746E+02  3.43033020E+01 -9.20232279E-01  7.15265535E+00
  24   24   24     Br   35  --   1.91421454E+02  3.41497475E+01 -6.17808325E-01  7.19522368E+00
  25   25   25     Br   35  --   2.01095695E+02  3.41269506E+01 -6.34188773E-01  7.16292066E+00
  26   26   26     Br   35  --   2.02222710E+02  3.40256902E+01 -1.11795054E+00  7.15202284E+00
  27   27   27     Br   35  --   1.95237679E+02  3.48776881E+01 -1.11051568E+00  7.14219637E+00
  28   28   28     Br   35  --   1.83792824E+02  3.64302560E+01 -9.75142327E-01  7.10538238E+00
  29   29   29     Br   35  --   1.88261979E+02  3.64389060E+01 -7.31243874E-01  7.15834316E+00
  30   30   30     Br   35  --   1.94845853E+02  3.42748689E+01 -9.11230520E-01  7.15580647E+00
  31   31   31     Br   35  --   1.91366888E+02  3.40065492E+01 -6.15900234E-01  7.19503992E+00
  32   32   32     Br   35  --   2.00583100E+02  3.41927042E+01 -6.30200179E-01  7.16363989E+00
  33   33   33     Br   35  --   2.01379152E+02  3.45380715E+01 -1.10640707E+00  7.15280673E+00
  34   34   34     Br   35  --   1.95180035E+02  3.45127660E+01 -1.11144441E+00  7.14201785E+00
  35   35   35     Br   35  --   1.83068561E+02  3.40903680E+01 -9.53067956E-01  7.10674705E+00
  36   36   36     Br   35  --   1.88659261E+02  3.44281616E+01 -7.31361652E-01  7.15568390E+00
  37   37   37     Br   35  --   1.95270376E+02  3.38668216E+01 -9.22734315E-01  7.15256640E+00
  38   38   38     Br   35  --   1.91871276E+02  3.38746133E+01 -6.17380325E-01  7.19429136E+00
  39   39   39     Br   35  --   2.00633299E+02  3.44255968E+01 -6.31545417E-01  7.16329632E+00
  40   40   40     Br   35  --   2.02251500E+02  3.39481511E+01 -1.11076291E+00  7.15198418E+00
  41   41   41     Br   35  --   1.95068265E+02  3.42791064E+01 -1.09787494E+00  7.14330218E+00
  42   42   42     Br   35  --   1.83501372E+02  3.46325795E+01 -9.58250536E-01  7.10623998E+00
  43   43   43     Br   35  --   1.88673411E+02  3.39921775E+01 -7.26452040E-01  7.15588896E+00
  44   44   44     Br   35  --   1.94764210E+02  3.41614395E+01 -9.11679001E-01  7.15542959E+00
  45   45   45     Br   35  --   1.91857625E+02  3.39573872E+01 -6.18904933E-01  7.19393013E+00
  46   46   46     Br   35  --   2.00921263E+02  3.40686685E+01 -6.32114772E-01  7.16303586E+00
  47   47   47     Br   35  --   2.00974008E+02  3.41391525E+01 -1.09643238E+00  7.15412383E+00
  48   48   48     Br   35  --   1.94650171E+02  3.43633290E+01 -1.10351308E+00  7.14372164E+00
  49   49   49     La   57  --   2.81310968E+02  2.61352400E+02  3.88038444E+00  1.06694965E+01
  50   50   50     La   57  --   2.81491021E+02  5.51873259E+01  3.80801214E+00  1.06691306E+01
  51   51   51     La   57  --   2.81331722E+02  5.52260838E+01  3.81712044E+00  1.06694244E+01
  52   52   52     La   57  --   2.81516128E+02  1.16403770E+02  3.83653087E+00  1.06690922E+01
  53   53   53     Ce   58  --   2.70705946E+02  5.63687210E+01  3.71355779E+00  1.16453536E+01
  54   54   54     Ce   58  --   2.70629855E+02  5.63829099E+01  3.71645470E+00  1.16456158E+01
  55   55   55     Pb   82  --   2.33622517E+02  7.64133723E+01  1.64368063E+00  1.55838418E+01
  56   56   56     Pb   82  --   2.33375274E+02  7.70939188E+01  1.64412430E+00  1.55854234E+01
  57   57   57     Pb   82  --   2.33713609E+02  7.72069316E+01  1.64454524E+00  1.55833838E+01
  58   58   58     Pb   82  --   2.33747511E+02  7.70248200E+01  1.64212364E+00  1.55838217E+01
  59   59   59     Pb   82  --   2.33560583E+02  7.67170527E+01  1.64559556E+00  1.55841667E+01
  60   60   60     Pb   82  --   2.33373702E+02  7.75658808E+01  1.64407520E+00  1.55848167E+01
------------------------------------------------------------------------------------------------
  Sum                            1.20087115E+04  2.68940765E+03 -2.33840429E-08  5.30000002E+02
```

critic2 took 41.4 s, reading the grids included, with 16 threads (AMD EPYC).

| Element | Valence | Mean N | Hirshfeld charge (e) | Bader charge (e) |
| --- | --- | --- | --- | --- |
| La | 11 | 10.669 | +0.331 | +2.007 |
| Ce | 12 | 11.646 | +0.354 | +2.024 |
| Zn | 12 | 11.684 | +0.316 | +1.023 |
| Pb | 16 | 15.584 | +0.416 | +1.226 |
| Br | 7 | 7.153 | -0.153 | -0.609 |

The nominal charges are oxidation states that were assumed with the composition, and not calculated, so they need not be this structure's. Against them the mean Bader charges are La +2.01 for +3 (67%), Ce +2.02 for +3 (67%), Zn +1.02 for +2 (51%), Pb +1.23 for +2 (61%) and Br -0.61 for -1 (61%).

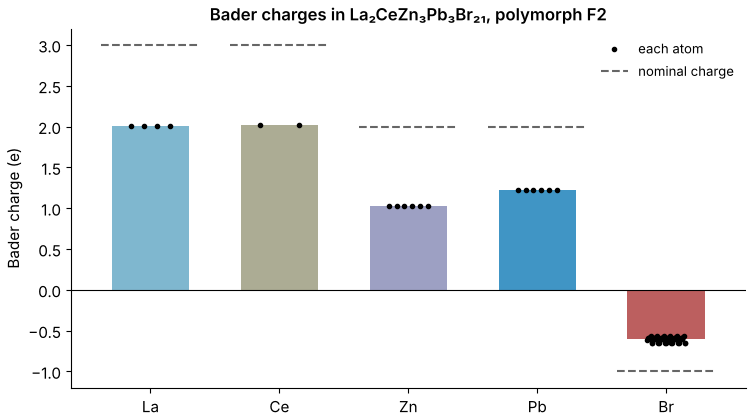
Ordering S5 (P1). The Bader charge of each atom (dots) and each element's mean (bars), with the assumed nominal charges (dashed).

Neighbours are pairs with no third atom in the sphere that they span, and within 1.2 times either atom's nearest distance, with each distance scaled by the two covalent radii. A contact with under a fifth of the density of the densest one between the same elements is left out, as is one whose line dips twice. Along each pair's straight line the density of all electrons was interpolated, and its least value found. That lies close to the bond critical point of an unbent bond. It is low where closed shells touch, and higher where electrons are shared. Its place divides the distance into two radii.

| Pair | Distance (Å) | In the cell | Least density (e/Å³) | First radius (Å) | Second radius (Å) |
| --- | --- | --- | --- | --- | --- |
| Zn6–Br37 | 2.388 | 1 | 0.466 | 1.05 | 1.34 |
| Zn3–Br16 | 2.389 | 1 | 0.464 | 1.05 | 1.34 |
| Zn4–Br2 | 2.389 | 1 | 0.464 | 1.05 | 1.34 |
| Zn1–Br23 | 2.390 | 1 | 0.464 | 1.05 | 1.34 |
| Zn2–Br9 | 2.390 | 1 | 0.464 | 1.05 | 1.34 |
| Zn5–Br30 | 2.390 | 1 | 0.464 | 1.05 | 1.34 |
| Zn5–Br33 | 2.418 | 1 | 0.435 | 1.06 | 1.35 |
| Zn4–Br26 | 2.419 | 1 | 0.435 | 1.06 | 1.35 |
| Zn1–Br5 | 2.420 | 1 | 0.434 | 1.06 | 1.36 |
| Zn2–Br12 | 2.420 | 1 | 0.434 | 1.06 | 1.36 |
| Zn3–Br19 | 2.420 | 1 | 0.434 | 1.06 | 1.36 |
| Zn6–Br40 | 2.420 | 1 | 0.434 | 1.06 | 1.36 |
| Zn5–Br4 | 2.436 | 1 | 0.416 | 1.07 | 1.36 |
| Zn3–Br11 | 2.437 | 1 | 0.415 | 1.07 | 1.36 |
| Zn4–Br39 | 2.437 | 1 | 0.416 | 1.07 | 1.36 |
| Zn1–Br18 | 2.438 | 1 | 0.415 | 1.07 | 1.37 |
| Zn2–Br25 | 2.438 | 1 | 0.415 | 1.07 | 1.37 |
| Zn6–Br32 | 2.438 | 1 | 0.415 | 1.07 | 1.37 |
| Zn5–Br22 | 2.486 | 1 | 0.378 | 1.09 | 1.39 |
| Zn3–Br8 | 2.487 | 1 | 0.378 | 1.09 | 1.39 |
| Zn1–Br15 | 2.488 | 1 | 0.377 | 1.09 | 1.39 |
| Zn2–Br1 | 2.488 | 1 | 0.377 | 1.09 | 1.39 |
| Zn4–Br36 | 2.489 | 1 | 0.376 | 1.10 | 1.39 |
| Zn6–Br29 | 2.491 | 1 | 0.375 | 1.10 | 1.39 |
| Ce1–Br13 | 2.932 | 1 | 0.270 | 1.44 | 1.50 |
| Ce2–Br41 | 2.934 | 1 | 0.268 | 1.44 | 1.50 |
| Ce2–Br27 | 2.936 | 1 | 0.268 | 1.44 | 1.50 |
| Ce1–Br6 | 2.938 | 1 | 0.266 | 1.44 | 1.50 |
| Ce1–Br42 | 3.067 | 1 | 0.207 | 1.47 | 1.59 |
| Ce2–Br14 | 3.068 | 1 | 0.207 | 1.47 | 1.60 |
| Ce2–Br7 | 3.071 | 1 | 0.206 | 1.47 | 1.60 |
| Ce1–Br35 | 3.072 | 1 | 0.205 | 1.47 | 1.60 |
| Ce1–Br24 | 3.079 | 1 | 0.203 | 1.48 | 1.60 |
| Ce2–Br38 | 3.079 | 1 | 0.203 | 1.48 | 1.60 |
| Ce1–Br9 | 3.123 | 1 | 0.184 | 1.50 | 1.62 |
| Ce2–Br23 | 3.124 | 1 | 0.183 | 1.50 | 1.62 |
| Ce1–Br1 | 3.131 | 1 | 0.183 | 1.50 | 1.63 |
| Ce2–Br15 | 3.131 | 1 | 0.182 | 1.50 | 1.63 |
| Ce2–Br29 | 3.146 | 1 | 0.174 | 1.51 | 1.64 |
| Ce1–Br36 | 3.149 | 1 | 0.172 | 1.51 | 1.64 |
| La3–Br41 | 2.957 | 1 | 0.269 | 1.45 | 1.51 |
| La1–Br13 | 2.960 | 1 | 0.267 | 1.45 | 1.51 |
| La2–Br6 | 2.961 | 1 | 0.267 | 1.45 | 1.51 |
| La1–Br20 | 2.962 | 1 | 0.266 | 1.45 | 1.51 |
| La4–Br34 | 2.962 | 1 | 0.266 | 1.45 | 1.51 |
| La4–Br27 | 2.963 | 1 | 0.266 | 1.45 | 1.51 |
| La2–Br20 | 2.964 | 1 | 0.265 | 1.45 | 1.51 |
| La3–Br34 | 2.964 | 1 | 0.265 | 1.45 | 1.51 |
| La3–Br7 | 3.093 | 1 | 0.206 | 1.52 | 1.58 |
| La2–Br35 | 3.094 | 1 | 0.206 | 1.52 | 1.58 |
| La1–Br28 | 3.095 | 1 | 0.205 | 1.52 | 1.58 |
| La2–Br17 | 3.095 | 1 | 0.204 | 1.52 | 1.58 |
| La4–Br21 | 3.095 | 1 | 0.205 | 1.52 | 1.58 |
| La4–Br3 | 3.095 | 1 | 0.205 | 1.52 | 1.58 |
| La4–Br14 | 3.096 | 1 | 0.204 | 1.52 | 1.58 |
| La1–Br31 | 3.097 | 1 | 0.204 | 1.52 | 1.58 |
| La1–Br42 | 3.097 | 1 | 0.204 | 1.52 | 1.58 |
| La2–Br28 | 3.097 | 1 | 0.203 | 1.52 | 1.58 |
| La3–Br10 | 3.097 | 1 | 0.203 | 1.52 | 1.58 |
| La3–Br21 | 3.099 | 1 | 0.203 | 1.52 | 1.58 |
| La3–Br29 | 3.141 | 1 | 0.187 | 1.54 | 1.60 |
| La2–Br36 | 3.142 | 1 | 0.186 | 1.54 | 1.60 |
| La2–Br2 | 3.143 | 1 | 0.184 | 1.54 | 1.60 |
| La4–Br30 | 3.143 | 1 | 0.183 | 1.54 | 1.60 |
| La3–Br37 | 3.144 | 1 | 0.183 | 1.54 | 1.60 |
| La1–Br16 | 3.146 | 1 | 0.182 | 1.54 | 1.60 |
| La1–Br8 | 3.150 | 1 | 0.183 | 1.54 | 1.61 |
| La4–Br22 | 3.150 | 1 | 0.183 | 1.54 | 1.61 |
| La1–Br1 | 3.152 | 1 | 0.179 | 1.54 | 1.61 |
| La4–Br15 | 3.156 | 1 | 0.178 | 1.55 | 1.61 |
| La2–Br8 | 3.165 | 1 | 0.174 | 1.55 | 1.61 |
| La3–Br22 | 3.165 | 1 | 0.174 | 1.55 | 1.61 |
| Pb1–Br10 | 2.966 | 1 | 0.237 | 1.42 | 1.54 |
| Pb5–Br17 | 2.966 | 1 | 0.237 | 1.42 | 1.54 |
| Pb4–Br31 | 2.967 | 1 | 0.236 | 1.42 | 1.54 |
| Pb2–Br38 | 2.969 | 1 | 0.236 | 1.43 | 1.54 |
| Pb3–Br3 | 2.971 | 1 | 0.235 | 1.43 | 1.54 |
| Pb6–Br24 | 2.971 | 1 | 0.235 | 1.43 | 1.54 |
| Pb2–Br3 | 3.043 | 1 | 0.205 | 1.46 | 1.58 |
| Pb6–Br31 | 3.046 | 1 | 0.204 | 1.46 | 1.58 |
| Pb3–Br10 | 3.049 | 1 | 0.203 | 1.46 | 1.59 |
| Pb4–Br17 | 3.049 | 1 | 0.203 | 1.46 | 1.59 |
| Pb1–Br38 | 3.050 | 1 | 0.202 | 1.46 | 1.59 |
| Pb5–Br24 | 3.050 | 1 | 0.203 | 1.46 | 1.59 |
| Pb3–Br21 | 3.102 | 1 | 0.180 | 1.49 | 1.61 |
| Pb4–Br28 | 3.102 | 1 | 0.180 | 1.49 | 1.61 |
| Pb2–Br14 | 3.106 | 1 | 0.179 | 1.49 | 1.62 |
| Pb5–Br35 | 3.107 | 1 | 0.178 | 1.49 | 1.62 |
| Pb6–Br42 | 3.107 | 1 | 0.178 | 1.49 | 1.62 |
| Pb1–Br7 | 3.108 | 1 | 0.178 | 1.49 | 1.62 |
| Pb1–Br19 | 3.128 | 1 | 0.171 | 1.50 | 1.63 |
| Pb2–Br32 | 3.128 | 1 | 0.175 | 1.50 | 1.63 |
| Pb4–Br40 | 3.128 | 1 | 0.171 | 1.50 | 1.63 |
| Pb2–Br26 | 3.129 | 1 | 0.171 | 1.50 | 1.63 |
| Pb5–Br5 | 3.129 | 1 | 0.171 | 1.50 | 1.63 |
| Pb6–Br39 | 3.129 | 1 | 0.175 | 1.50 | 1.63 |
| Pb6–Br33 | 3.129 | 1 | 0.171 | 1.50 | 1.63 |
| Pb3–Br12 | 3.131 | 1 | 0.170 | 1.50 | 1.63 |
| Pb4–Br25 | 3.131 | 1 | 0.174 | 1.50 | 1.63 |
| Pb3–Br18 | 3.134 | 1 | 0.173 | 1.50 | 1.63 |
| Pb5–Br11 | 3.138 | 1 | 0.172 | 1.51 | 1.63 |
| Pb1–Br4 | 3.139 | 1 | 0.172 | 1.51 | 1.63 |
| Pb2–Br12 | 3.254 | 1 | 0.139 | 1.59 | 1.66 |
| Pb5–Br33 | 3.258 | 1 | 0.138 | 1.60 | 1.66 |
| Pb6–Br40 | 3.258 | 1 | 0.138 | 1.60 | 1.66 |
| Pb1–Br26 | 3.259 | 1 | 0.138 | 1.60 | 1.66 |
| Pb4–Br5 | 3.259 | 1 | 0.138 | 1.60 | 1.66 |
| Pb3–Br19 | 3.260 | 1 | 0.138 | 1.60 | 1.66 |
| Pb2–Br18 | 3.276 | 1 | 0.126 | 1.61 | 1.67 |
| Pb3–Br4 | 3.277 | 1 | 0.125 | 1.61 | 1.67 |
| Pb6–Br25 | 3.277 | 1 | 0.125 | 1.61 | 1.67 |
| Pb4–Br11 | 3.278 | 1 | 0.125 | 1.61 | 1.67 |
| Pb5–Br39 | 3.279 | 1 | 0.125 | 1.61 | 1.67 |
| Pb1–Br32 | 3.281 | 1 | 0.124 | 1.61 | 1.67 |

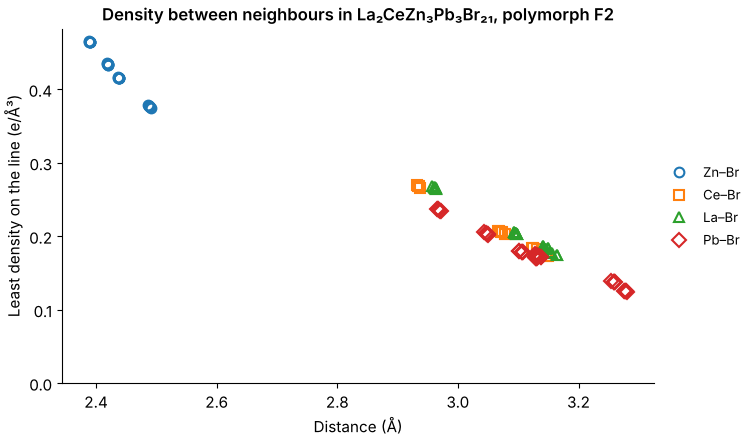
Ordering S5 (P1). The least electron density on the straight line between each pair of neighbours, against their distance.

This is the density in e/Å³ along the densest contact of each pair of elements, against the share of the way from the first atom to the second.

| Share | Zn–Br, 2.39 Å | Ce–Br, 2.93 Å | La–Br, 2.96 Å | Pb–Br, 2.97 Å |
| --- | --- | --- | --- | --- |
| 0.15 | 27.1 | 17.6 | 17.4 | 19.4 |
| 0.20 | 9.56 | 4.69 | 4.65 | 7.75 |
| 0.25 | 3.37 | 2.32 | 2.26 | 2.98 |
| 0.30 | 1.37 | 1.34 | 1.32 | 1.25 |
| 0.35 | 0.71 | 0.743 | 0.75 | 0.601 |
| 0.40 | 0.502 | 0.43 | 0.437 | 0.345 |
| 0.45 | 0.466 | 0.295 | 0.298 | 0.251 |
| 0.50 | 0.519 | 0.273 | 0.27 | 0.241 |
| 0.55 | 0.643 | 0.327 | 0.319 | 0.291 |
| 0.60 | 0.836 | 0.448 | 0.435 | 0.404 |
| 0.65 | 1.11 | 0.656 | 0.638 | 0.603 |
| 0.70 | 1.51 | 0.97 | 0.949 | 0.915 |
| 0.75 | 2.44 | 1.44 | 1.42 | 1.39 |
| 0.80 | 6.4 | 2.62 | 2.55 | 2.52 |
| 0.85 | 25.6 | 9.7 | 9.28 | 9.15 |

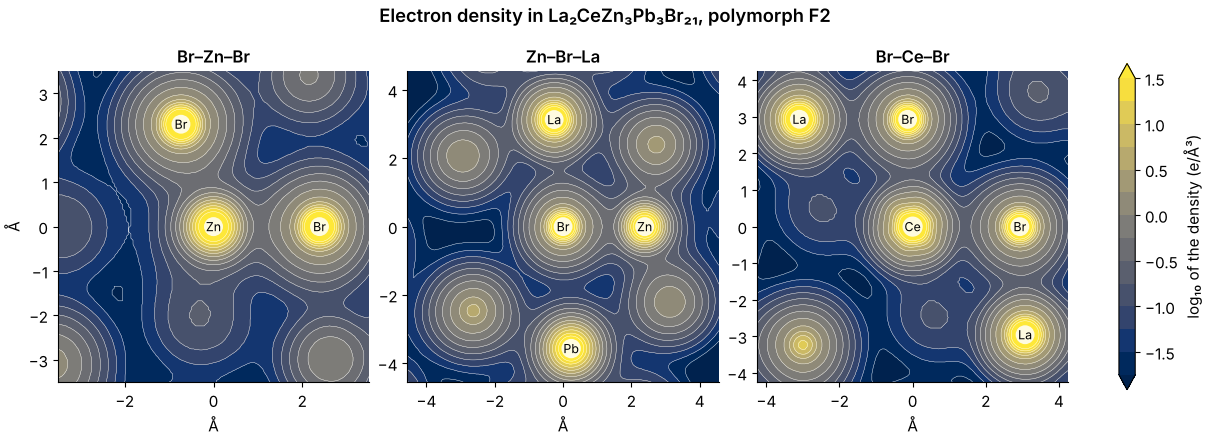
Ordering S5 (P1). The density of all electrons in planes through Br–Zn–Br, Zn–Br–La and Br–Ce–Br, with contours a quarter of a decade apart. Atoms within 0.35 Å of a plane are labelled.

The electron localisation function, ELF, is near 1 where electrons pair, 0.5 in a uniform gas, and near 0 between closed shells. It was found from the smooth valence orbitals, as the mean of the two spins', on a grid of 80×80×80 points, so it is only qualitative near a nucleus, and means nothing inside the cores. These are its values along the same lines.

| Share | Zn–Br | Ce–Br | La–Br | Pb–Br |
| --- | --- | --- | --- | --- |
| 0.25 | 0.10 | 0.87 | 0.89 | 0.23 |
| 0.30 | 0.16 | 0.82 | 0.86 | 0.38 |
| 0.35 | 0.19 | 0.65 | 0.74 | 0.38 |
| 0.40 | 0.20 | 0.36 | 0.44 | 0.25 |
| 0.45 | 0.32 | 0.19 | 0.22 | 0.20 |
| 0.50 | 0.58 | 0.24 | 0.25 | 0.28 |
| 0.55 | 0.77 | 0.51 | 0.49 | 0.52 |
| 0.60 | 0.83 | 0.75 | 0.73 | 0.74 |
| 0.65 | 0.85 | 0.84 | 0.84 | 0.84 |
| 0.70 | 0.84 | 0.87 | 0.87 | 0.87 |
| 0.75 | 0.80 | 0.86 | 0.86 | 0.87 |

| Pair | Mean ELF where the density is least |
| --- | --- |
| Zn–Br | 0.27 |
| Ce–Br | 0.16 |
| La–Br | 0.18 |
| Pb–Br | 0.17 |

Its maxima above 0.6 that lie over 0.45 Å from every nucleus mark bonding pairs, lone pairs, or the closed outer shell of an anion or a cation. One this close to a heavy atom can lie inside its core. In a void with almost no density the function is unreliable. Those over 0.5 Å beyond the nearest atom's covalent radius aren't listed. This is the highest beside each site.

| Nearest site | ELF | Fractional position | Distance (Å) | Next nearest | Its distance (Å) |
| --- | --- | --- | --- | --- | --- |
| Br4 | 0.91 | 0.350 0.475 0.850 | 0.88 | Zn5 | 2.80 |
| Br18 | 0.91 | 0.362 0.150 0.850 | 0.81 | Zn1 | 2.82 |
| Br25 | 0.91 | 0.362 0.988 0.350 | 0.81 | Zn2 | 2.80 |
| Br39 | 0.91 | 0.362 0.650 0.350 | 0.81 | Zn4 | 2.82 |
| Br15 | 0.91 | 0.162 0.238 0.850 | 0.85 | Zn1 | 2.92 |
| Br1 | 0.91 | 0.162 0.075 0.350 | 0.85 | Zn2 | 2.93 |
| Br32 | 0.91 | 0.350 0.812 0.850 | 0.89 | Zn6 | 2.79 |
| Br11 | 0.91 | 0.350 0.312 0.350 | 0.89 | Zn3 | 2.78 |
| Br29 | 0.91 | 0.162 0.912 0.850 | 0.85 | Zn6 | 2.94 |
| Br22 | 0.91 | 0.162 0.575 0.850 | 0.85 | Zn5 | 2.93 |
| Br36 | 0.91 | 0.162 0.738 0.350 | 0.86 | Zn4 | 2.91 |
| Br8 | 0.91 | 0.162 0.412 0.350 | 0.85 | Zn3 | 2.95 |
| Br19 | 0.91 | 0.625 0.562 0.638 | 0.88 | Zn3 | 2.85 |
| Br26 | 0.91 | 0.625 0.900 0.638 | 0.89 | Zn4 | 2.87 |
| Br5 | 0.91 | 0.625 0.400 0.138 | 0.89 | Zn1 | 2.87 |
| Br40 | 0.91 | 0.625 0.062 0.138 | 0.89 | Zn6 | 2.85 |
| Br12 | 0.91 | 0.625 0.212 0.650 | 0.81 | Zn2 | 2.81 |
| Br33 | 0.91 | 0.625 0.738 0.138 | 0.88 | Zn5 | 2.89 |
| Br24 | 0.91 | 0.750 0.775 0.575 | 0.81 | Br7 | 3.04 |
| Br38 | 0.91 | 0.750 0.938 0.075 | 0.81 | Br42 | 3.04 |
| Br9 | 0.91 | 0.288 0.988 0.712 | 0.81 | Zn2 | 2.73 |
| Br10 | 0.91 | 0.750 0.612 0.075 | 0.81 | Br35 | 3.05 |
| Br31 | 0.91 | 0.750 0.112 0.575 | 0.81 | Br14 | 3.05 |
| Br3 | 0.91 | 0.750 0.275 0.075 | 0.81 | Br28 | 3.04 |
| Br17 | 0.91 | 0.750 0.450 0.575 | 0.81 | Br21 | 3.04 |
| Br23 | 0.91 | 0.312 0.062 0.162 | 0.85 | Zn6 | 2.79 |
| Br30 | 0.91 | 0.288 0.488 0.212 | 0.82 | Zn5 | 2.74 |
| Br37 | 0.91 | 0.288 0.825 0.212 | 0.85 | Zn6 | 2.72 |
| Br2 | 0.91 | 0.312 0.562 0.662 | 0.85 | Zn3 | 2.80 |
| Br16 | 0.91 | 0.300 0.312 0.725 | 0.84 | Zn3 | 2.85 |
| Br7 | 0.91 | 0.850 0.812 0.762 | 0.84 | Br24 | 2.97 |
| Br14 | 0.91 | 0.850 0.138 0.762 | 0.84 | Br31 | 2.97 |
| Br35 | 0.91 | 0.850 0.638 0.262 | 0.84 | Br10 | 2.98 |
| Br42 | 0.91 | 0.850 0.975 0.262 | 0.84 | Br38 | 2.97 |
| Br21 | 0.91 | 0.850 0.475 0.762 | 0.84 | Br17 | 2.97 |
| Br28 | 0.91 | 0.850 0.300 0.262 | 0.84 | Br3 | 2.97 |
| La3 | 0.90 | 0.950 0.675 0.000 | 0.79 | Br10 | 2.31 |
| La4 | 0.90 | 0.950 0.338 0.000 | 0.79 | Br3 | 2.31 |
| La1 | 0.90 | 0.950 0.175 0.500 | 0.79 | Br31 | 2.31 |
| Ce2 | 0.90 | 0.050 0.012 0.962 | 0.76 | Br29 | 2.43 |
| La2 | 0.90 | 0.950 0.512 0.500 | 0.79 | Br17 | 2.31 |
| Br27 | 0.90 | 0.100 0.225 0.200 | 0.85 | Br30 | 3.19 |
| Br6 | 0.90 | 0.100 0.725 0.700 | 0.85 | Br9 | 3.18 |
| Br13 | 0.90 | 0.100 0.062 0.700 | 0.85 | Br16 | 3.15 |
| Br41 | 0.90 | 0.100 0.888 0.200 | 0.86 | Br23 | 3.21 |
| Br34 | 0.90 | 0.100 0.562 0.200 | 0.85 | Br37 | 3.16 |
| Br20 | 0.90 | 0.100 0.388 0.700 | 0.85 | Br2 | 3.23 |
| Ce1 | 0.90 | 0.975 0.875 0.438 | 0.76 | Br42 | 2.37 |

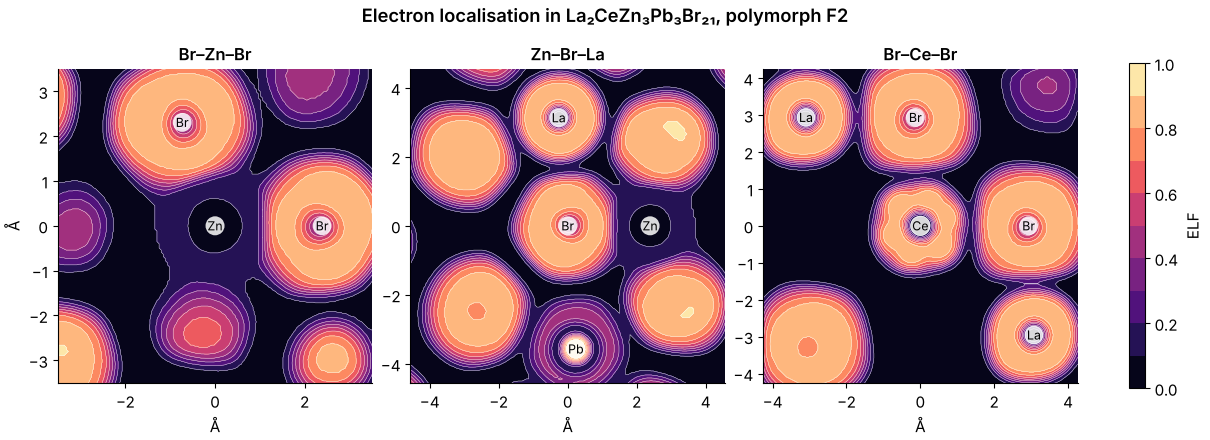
Ordering S5 (P1). The electron localisation function of the valence electrons in planes through Br–Zn–Br, Zn–Br–La and Br–Ce–Br. Atoms within 0.35 Å of a plane are labelled, and values inside their cores mean nothing. Any specks or ragged edges where the density is low are numerical noise.

VASP averages an electron's electrostatic energy in the smooth density over a small sphere round each nucleus. Between atoms of one element, a lower energy tends to bind the core electrons more tightly. It isn't a core level, which also feels exchange and correlation, and the true shape of the atom's own shells inside its sphere. So calculated core levels can split by more or less. These are VASP's values in eV, with the atoms in order of atomic number.

```
 average (electrostatic) potential at core
       1 -71.5827       2 -71.5808       3 -71.5801       4 -71.5825       5 -71.5780
       6 -71.5826       7 -68.0960       8 -67.6818       9 -67.7332      10 -67.6514
      11 -67.9586      12 -67.5315      13 -67.8117      14 -68.0868      15 -67.6779
      16 -67.7318      17 -67.6482      18 -67.9594      19 -67.5292      20 -67.8140
      21 -68.0983      22 -67.6802      23 -67.7351      24 -67.6514      25 -67.9587
      26 -67.5218      27 -67.8081      28 -68.0867      29 -67.6801      30 -67.7298
      31 -67.6516      32 -67.9509      33 -67.5324      34 -67.8104      35 -68.0952
      36 -67.6833      37 -67.7324      38 -67.6582      39 -67.9538      40 -67.5208
      41 -67.8170      42 -68.0987      43 -67.6758      44 -67.7338      45 -67.6632
      46 -67.9580      47 -67.5255      48 -67.8097      49-136.4471      50-136.4513
      51-136.4468      52-136.4503      53 -90.9734      54 -90.9709      55 -59.4386
      56 -59.4286      57 -59.4372      58 -59.4350      59 -59.4380      60 -59.4315
```

| Site | Energy at the core (eV) | Below the element's mean (eV) | Madelung potential of the Bader charges (V) | Of the nominal charges (V) |
| --- | --- | --- | --- | --- |
| La1 | -136.447 | 0.00 | -12.67 | -19.53 |
| La2 | -136.451 | 0.00 | -12.66 | -19.50 |
| La3 | -136.447 | 0.00 | -12.67 | -19.53 |
| La4 | -136.450 | 0.00 | -12.66 | -19.50 |
| Ce1 | -90.973 | 0.00 | -12.85 | -19.69 |
| Ce2 | -90.971 | 0.00 | -12.85 | -19.69 |
| Zn1 | -71.583 | 0.00 | -8.64 | -15.53 |
| Zn2 | -71.581 | 0.00 | -8.65 | -15.55 |
| Zn3 | -71.580 | 0.00 | -8.63 | -15.52 |
| Zn4 | -71.582 | 0.00 | -8.63 | -15.52 |
| Zn5 | -71.578 | 0.00 | -8.63 | -15.52 |
| Zn6 | -71.583 | 0.00 | -8.63 | -15.53 |
| Pb1 | -59.439 | 0.00 | -8.69 | -14.12 |
| Pb2 | -59.429 | -0.01 | -8.69 | -14.13 |
| Pb3 | -59.437 | 0.00 | -8.69 | -14.12 |
| Pb4 | -59.435 | 0.00 | -8.69 | -14.12 |
| Pb5 | -59.438 | 0.00 | -8.69 | -14.11 |
| Pb6 | -59.431 | 0.00 | -8.70 | -14.14 |
| Br1 | -68.096 | +0.32 | +5.81 | +9.66 |
| Br2 | -67.682 | -0.10 | +5.28 | +9.65 |
| Br3 | -67.733 | -0.05 | +4.79 | +7.48 |
| Br4 | -67.651 | -0.13 | +4.63 | +8.86 |
| Br5 | -67.959 | +0.18 | +4.70 | +8.93 |
| Br6 | -67.531 | -0.25 | +5.33 | +7.46 |
| Br7 | -67.812 | +0.03 | +5.56 | +7.81 |
| Br8 | -68.087 | +0.31 | +5.78 | +9.68 |
| Br9 | -67.678 | -0.10 | +5.30 | +9.60 |
| Br10 | -67.732 | -0.05 | +4.78 | +7.46 |
| Br11 | -67.648 | -0.13 | +4.63 | +8.86 |
| Br12 | -67.959 | +0.18 | +4.70 | +8.92 |
| Br13 | -67.529 | -0.25 | +5.30 | +7.40 |
| Br14 | -67.814 | +0.03 | +5.56 | +7.83 |
| Br15 | -68.098 | +0.32 | +5.82 | +9.69 |
| Br16 | -67.680 | -0.10 | +5.28 | +9.63 |
| Br17 | -67.735 | -0.04 | +4.79 | +7.49 |
| Br18 | -67.651 | -0.13 | +4.61 | +8.83 |
| Br19 | -67.959 | +0.18 | +4.70 | +8.92 |
| Br20 | -67.522 | -0.26 | +5.26 | +7.41 |
| Br21 | -67.808 | +0.03 | +5.52 | +7.81 |
| Br22 | -68.087 | +0.31 | +5.78 | +9.67 |
| Br23 | -67.680 | -0.10 | +5.30 | +9.61 |
| Br24 | -67.730 | -0.05 | +4.80 | +7.44 |
| Br25 | -67.652 | -0.13 | +4.61 | +8.83 |
| Br26 | -67.951 | +0.17 | +4.68 | +8.89 |
| Br27 | -67.532 | -0.25 | +5.33 | +7.47 |
| Br28 | -67.810 | +0.03 | +5.52 | +7.81 |
| Br29 | -68.095 | +0.32 | +5.81 | +9.66 |
| Br30 | -67.683 | -0.10 | +5.29 | +9.66 |
| Br31 | -67.732 | -0.05 | +4.77 | +7.45 |
| Br32 | -67.658 | -0.12 | +4.62 | +8.85 |
| Br33 | -67.954 | +0.17 | +4.68 | +8.90 |
| Br34 | -67.521 | -0.26 | +5.25 | +7.40 |
| Br35 | -67.817 | +0.04 | +5.56 | +7.83 |
| Br36 | -68.099 | +0.32 | +5.82 | +9.69 |
| Br37 | -67.676 | -0.10 | +5.26 | +9.61 |
| Br38 | -67.734 | -0.05 | +4.80 | +7.44 |
| Br39 | -67.663 | -0.12 | +4.62 | +8.86 |
| Br40 | -67.958 | +0.18 | +4.70 | +8.92 |
| Br41 | -67.525 | -0.25 | +5.30 | +7.41 |
| Br42 | -67.810 | +0.03 | +5.55 | +7.80 |

The Madelung potentials are Ewald sums over point charges at the other nuclei. A higher one binds electrons more tightly, but it leaves out the atom's own charge and the shapes of its neighbours, so it need not follow small shifts. Their energy, E = ½ Σ qV, is -3.35 eV per atom with the Bader charges and -8.89 with the nominal ones.

Ordering F2-20 (P1) is left out, because it ran out of time.

## Thermal expansion and heat capacity of polymorph F2

The phonons here are calculated in the learned interatomic potential that was used for the structure search.

A harmonic crystal doesn't expand. A real one does because its frequencies change with strain, so that straining it can lower the phonons' free energy at the cost of some elastic energy. Two routes are taken. The first expands to first order about the static structure, which gives every direction. The second finds the least of the free energy over several volumes, which also gives the bulk modulus against temperature, but it keeps the static shape of the cell at each volume. Neither includes the change of frequency that the phonons' own amplitudes bring.

Polymorph F2 is an ensemble of orderings. The values are for ordering S5 (P1, 60 atoms) and ordering F2-20 (P1, 60 atoms), which stand for 53% and 44% of its weight at 300 K, each for itself and for any uncalculated orderings that are assigned to it. Its values are their averages with those weights, scaled to add up to one, at every temperature, and a spread is their weighted standard deviation. Each is a periodic ordering, so disorder within a crystal isn't included.

### Ordering S5

The ordering (P1, 60 atoms) was taken from DFT and relaxed again in the learned potential, since phonons need a structure at rest in the forces that are used. Its volume went from 29.659 to 29.109 Å³ per atom, a change of −1.9%, and the furthest that an atom moved within the cell was 0.038 Å. The conventional cell is then a = 12.263, b = 12.764 and c = 12.774 Å, with α = 90.4°, β = 109.7° and γ = 110.4°.

The force constants come from moving each of the 60 atoms of the primitive cell by ±0.02 Å along three axes, in a supercell of 240 atoms whose shortest repeat is 18.1 Å. On a mesh of 6×6×6 wave vectors, which avoids Γ, the frequencies reach 7.27 THz and average 3.17 THz. As interpolated, the lowest is imaginary, at 0.24i THz, and the 0.03% of the modes that are imaginary or under 0.1 THz are left out of every sum.

The softest interpolated modes were calculated again in supercells that hold their wave vectors, which are given in the conventional cell's reciprocal axes.

| q | Atoms in the supercell | Lowest mode as interpolated (THz) | Calculated directly (THz) |
| --- | --- | --- | --- |
| (0, 0, 2/5) | 300 | 0.29i | 0.35 |
| (0, 0, 1/2) | 120 | 0.26i | 0.42 |

The mesh's modes are spread as follows, per atom of the crystal. Each mode is divided among the elements by their shares of its kinetic energy.

| Frequency (THz) | All | Zn | Br | La | Ce | Pb |
| --- | --- | --- | --- | --- | --- | --- |
| 0.00 to 0.24 | 0.0025 | 0.0002 | 0.0013 | 0.0002 | 0.0001 | 0.0006 |
| 0.24 to 0.48 | 0.0125 | 0.0008 | 0.0065 | 0.0011 | 0.0005 | 0.0036 |
| 0.48 to 0.73 | 0.0429 | 0.0025 | 0.0194 | 0.0028 | 0.0014 | 0.0169 |
| 0.73 to 0.97 | 0.1171 | 0.0058 | 0.0446 | 0.0070 | 0.0031 | 0.0566 |
| 0.97 to 1.21 | 0.1670 | 0.0101 | 0.0672 | 0.0161 | 0.0073 | 0.0662 |
| 1.21 to 1.45 | 0.1216 | 0.0160 | 0.0617 | 0.0103 | 0.0059 | 0.0277 |
| 1.45 to 1.70 | 0.1367 | 0.0209 | 0.0750 | 0.0072 | 0.0038 | 0.0298 |
| 1.70 to 1.94 | 0.1540 | 0.0199 | 0.1008 | 0.0066 | 0.0033 | 0.0233 |
| 1.94 to 2.18 | 0.1707 | 0.0178 | 0.1280 | 0.0064 | 0.0034 | 0.0150 |
| 2.18 to 2.42 | 0.1765 | 0.0108 | 0.1402 | 0.0115 | 0.0059 | 0.0082 |
| 2.42 to 2.67 | 0.1847 | 0.0076 | 0.1551 | 0.0099 | 0.0052 | 0.0069 |
| 2.67 to 2.91 | 0.1156 | 0.0035 | 0.0960 | 0.0065 | 0.0036 | 0.0059 |
| 2.91 to 3.15 | 0.1832 | 0.0071 | 0.1574 | 0.0076 | 0.0040 | 0.0071 |
| 3.15 to 3.39 | 0.2219 | 0.0087 | 0.1916 | 0.0095 | 0.0049 | 0.0072 |
| 3.39 to 3.64 | 0.1792 | 0.0059 | 0.1642 | 0.0027 | 0.0014 | 0.0049 |
| 3.64 to 3.88 | 0.1551 | 0.0050 | 0.1388 | 0.0035 | 0.0017 | 0.0060 |
| 3.88 to 4.12 | 0.1153 | 0.0030 | 0.0938 | 0.0080 | 0.0060 | 0.0044 |
| 4.12 to 4.36 | 0.1034 | 0.0027 | 0.0760 | 0.0148 | 0.0062 | 0.0037 |
| 4.36 to 4.61 | 0.0651 | 0.0017 | 0.0425 | 0.0139 | 0.0057 | 0.0014 |
| 4.61 to 4.85 | 0.0776 | 0.0022 | 0.0545 | 0.0138 | 0.0062 | 0.0009 |
| 4.85 to 5.09 | 0.1011 | 0.0113 | 0.0720 | 0.0112 | 0.0055 | 0.0011 |
| 5.09 to 5.33 | 0.0878 | 0.0032 | 0.0548 | 0.0193 | 0.0096 | 0.0009 |
| 5.33 to 5.58 | 0.0094 | 0.0006 | 0.0066 | 0.0014 | 0.0007 | 0.0001 |
| 5.58 to 5.82 | 0.0983 | 0.0185 | 0.0692 | 0.0067 | 0.0032 | 0.0006 |
| 6.30 to 6.55 | 0.0557 | 0.0313 | 0.0232 | 0.0006 | 0.0003 | 0.0003 |
| 6.55 to 6.79 | 0.0398 | 0.0229 | 0.0160 | 0.0005 | 0.0002 | 0.0003 |
| 6.79 to 7.03 | 0.0449 | 0.0254 | 0.0190 | 0.0003 | 0.0001 | 0.0001 |
| 7.03 to 7.27 | 0.0596 | 0.0346 | 0.0241 | 0.0005 | 0.0002 | 0.0002 |

#### Heat capacity and entropy

With x = hν/kT, a mode adds k·x²eˣ/(eˣ − 1)² to the heat capacity, k[x/(eˣ − 1) − ln(1 − e⁻ˣ)] to the entropy, and hν/2 + kT ln(1 − e⁻ˣ) to the free energy. These are averaged over the mesh, and given per atom. The mean square frequency is 12.63 THz², which corresponds to a Debye temperature of (h/k)·√(5⟨ν²⟩/3) = 220 K.

| T (K) | Free energy (meV) | Energy (meV) | Entropy (k) | Cv (k) | Cv (J/(g K)) |
| --- | --- | --- | --- | --- | --- |
| 0 | 19.64 | 19.64 | 0.0000 | 0.0000 | 0.0000 |
| 30 | 19.24 | 20.48 | 0.4784 | 0.8753 | 0.0749 |
| 40 | 18.70 | 21.40 | 0.7840 | 1.2588 | 0.1078 |
| 50 | 17.89 | 22.63 | 1.1006 | 1.5800 | 0.1353 |
| 75 | 14.69 | 26.68 | 1.8552 | 2.1254 | 0.1820 |
| 100 | 9.97 | 31.61 | 2.5123 | 2.4281 | 0.2079 |
| 125 | 3.93 | 37.05 | 3.0746 | 2.6034 | 0.2229 |
| 150 | −3.23 | 42.78 | 3.5595 | 2.7112 | 0.2321 |
| 200 | −20.35 | 54.75 | 4.3578 | 2.8291 | 0.2422 |
| 250 | −40.55 | 67.08 | 4.9960 | 2.8877 | 0.2472 |
| 300 | −63.25 | 79.60 | 5.5257 | 2.9207 | 0.2500 |
| 350 | −88.06 | 92.23 | 5.9776 | 2.9410 | 0.2518 |
| 400 | −114.68 | 104.93 | 6.3712 | 2.9544 | 0.2529 |
| 450 | −142.89 | 117.68 | 6.7198 | 2.9636 | 0.2537 |
| 500 | −172.53 | 130.47 | 7.0324 | 2.9703 | 0.2543 |
| 600 | −235.54 | 156.11 | 7.5748 | 2.9790 | 0.2550 |
| 700 | −302.84 | 181.80 | 8.0344 | 2.9843 | 0.2555 |
| 800 | −373.84 | 207.53 | 8.4332 | 2.9878 | 0.2558 |
| 900 | −448.05 | 233.29 | 8.7852 | 2.9901 | 0.2560 |
| 1000 | −525.14 | 259.07 | 9.1003 | 2.9918 | 0.2561 |

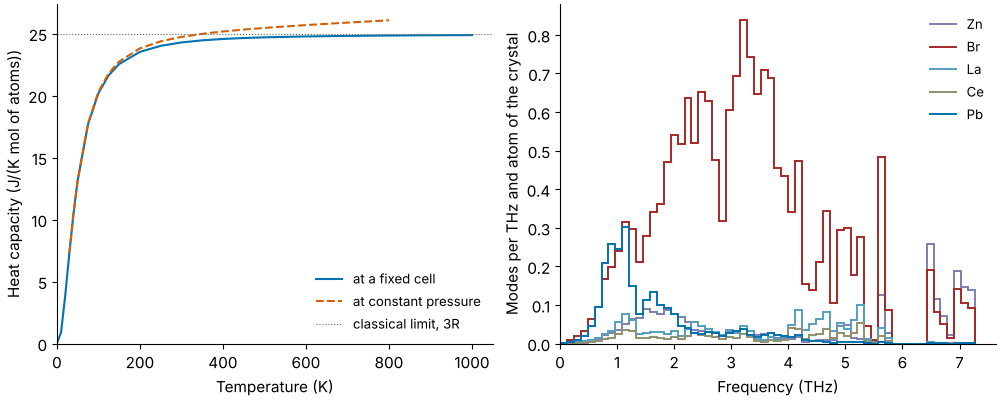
The lattice's heat capacity in ordering S5 (left), and the density of the phonons from which it comes, divided among the elements by their shares of each mode's kinetic energy (right). The curve at constant pressure ends before the strain from warming passes 1.7% in the mean or 3% in one direction.

#### Stiffness

The cell was strained by ±0.6% in each of the six Voigt directions, with shears as engineering strains, and its atoms were relaxed each time. x, y and z are the Cartesian axes in which the conventional cell's unit vectors are a = (1.000, 0.000, 0.003), b = (−0.349, 0.937, 0.001), c = (−0.340, −0.134, 0.931). Stresses are in GPa, and positive in tension.

| Strain | xx | yy | zz | yz | xz | xy | Energy (meV/atom) | Largest shift (Å) |
| --- | --- | --- | --- | --- | --- | --- | --- | --- |
| +xx | 0.298 | 0.087 | 0.074 | 0.000 | 0.031 | 0.005 | 0.167 | 0.016 |
| −xx | −0.316 | −0.093 | −0.079 | −0.001 | −0.031 | −0.002 | 0.173 | 0.016 |
| +yy | 0.088 | 0.285 | 0.097 | 0.028 | 0.004 | 0.016 | 0.159 | 0.012 |
| −yy | −0.092 | −0.297 | −0.102 | −0.028 | −0.004 | −0.018 | 0.164 | 0.012 |
| +zz | 0.074 | 0.096 | 0.193 | 0.016 | 0.016 | −0.011 | 0.109 | 0.010 |
| −zz | −0.079 | −0.103 | −0.206 | −0.017 | −0.017 | 0.013 | 0.114 | 0.009 |
| +yz | −0.001 | 0.027 | 0.014 | 0.087 | −0.015 | 0.016 | 0.050 | 0.010 |
| −yz | −0.001 | −0.030 | −0.018 | −0.087 | 0.015 | −0.016 | 0.050 | 0.010 |
| +xz | 0.030 | 0.003 | 0.017 | −0.014 | 0.047 | −0.003 | 0.028 | 0.009 |
| −xz | −0.031 | −0.004 | −0.017 | 0.015 | −0.046 | 0.003 | 0.028 | 0.009 |
| +xy | 0.002 | 0.016 | −0.013 | 0.016 | −0.004 | 0.096 | 0.055 | 0.007 |
| −xy | −0.005 | −0.018 | 0.011 | −0.016 | 0.003 | −0.096 | 0.055 | 0.007 |

Each column of the stiffness is the difference between two such stresses over 0.012. So C₁₁ = (0.298 − (−0.316))/0.012 = 51.2 GPa. Making the matrix symmetric and giving it the relaxed structure's symmetry changes no entry by more than 0.1 GPa.

| C (GPa) | xx | yy | zz | yz | xz | xy |
| --- | --- | --- | --- | --- | --- | --- |
| xx | 51.2 | 15.0 | 12.8 | 0.1 | 5.1 | 0.6 |
| yy | 15.0 | 48.5 | 16.6 | 4.7 | 0.6 | 2.8 |
| zz | 12.8 | 16.6 | 33.2 | 2.7 | 2.8 | −2.0 |
| yz | 0.1 | 4.7 | 2.7 | 14.5 | −2.5 | 2.7 |
| xz | 5.1 | 0.6 | 2.8 | −2.5 | 7.7 | −0.6 |
| xy | 0.6 | 2.8 | −2.0 | 2.7 | −0.6 | 16.0 |

Its least eigenvalue is 6.1 GPa, so it resists every strain. Its inverse is the compliance S, and one over the sum of S's upper left nine entries is the static bulk modulus under even pressure, 21.8 GPa.

#### Grüneisen parameters

The force constants were calculated again in each of the twelve strained cells. A mode with eigenvector e and angular frequency ω then has γᵢ = −⟨e|∂D/∂εᵢ|e⟩/(2ω²) = −∂ln ω/∂εᵢ, where D is the dynamical matrix, and its volume parameter is the mean of γ along x, y and z. The optical modes at Γ are these. Modes within 0.005 THz share their mean. No separate long-range electric term is added to the phonons, so the splitting of longitudinal from transverse optical modes is missing at Γ and rough near it.

| Mode | THz | Mostly | γ xx | γ yy | γ zz | γ volume |
| --- | --- | --- | --- | --- | --- | --- |
| 4 | 0.61 | Br 50% | 3.07 | 1.43 | −0.52 | 1.33 |
| 5 | 0.69 | Pb 81% | 2.32 | 5.44 | 3.17 | 3.64 |
| 6 | 0.83 | Br 47% | −0.13 | 1.29 | −0.41 | 0.25 |
| 7 | 0.83 | Br 45% | −0.21 | 1.17 | −0.40 | 0.18 |
| 8 | 0.88 | Pb 60% | 0.03 | 0.81 | −0.42 | 0.14 |
| 9 | 0.88 | Pb 62% | 0.03 | 0.81 | −0.42 | 0.14 |
| 10 | 0.88 | Pb 71% | 1.64 | 6.47 | 3.01 | 3.71 |
| 11 | 0.99 | Br 49% | 2.28 | 0.95 | 2.83 | 2.02 |
| 12 | 1.02 | Br 44% | 1.32 | 1.09 | 0.65 | 1.02 |
| 13 | 1.03 | Br 43% | 1.32 | 1.09 | 0.65 | 1.02 |
| 14 | 1.05 | Pb 61% | 1.64 | 0.69 | −0.14 | 0.73 |
| 15 | 1.06 | Pb 66% | 2.02 | 0.85 | 0.14 | 1.01 |
| 16 | 1.12 | Pb 40% | 0.19 | 0.73 | 0.14 | 0.36 |
| 17 | 1.13 | Br 41% | 0.36 | 0.63 | 1.13 | 0.70 |
| 18 | 1.14 | Br 43% | 0.21 | 0.85 | 1.21 | 0.76 |
| 19 | 1.17 | Br 40% | 0.72 | 0.87 | 1.14 | 0.91 |
| 20 | 1.21 | Br 57% | 1.06 | 0.74 | 1.23 | 1.01 |
| 21 | 1.21 | Br 55% | 1.19 | 0.77 | 1.23 | 1.07 |
| 22 | 1.24 | Br 54% | 0.78 | 0.58 | 2.77 | 1.38 |
| 23 | 1.27 | Pb 48% | 2.06 | 1.32 | 0.44 | 1.28 |
| 24 | 1.27 | Pb 50% | 2.06 | 1.32 | 0.44 | 1.28 |
| 25 | 1.37 | Br 53% | 1.63 | 1.39 | 1.09 | 1.37 |
| 26 | 1.37 | Br 52% | 1.63 | 1.39 | 1.09 | 1.37 |
| 27 | 1.44 | Br 63% | 1.60 | 1.53 | 1.24 | 1.46 |
| 28 | 1.44 | Br 63% | 1.60 | 1.53 | 1.24 | 1.46 |
| 29 | 1.48 | Br 47% | 1.33 | 1.81 | 0.17 | 1.10 |
| 30 | 1.48 | Br 48% | 1.33 | 1.81 | 0.17 | 1.10 |
| 31 | 1.49 | Br 65% | 0.88 | 0.78 | 0.93 | 0.87 |
| 32 | 1.50 | Br 47% | 1.21 | 0.40 | 0.85 | 0.82 |
| 33 | 1.52 | Br 46% | 0.24 | −0.80 | 0.36 | −0.07 |
| 34 | 1.63 | Br 55% | 3.04 | 1.20 | 1.14 | 1.79 |
| 35 | 1.69 | Br 62% | 1.25 | 0.76 | 0.73 | 0.92 |
| 36 | 1.69 | Br 62% | 1.25 | 0.76 | 0.73 | 0.92 |
| 37 | 1.76 | Br 54% | 2.29 | 1.64 | 1.15 | 1.69 |
| 38 | 1.76 | Br 61% | 2.29 | 1.64 | 1.15 | 1.69 |
| 39 | 1.77 | Br 67% | 1.90 | 1.82 | 1.06 | 1.60 |
| 40 | 1.83 | Br 90% | 1.47 | 2.04 | 1.46 | 1.66 |
| 41 | 1.85 | Br 64% | 1.04 | 1.54 | 1.28 | 1.29 |
| 42 | 1.85 | Br 63% | 1.04 | 1.54 | 1.28 | 1.29 |
| 43 | 1.87 | Br 64% | 2.36 | 2.00 | 1.51 | 1.96 |
| 44 | 1.87 | Br 64% | 2.36 | 2.00 | 1.51 | 1.96 |
| 45 | 1.95 | Br 76% | 1.14 | 1.01 | 1.21 | 1.12 |
| 46 | 1.97 | Br 65% | 1.65 | 1.82 | 1.43 | 1.63 |
| 47 | 1.98 | Br 65% | 1.67 | 1.90 | 1.48 | 1.68 |
| 48 | 2.01 | Br 63% | 0.89 | 0.98 | 1.92 | 1.26 |
| 49 | 2.02 | Br 70% | 0.68 | 2.19 | 1.53 | 1.47 |
| 50 | 2.02 | Br 70% | 0.68 | 2.19 | 1.53 | 1.47 |
| 51 | 2.04 | Br 75% | 1.22 | 1.54 | 0.95 | 1.24 |
| 52 | 2.04 | Br 75% | 1.22 | 1.54 | 0.95 | 1.24 |
| 53 | 2.08 | Br 85% | 1.30 | 2.15 | 1.12 | 1.52 |
| 54 | 2.09 | Br 86% | 1.30 | 2.15 | 1.12 | 1.52 |
| 55 | 2.15 | Br 88% | 1.67 | 1.30 | 1.26 | 1.41 |
| 56 | 2.16 | Br 77% | 2.56 | 0.76 | 1.35 | 1.56 |
| 57 | 2.22 | Br 89% | 1.34 | 0.51 | 0.60 | 0.82 |
| 58 | 2.23 | Br 75% | 1.02 | 1.47 | 0.81 | 1.10 |
| 59 | 2.23 | Br 75% | 1.02 | 1.47 | 0.81 | 1.10 |
| 60 | 2.26 | Br 82% | 1.75 | 1.09 | 1.25 | 1.36 |
| 61 | 2.26 | Br 81% | 1.75 | 1.09 | 1.25 | 1.36 |
| 62 | 2.36 | Br 72% | 0.93 | 0.95 | 1.04 | 0.97 |
| 63 | 2.37 | Br 72% | 0.91 | 0.94 | 1.02 | 0.95 |
| 64 | 2.37 | Br 76% | 0.84 | 1.38 | 0.94 | 1.05 |
| 65 | 2.38 | Br 75% | 0.84 | 1.38 | 0.94 | 1.05 |
| 66 | 2.39 | Br 81% | 1.09 | 1.13 | 0.96 | 1.06 |
| 67 | 2.45 | Br 89% | 1.54 | 1.44 | 1.60 | 1.52 |
| 68 | 2.48 | Br 87% | 1.72 | 0.93 | 2.23 | 1.63 |
| 69 | 2.51 | Br 90% | 1.46 | 1.10 | 0.87 | 1.14 |
| 70 | 2.52 | Br 89% | 1.47 | 1.43 | 1.10 | 1.33 |
| 71 | 2.52 | Br 88% | 1.47 | 1.43 | 1.10 | 1.33 |
| 72 | 2.56 | Br 85% | 1.66 | 0.88 | 1.47 | 1.34 |
| 73 | 2.60 | Br 83% | 1.08 | 1.53 | 1.18 | 1.26 |
| 74 | 2.61 | Br 83% | 1.08 | 1.53 | 1.18 | 1.26 |
| 75 | 2.61 | Br 82% | 1.01 | 1.09 | 0.74 | 0.95 |
| 76 | 2.62 | Br 82% | 1.01 | 1.09 | 0.74 | 0.95 |
| 77 | 2.67 | Br 77% | 1.21 | 1.36 | 0.73 | 1.10 |
| 78 | 2.67 | Br 78% | 1.21 | 1.36 | 0.73 | 1.10 |
| 79 | 2.71 | Br 82% | 0.50 | 1.90 | 0.87 | 1.09 |
| 80 | 2.72 | Br 82% | 0.63 | 1.85 | 0.90 | 1.13 |
| 81 | 2.75 | Br 83% | 1.37 | 1.17 | 0.91 | 1.15 |
| 82 | 2.75 | Br 83% | 1.44 | 1.17 | 0.91 | 1.17 |
| 83 | 2.84 | Br 79% | 1.33 | 1.12 | 0.80 | 1.08 |
| 84 | 2.90 | Br 77% | 0.91 | 1.64 | 0.96 | 1.17 |
| 85 | 2.91 | Br 78% | 0.91 | 1.64 | 0.96 | 1.17 |
| 86 | 2.95 | Br 80% | 1.33 | 1.23 | 1.07 | 1.21 |
| 87 | 2.96 | Br 80% | 1.08 | 1.15 | 0.79 | 1.01 |
| 88 | 2.96 | Br 81% | 1.08 | 1.15 | 0.79 | 1.01 |
| 89 | 3.02 | Br 88% | 1.00 | 0.75 | 0.94 | 0.90 |
| 90 | 3.05 | Br 84% | 1.48 | 1.11 | 0.87 | 1.15 |
| 91 | 3.05 | Br 84% | 1.48 | 1.11 | 0.87 | 1.15 |
| 92 | 3.07 | Br 88% | 0.22 | 0.80 | 1.12 | 0.71 |
| 93 | 3.11 | Br 87% | 0.14 | 0.94 | 1.02 | 0.70 |
| 94 | 3.11 | Br 87% | 0.14 | 0.94 | 1.02 | 0.70 |
| 95 | 3.12 | Br 87% | 1.19 | 0.89 | 0.51 | 0.86 |
| 96 | 3.13 | Br 89% | 1.23 | 1.00 | 0.55 | 0.93 |
| 97 | 3.14 | Br 90% | 1.21 | 1.03 | 0.60 | 0.94 |
| 98 | 3.14 | Br 94% | 0.43 | 1.29 | 0.78 | 0.83 |
| 99 | 3.20 | Br 84% | 0.44 | 1.15 | 1.00 | 0.86 |
| 100 | 3.21 | Br 84% | 0.44 | 1.15 | 1.00 | 0.86 |
| 101 | 3.22 | Br 85% | 1.16 | 1.18 | 0.79 | 1.04 |
| 102 | 3.23 | Br 86% | 1.15 | 1.20 | 0.78 | 1.05 |
| 103 | 3.24 | Br 90% | 0.53 | 0.56 | 0.76 | 0.62 |
| 104 | 3.28 | Br 97% | 1.16 | 1.11 | 1.08 | 1.12 |
| 105 | 3.31 | Br 86% | 0.34 | 1.10 | 0.53 | 0.65 |
| 106 | 3.31 | Br 86% | 0.34 | 1.10 | 0.53 | 0.65 |
| 107 | 3.33 | Br 88% | 0.70 | 1.37 | 0.87 | 0.98 |
| 108 | 3.34 | Br 87% | 0.70 | 1.37 | 0.87 | 0.98 |
| 109 | 3.34 | Br 91% | 0.70 | 1.37 | 0.87 | 0.98 |
| 110 | 3.45 | Br 94% | 1.43 | 0.51 | 0.33 | 0.76 |
| 111 | 3.48 | Br 93% | 0.74 | 1.35 | 0.66 | 0.92 |
| 112 | 3.49 | Br 93% | 0.75 | 1.32 | 0.71 | 0.93 |
| 113 | 3.52 | Br 91% | 1.32 | 1.39 | 0.64 | 1.12 |
| 114 | 3.52 | Br 91% | 1.32 | 1.39 | 0.64 | 1.12 |
| 115 | 3.53 | Br 94% | 1.18 | 0.76 | 0.45 | 0.80 |
| 116 | 3.53 | Br 89% | 1.18 | 0.76 | 0.45 | 0.80 |
| 117 | 3.56 | Br 92% | 1.10 | 0.92 | 0.72 | 0.91 |
| 118 | 3.56 | Br 93% | 1.10 | 0.92 | 0.72 | 0.91 |
| 119 | 3.57 | Br 91% | 1.03 | 1.15 | 0.74 | 0.98 |
| 120 | 3.57 | Br 91% | 1.01 | 1.20 | 0.72 | 0.98 |
| 121 | 3.64 | Br 93% | 0.71 | 0.47 | 0.73 | 0.64 |
| 122 | 3.71 | Br 88% | 0.89 | 1.36 | 0.65 | 0.97 |
| 123 | 3.72 | Br 88% | 0.89 | 1.36 | 0.65 | 0.97 |
| 124 | 3.74 | Br 88% | 0.82 | 1.49 | 0.77 | 1.03 |
| 125 | 3.74 | Br 88% | 0.82 | 1.49 | 0.77 | 1.03 |
| 126 | 3.75 | Br 80% | 0.48 | 0.86 | 0.77 | 0.71 |
| 127 | 3.85 | Br 92% | 0.82 | 0.25 | 0.89 | 0.65 |
| 128 | 3.85 | Br 92% | 0.82 | 0.25 | 0.89 | 0.65 |
| 129 | 3.86 | Br 90% | 0.63 | 0.73 | 1.09 | 0.82 |
| 130 | 3.86 | Br 89% | 0.63 | 0.73 | 1.09 | 0.82 |
| 131 | 3.97 | Br 91% | 0.27 | 0.84 | 0.38 | 0.49 |
| 132 | 4.04 | Br 80% | 0.96 | 1.46 | 0.67 | 1.03 |
| 133 | 4.05 | Br 80% | 0.97 | 1.50 | 0.68 | 1.05 |
| 134 | 4.08 | Br 64% | 1.54 | 1.11 | 0.55 | 1.07 |
| 135 | 4.09 | Br 69% | 0.82 | 1.29 | 0.68 | 0.93 |
| 136 | 4.10 | Br 64% | 1.48 | 1.16 | 0.59 | 1.08 |
| 137 | 4.16 | Br 65% | 0.82 | 1.00 | 0.85 | 0.89 |
| 138 | 4.17 | Br 85% | 1.18 | 0.92 | 0.68 | 0.93 |
| 139 | 4.23 | Br 80% | 0.49 | 0.67 | 0.47 | 0.54 |
| 140 | 4.23 | Br 81% | 0.89 | 0.92 | 0.87 | 0.89 |
| 141 | 4.24 | Br 79% | 0.89 | 0.92 | 0.87 | 0.89 |
| 142 | 4.27 | Br 63% | 1.65 | 0.60 | 0.79 | 1.01 |
| 143 | 4.28 | Br 82% | 1.14 | 0.72 | 0.71 | 0.86 |
| 144 | 4.29 | Br 63% | 1.14 | 0.72 | 0.71 | 0.86 |
| 145 | 4.50 | Br 53% | 1.48 | 0.86 | 0.61 | 0.99 |
| 146 | 4.54 | Br 57% | 1.11 | 1.06 | 0.88 | 1.02 |
| 147 | 4.60 | Br 77% | 0.67 | 0.73 | −0.04 | 0.45 |
| 148 | 4.61 | Br 78% | 0.67 | 0.73 | −0.04 | 0.45 |
| 149 | 4.67 | Br 75% | 0.63 | 0.52 | 0.02 | 0.39 |
| 150 | 4.69 | Br 75% | 0.85 | 0.86 | 0.42 | 0.71 |
| 151 | 4.91 | Br 60% | 0.73 | 1.45 | 0.04 | 0.74 |
| 152 | 4.96 | Br 79% | 1.47 | 0.29 | 0.71 | 0.82 |
| 153 | 4.97 | Br 79% | 1.53 | 0.45 | 0.84 | 0.94 |
| 154 | 5.02 | Br 73% | 1.29 | 0.30 | 0.51 | 0.70 |
| 155 | 5.04 | Br 78% | 1.48 | 0.63 | 0.88 | 1.00 |
| 156 | 5.04 | Br 76% | 1.48 | 0.63 | 0.88 | 1.00 |
| 157 | 5.05 | Br 80% | 1.61 | 0.68 | 0.89 | 1.06 |
| 158 | 5.10 | Br 44% | 0.37 | 1.35 | 0.19 | 0.64 |
| 159 | 5.10 | Br 44% | 0.39 | 1.36 | 0.21 | 0.65 |
| 160 | 5.31 | Br 63% | 0.52 | 0.92 | 0.59 | 0.68 |
| 161 | 5.32 | Br 63% | 0.54 | 0.92 | 0.61 | 0.69 |
| 162 | 5.35 | Br 67% | 0.41 | 1.02 | 0.26 | 0.56 |
| 163 | 5.59 | Br 76% | 0.34 | 0.02 | 0.66 | 0.34 |
| 164 | 5.60 | Br 76% | 0.34 | 0.02 | 0.66 | 0.34 |
| 165 | 5.62 | Br 83% | 0.59 | 0.10 | 0.53 | 0.40 |
| 166 | 5.65 | Br 62% | 0.32 | 0.12 | 0.57 | 0.34 |
| 167 | 5.66 | Br 62% | 0.34 | 0.13 | 0.59 | 0.35 |
| 168 | 5.67 | Br 70% | 0.42 | 0.22 | 0.43 | 0.36 |
| 169 | 6.46 | Zn 57% | 1.71 | 0.59 | 0.67 | 0.99 |
| 170 | 6.47 | Zn 58% | 1.70 | 0.60 | 0.65 | 0.98 |
| 171 | 6.48 | Zn 57% | 1.52 | 0.57 | 0.54 | 0.87 |
| 172 | 6.49 | Zn 55% | 1.49 | 0.51 | 0.54 | 0.85 |
| 173 | 6.51 | Zn 56% | 1.50 | 0.55 | 0.55 | 0.86 |
| 174 | 6.84 | Zn 59% | 1.82 | 0.67 | 0.69 | 1.06 |
| 175 | 7.00 | Zn 57% | 0.46 | 0.36 | 0.44 | 0.42 |
| 176 | 7.01 | Zn 57% | 0.40 | 0.34 | 0.41 | 0.38 |
| 177 | 7.01 | Zn 56% | 0.37 | 0.32 | 0.38 | 0.36 |
| 178 | 7.02 | Zn 56% | 0.31 | 0.29 | 0.34 | 0.31 |
| 179 | 7.15 | Zn 59% | 0.33 | 0.37 | 0.45 | 0.38 |
| 180 | 7.20 | Zn 58% | −0.08 | 0.22 | 0.09 | 0.08 |

Over the whole mesh, with the branches numbered by frequency at each wave vector:

| Branch | Range (THz) | Mean γ | Its standard deviation | Heat capacity at 300 K (k) | Mostly |
| --- | --- | --- | --- | --- | --- |
| 1 | 0.24i to 0.64 | 2.86 | 5.13 | 0.953 | Br 52% |
| 2 | 0.07 to 0.75 | 1.95 | 1.17 | 0.990 | Br 48% |
| 3 | 0.25 to 0.80 | 1.95 | 0.93 | 0.999 | Br 44% |
| 4 | 0.50 to 0.83 | 1.76 | 0.75 | 0.999 | Pb 44% |
| 5 | 0.64 to 0.85 | 1.47 | 0.87 | 0.999 | Pb 46% |
| 6 | 0.71 to 0.88 | 0.94 | 0.61 | 0.999 | Pb 48% |
| 7 | 0.77 to 0.92 | 0.80 | 0.59 | 0.998 | Pb 49% |
| 8 | 0.82 to 0.94 | 0.65 | 0.52 | 0.998 | Pb 53% |
| 9 | 0.85 to 1.01 | 0.84 | 0.62 | 0.998 | Pb 51% |
| 10 | 0.86 to 1.01 | 1.13 | 0.67 | 0.998 | Pb 46% |
| 11 | 0.89 to 1.02 | 1.47 | 0.58 | 0.998 | Br 41% |
| 12 | 0.92 to 1.06 | 1.61 | 0.52 | 0.998 | Br 41% |
| 13 | 0.96 to 1.09 | 1.52 | 0.50 | 0.998 | Pb 42% |
| 14 | 0.97 to 1.12 | 1.46 | 0.50 | 0.998 | Pb 43% |
| 15 | 1.00 to 1.13 | 1.52 | 0.48 | 0.998 | Pb 44% |
| 16 | 1.04 to 1.15 | 1.31 | 0.41 | 0.997 | Pb 43% |
| 17 | 1.06 to 1.18 | 1.16 | 0.35 | 0.997 | Pb 40% |
| 18 | 1.08 to 1.20 | 1.07 | 0.35 | 0.997 | Br 40% |
| 19 | 1.10 to 1.21 | 0.98 | 0.36 | 0.997 | Br 42% |
| 20 | 1.13 to 1.25 | 0.89 | 0.37 | 0.997 | Br 44% |
| 21 | 1.15 to 1.26 | 0.98 | 0.36 | 0.997 | Br 45% |
| 22 | 1.17 to 1.31 | 1.16 | 0.32 | 0.997 | Br 45% |
| 23 | 1.21 to 1.32 | 1.09 | 0.30 | 0.997 | Br 46% |
| 24 | 1.25 to 1.34 | 0.97 | 0.30 | 0.996 | Br 51% |
| 25 | 1.27 to 1.36 | 0.95 | 0.34 | 0.996 | Br 53% |
| 26 | 1.30 to 1.42 | 1.15 | 0.41 | 0.996 | Br 54% |
| 27 | 1.34 to 1.45 | 1.18 | 0.37 | 0.996 | Br 53% |
| 28 | 1.39 to 1.50 | 1.07 | 0.52 | 0.996 | Br 54% |
| 29 | 1.43 to 1.52 | 0.92 | 0.49 | 0.995 | Br 54% |
| 30 | 1.45 to 1.55 | 1.14 | 0.43 | 0.995 | Br 53% |
| 31 | 1.48 to 1.60 | 1.24 | 0.40 | 0.995 | Br 53% |
| 32 | 1.49 to 1.63 | 1.11 | 0.44 | 0.995 | Br 52% |
| 33 | 1.54 to 1.65 | 1.11 | 0.36 | 0.995 | Br 55% |
| 34 | 1.57 to 1.67 | 1.32 | 0.33 | 0.994 | Br 56% |
| 35 | 1.59 to 1.70 | 1.30 | 0.26 | 0.994 | Br 58% |
| 36 | 1.64 to 1.74 | 1.30 | 0.24 | 0.994 | Br 59% |
| 37 | 1.67 to 1.76 | 1.32 | 0.25 | 0.994 | Br 60% |
| 38 | 1.70 to 1.80 | 1.29 | 0.27 | 0.994 | Br 60% |
| 39 | 1.72 to 1.82 | 1.34 | 0.32 | 0.993 | Br 63% |
| 40 | 1.73 to 1.84 | 1.35 | 0.35 | 0.993 | Br 63% |
| 41 | 1.78 to 1.86 | 1.42 | 0.31 | 0.993 | Br 67% |
| 42 | 1.80 to 1.89 | 1.49 | 0.28 | 0.993 | Br 68% |
| 43 | 1.80 to 1.92 | 1.47 | 0.28 | 0.993 | Br 67% |
| 44 | 1.85 to 1.94 | 1.41 | 0.26 | 0.992 | Br 68% |
| 45 | 1.88 to 1.96 | 1.31 | 0.31 | 0.992 | Br 68% |
| 46 | 1.91 to 1.98 | 1.32 | 0.23 | 0.992 | Br 71% |
| 47 | 1.92 to 2.03 | 1.39 | 0.21 | 0.992 | Br 72% |
| 48 | 1.95 to 2.03 | 1.36 | 0.16 | 0.992 | Br 74% |
| 49 | 1.98 to 2.05 | 1.42 | 0.19 | 0.991 | Br 72% |
| 50 | 1.99 to 2.06 | 1.33 | 0.19 | 0.991 | Br 72% |
| 51 | 2.00 to 2.09 | 1.39 | 0.17 | 0.991 | Br 75% |
| 52 | 2.04 to 2.11 | 1.42 | 0.17 | 0.991 | Br 73% |
| 53 | 2.07 to 2.14 | 1.42 | 0.15 | 0.991 | Br 76% |
| 54 | 2.08 to 2.17 | 1.43 | 0.17 | 0.990 | Br 79% |
| 55 | 2.12 to 2.19 | 1.31 | 0.19 | 0.990 | Br 81% |
| 56 | 2.13 to 2.21 | 1.27 | 0.18 | 0.990 | Br 81% |
| 57 | 2.17 to 2.25 | 1.20 | 0.15 | 0.990 | Br 82% |
| 58 | 2.17 to 2.28 | 1.18 | 0.13 | 0.989 | Br 81% |
| 59 | 2.18 to 2.28 | 1.19 | 0.16 | 0.989 | Br 81% |
| 60 | 2.21 to 2.30 | 1.20 | 0.17 | 0.989 | Br 80% |
| 61 | 2.23 to 2.32 | 1.24 | 0.22 | 0.989 | Br 80% |
| 62 | 2.25 to 2.36 | 1.21 | 0.22 | 0.989 | Br 77% |
| 63 | 2.29 to 2.38 | 1.19 | 0.24 | 0.988 | Br 76% |
| 64 | 2.31 to 2.43 | 1.17 | 0.25 | 0.988 | Br 79% |
| 65 | 2.33 to 2.44 | 1.16 | 0.25 | 0.988 | Br 79% |
| 66 | 2.35 to 2.49 | 1.18 | 0.26 | 0.988 | Br 78% |
| 67 | 2.39 to 2.49 | 1.22 | 0.21 | 0.987 | Br 82% |
| 68 | 2.42 to 2.50 | 1.30 | 0.20 | 0.987 | Br 84% |
| 69 | 2.45 to 2.51 | 1.28 | 0.23 | 0.987 | Br 84% |
| 70 | 2.47 to 2.53 | 1.19 | 0.22 | 0.987 | Br 84% |
| 71 | 2.50 to 2.55 | 1.16 | 0.19 | 0.987 | Br 84% |
| 72 | 2.51 to 2.57 | 1.17 | 0.18 | 0.986 | Br 84% |
| 73 | 2.52 to 2.60 | 1.18 | 0.15 | 0.986 | Br 84% |
| 74 | 2.54 to 2.62 | 1.21 | 0.15 | 0.986 | Br 84% |
| 75 | 2.57 to 2.63 | 1.20 | 0.14 | 0.986 | Br 84% |
| 76 | 2.58 to 2.67 | 1.17 | 0.13 | 0.985 | Br 85% |
| 77 | 2.58 to 2.69 | 1.22 | 0.17 | 0.985 | Br 85% |
| 78 | 2.59 to 2.72 | 1.18 | 0.14 | 0.985 | Br 83% |
| 79 | 2.67 to 2.77 | 1.09 | 0.10 | 0.984 | Br 83% |
| 80 | 2.70 to 2.80 | 1.12 | 0.12 | 0.984 | Br 83% |
| 81 | 2.73 to 2.82 | 1.14 | 0.12 | 0.984 | Br 83% |
| 82 | 2.75 to 2.83 | 1.12 | 0.11 | 0.984 | Br 83% |
| 83 | 2.77 to 2.88 | 1.08 | 0.13 | 0.983 | Br 83% |
| 84 | 2.80 to 2.92 | 1.11 | 0.10 | 0.983 | Br 82% |
| 85 | 2.88 to 2.98 | 1.03 | 0.13 | 0.982 | Br 83% |
| 86 | 2.91 to 3.00 | 1.01 | 0.12 | 0.982 | Br 84% |
| 87 | 2.93 to 3.01 | 1.02 | 0.11 | 0.981 | Br 85% |
| 88 | 2.96 to 3.02 | 0.99 | 0.10 | 0.981 | Br 85% |
| 89 | 2.97 to 3.05 | 0.99 | 0.10 | 0.981 | Br 86% |
| 90 | 2.98 to 3.07 | 0.98 | 0.09 | 0.981 | Br 87% |
| 91 | 3.03 to 3.09 | 0.95 | 0.10 | 0.980 | Br 88% |
| 92 | 3.05 to 3.12 | 0.92 | 0.10 | 0.980 | Br 87% |
| 93 | 3.08 to 3.13 | 0.91 | 0.10 | 0.980 | Br 86% |
| 94 | 3.08 to 3.15 | 0.91 | 0.10 | 0.980 | Br 87% |
| 95 | 3.11 to 3.18 | 0.93 | 0.07 | 0.979 | Br 87% |
| 96 | 3.13 to 3.19 | 0.89 | 0.07 | 0.979 | Br 87% |
| 97 | 3.14 to 3.20 | 0.86 | 0.07 | 0.979 | Br 88% |
| 98 | 3.14 to 3.21 | 0.86 | 0.07 | 0.979 | Br 87% |
| 99 | 3.17 to 3.23 | 0.85 | 0.07 | 0.979 | Br 85% |
| 100 | 3.17 to 3.24 | 0.86 | 0.10 | 0.978 | Br 84% |
| 101 | 3.20 to 3.27 | 0.95 | 0.10 | 0.978 | Br 82% |
| 102 | 3.22 to 3.28 | 0.92 | 0.10 | 0.978 | Br 82% |
| 103 | 3.23 to 3.31 | 0.98 | 0.15 | 0.977 | Br 88% |
| 104 | 3.26 to 3.33 | 0.93 | 0.19 | 0.977 | Br 90% |
| 105 | 3.29 to 3.35 | 0.84 | 0.12 | 0.977 | Br 88% |
| 106 | 3.30 to 3.35 | 0.82 | 0.12 | 0.977 | Br 87% |
| 107 | 3.33 to 3.38 | 0.85 | 0.17 | 0.976 | Br 87% |
| 108 | 3.34 to 3.39 | 0.82 | 0.15 | 0.976 | Br 87% |
| 109 | 3.34 to 3.47 | 0.85 | 0.16 | 0.976 | Br 89% |
| 110 | 3.40 to 3.50 | 0.95 | 0.15 | 0.975 | Br 92% |
| 111 | 3.41 to 3.50 | 0.99 | 0.13 | 0.975 | Br 92% |
| 112 | 3.42 to 3.52 | 0.98 | 0.13 | 0.975 | Br 92% |
| 113 | 3.45 to 3.53 | 0.96 | 0.14 | 0.974 | Br 91% |
| 114 | 3.46 to 3.55 | 0.88 | 0.16 | 0.974 | Br 91% |
| 115 | 3.49 to 3.60 | 0.90 | 0.11 | 0.974 | Br 92% |
| 116 | 3.50 to 3.62 | 0.90 | 0.11 | 0.973 | Br 92% |
| 117 | 3.54 to 3.62 | 0.94 | 0.07 | 0.973 | Br 92% |
| 118 | 3.56 to 3.65 | 0.95 | 0.08 | 0.973 | Br 92% |
| 119 | 3.58 to 3.66 | 0.95 | 0.09 | 0.973 | Br 92% |
| 120 | 3.58 to 3.69 | 0.97 | 0.09 | 0.972 | Br 92% |
| 121 | 3.63 to 3.74 | 0.91 | 0.13 | 0.972 | Br 91% |
| 122 | 3.65 to 3.75 | 0.85 | 0.11 | 0.971 | Br 89% |
| 123 | 3.66 to 3.77 | 0.88 | 0.13 | 0.971 | Br 88% |
| 124 | 3.67 to 3.77 | 0.93 | 0.13 | 0.971 | Br 88% |
| 125 | 3.69 to 3.78 | 0.89 | 0.13 | 0.971 | Br 88% |
| 126 | 3.69 to 3.83 | 0.89 | 0.13 | 0.970 | Br 90% |
| 127 | 3.76 to 3.87 | 0.71 | 0.13 | 0.969 | Br 90% |
| 128 | 3.80 to 3.89 | 0.78 | 0.13 | 0.969 | Br 90% |
| 129 | 3.86 to 3.90 | 0.68 | 0.14 | 0.969 | Br 89% |
| 130 | 3.86 to 3.95 | 0.67 | 0.17 | 0.968 | Br 89% |
| 131 | 3.92 to 4.02 | 0.72 | 0.16 | 0.967 | Br 88% |
| 132 | 3.93 to 4.05 | 0.78 | 0.15 | 0.967 | Br 85% |
| 133 | 3.96 to 4.07 | 0.88 | 0.14 | 0.966 | Br 80% |
| 134 | 3.96 to 4.08 | 0.95 | 0.14 | 0.966 | Br 75% |
| 135 | 4.06 to 4.13 | 0.95 | 0.06 | 0.965 | Br 72% |
| 136 | 4.09 to 4.16 | 0.92 | 0.08 | 0.965 | Br 72% |
| 137 | 4.12 to 4.18 | 0.86 | 0.09 | 0.964 | Br 75% |
| 138 | 4.14 to 4.20 | 0.83 | 0.06 | 0.964 | Br 75% |
| 139 | 4.16 to 4.21 | 0.85 | 0.07 | 0.963 | Br 74% |
| 140 | 4.18 to 4.25 | 0.88 | 0.10 | 0.963 | Br 75% |
| 141 | 4.22 to 4.46 | 0.98 | 0.14 | 0.961 | Br 67% |
| 142 | 4.25 to 4.54 | 0.83 | 0.18 | 0.960 | Br 65% |
| 143 | 4.27 to 4.59 | 0.79 | 0.20 | 0.959 | Br 67% |
| 144 | 4.28 to 4.60 | 0.75 | 0.22 | 0.959 | Br 66% |
| 145 | 4.46 to 4.63 | 0.70 | 0.27 | 0.957 | Br 66% |
| 146 | 4.52 to 4.66 | 0.49 | 0.22 | 0.956 | Br 75% |
| 147 | 4.59 to 4.70 | 0.50 | 0.19 | 0.956 | Br 76% |
| 148 | 4.62 to 4.72 | 0.57 | 0.18 | 0.955 | Br 70% |
| 149 | 4.65 to 4.79 | 0.62 | 0.16 | 0.954 | Br 68% |
| 150 | 4.67 to 4.91 | 0.71 | 0.19 | 0.953 | Br 65% |
| 151 | 4.80 to 4.94 | 0.80 | 0.13 | 0.951 | Br 67% |
| 152 | 4.84 to 4.96 | 0.89 | 0.11 | 0.950 | Br 69% |
| 153 | 4.90 to 4.99 | 0.89 | 0.14 | 0.949 | Br 72% |
| 154 | 4.93 to 5.02 | 0.91 | 0.13 | 0.949 | Br 73% |
| 155 | 4.96 to 5.06 | 0.95 | 0.10 | 0.948 | Br 74% |
| 156 | 4.97 to 5.13 | 0.92 | 0.16 | 0.948 | Br 71% |
| 157 | 5.04 to 5.20 | 0.63 | 0.11 | 0.946 | Br 67% |
| 158 | 5.05 to 5.22 | 0.66 | 0.12 | 0.945 | Br 64% |
| 159 | 5.13 to 5.26 | 0.67 | 0.08 | 0.944 | Br 58% |
| 160 | 5.21 to 5.32 | 0.63 | 0.07 | 0.943 | Br 64% |
| 161 | 5.24 to 5.36 | 0.61 | 0.08 | 0.942 | Br 64% |
| 162 | 5.25 to 5.38 | 0.60 | 0.08 | 0.942 | Br 65% |
| 163 | 5.56 to 5.62 | 0.37 | 0.02 | 0.936 | Br 74% |
| 164 | 5.59 to 5.65 | 0.37 | 0.02 | 0.935 | Br 74% |
| 165 | 5.60 to 5.66 | 0.37 | 0.02 | 0.935 | Br 72% |
| 166 | 5.61 to 5.74 | 0.36 | 0.03 | 0.935 | Br 68% |
| 167 | 5.64 to 5.78 | 0.38 | 0.03 | 0.934 | Br 67% |
| 168 | 5.66 to 5.81 | 0.37 | 0.03 | 0.933 | Br 66% |
| 169 | 6.43 to 6.47 | 0.96 | 0.04 | 0.916 | Zn 56% |
| 170 | 6.44 to 6.48 | 0.95 | 0.03 | 0.916 | Zn 56% |
| 171 | 6.47 to 6.60 | 0.91 | 0.08 | 0.914 | Zn 57% |
| 172 | 6.49 to 6.66 | 0.87 | 0.11 | 0.913 | Zn 57% |
| 173 | 6.51 to 6.74 | 0.82 | 0.15 | 0.911 | Zn 57% |
| 174 | 6.66 to 6.85 | 0.95 | 0.15 | 0.908 | Zn 58% |
| 175 | 6.95 to 6.99 | 0.39 | 0.02 | 0.903 | Zn 56% |
| 176 | 6.96 to 7.01 | 0.37 | 0.03 | 0.902 | Zn 56% |
| 177 | 7.00 to 7.12 | 0.35 | 0.08 | 0.900 | Zn 57% |
| 178 | 7.03 to 7.15 | 0.30 | 0.08 | 0.900 | Zn 57% |
| 179 | 7.12 to 7.23 | 0.24 | 0.12 | 0.897 | Zn 58% |
| 180 | 7.15 to 7.27 | 0.31 | 0.13 | 0.896 | Zn 59% |

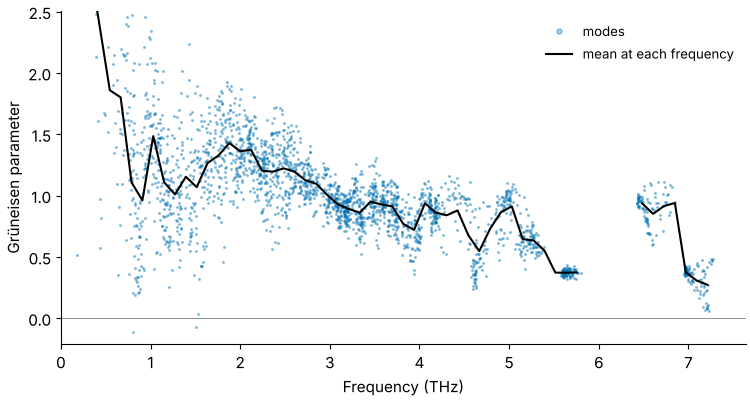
The volume Grüneisen parameters of 2,500 modes of ordering S5 picked at random from the mesh, of which 20 lie outside the plot. A positive one softens as the crystal swells. Modes with a negative one hold 0.3% of the heat capacity at 300 K.

#### Expansion to first order

Warming at a fixed cell builds up a thermal pressure, positive in compression, whose slope with temperature is Σ c·γᵢ/V over the modes, where c is a mode's heat capacity. Letting the cell yield turns that into α = S·Σ c·γ/V. At 300 K, Cv = 2.9207 k per atom and V = 29.109 Å³ per atom, so Cv/V = 1.3853 MPa/K.

| Direction | γ, weighted by heat capacity | Thermal pressure's slope (MPa/K) | α (10⁻⁶/K) |
| --- | --- | --- | --- |
| xx | 1.106 | 1.532 | 21.23 |
| yy | 1.105 | 1.530 | 19.15 |
| zz | 0.837 | 1.160 | 20.25 |
| yz | 0.022 | 0.030 | −12.58 |
| xz | 0.036 | 0.050 | −20.03 |
| xy | 0.073 | 0.101 | 6.07 |

The first three add up to a volume coefficient of 60.6×10⁻⁶/K, and the shears are engineering strains. The tensor's principal values are 9.9, 17.0, 33.7×10⁻⁶/K. Zero-point motion alone swells the static cell by 0.39% in volume. The heat capacity at constant pressure adds T·V·α·C·α, which is 0.0535 k per atom at 300 K.

| T (K) | γ = αBV/Cv | α along a (10⁻⁶/K) | along b | along c | α volume | Volume over the static one (%) | Cp (J/(K mol of atoms)) |
| --- | --- | --- | --- | --- | --- | --- | --- |
| 30 | 1.241 | 8.25 | 7.10 | 14.71 | 23.69 | 0.415 | 7.285 |
| 40 | 1.166 | 10.94 | 9.64 | 18.58 | 31.99 | 0.443 | 10.483 |
| 50 | 1.114 | 13.06 | 11.56 | 21.28 | 38.36 | 0.479 | 13.166 |
| 75 | 1.039 | 16.45 | 14.36 | 24.88 | 48.17 | 0.588 | 17.741 |
| 100 | 1.004 | 18.27 | 15.66 | 26.45 | 53.13 | 0.716 | 20.301 |
| 125 | 0.984 | 19.31 | 16.34 | 27.25 | 55.88 | 0.852 | 21.803 |
| 150 | 0.973 | 19.94 | 16.73 | 27.71 | 57.52 | 0.994 | 22.742 |
| 200 | 0.961 | 20.63 | 17.13 | 28.18 | 59.28 | 1.287 | 23.805 |
| 250 | 0.955 | 20.97 | 17.32 | 28.41 | 60.15 | 1.585 | 24.374 |
| 300 | 0.952 | 21.16 | 17.42 | 28.53 | 60.63 | 1.887 | 24.729 |
| 350 | 0.950 | 21.28 | 17.48 | 28.61 | 60.92 | 2.191 | 24.977 |
| 400 | 0.949 | 21.36 | 17.52 | 28.66 | 61.12 | 2.497 | 25.167 |
| 450 | 0.948 | 21.41 | 17.55 | 28.69 | 61.25 | 2.803 | 25.322 |
| 500 | 0.947 | 21.45 | 17.57 | 28.72 | 61.35 | 3.109 | 25.456 |
| 600 | 0.946 | 21.50 | 17.60 | 28.75 | 61.47 | 3.723 | 25.684 |
| 700 | 0.946 | 21.53 | 17.62 | 28.77 | 61.55 | 4.338 | 25.883 |
| 800 | 0.946 | 21.55 | 17.63 | 28.78 | 61.60 | 4.954 | 26.067 |

Under 30 K the mesh is too coarse for the few modes that count. By 900 K the strain from warming has passed 1.7% in the mean or 3% in one direction, and a theory of first order gives no value.

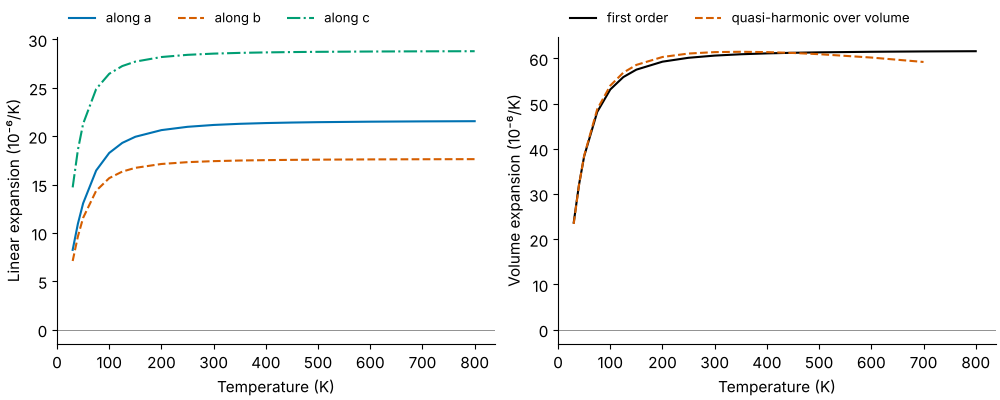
The coefficients of thermal expansion of ordering S5, along the conventional cell's axes to first order (left) and of its volume (right). The first-order curves end before the strain from warming passes 1.7% in the mean or 3% in one direction. The quasi-harmonic curve ends where its least free energy leaves the volumes in the fit, or at 1,000 K.

#### The quasi-harmonic approximation over volume

At each of these volumes the cell's shape and the atoms were relaxed in the static potential, and the phonons were calculated again. Energies are in meV per atom, the static one being measured from the static minimum.

| Change (%) | Volume (Å³/atom) | Static energy | Static pressure (GPa) | Lowest mode (THz) | Mean (THz) | Phonons' free energy at 0 K | 300 K | 600 K | 900 K | In the fit |
| --- | --- | --- | --- | --- | --- | --- | --- | --- | --- | --- |
| −3.5 | 28.091 | 2.69 | 0.891 | 0.15i | 3.268 | 20.27 | −60.35 | −229.83 | −439.52 | yes |
| −2.0 | 28.527 | 0.84 | 0.475 | 0.19i | 3.220 | 19.98 | −61.69 | −232.46 | −443.46 | yes |
| −1.0 | 28.818 | 0.20 | 0.228 | 0.22i | 3.192 | 19.80 | −62.49 | −234.06 | −445.84 | yes |
| 0.0 | 29.109 | 0.00 | 0.000 | 0.24i | 3.166 | 19.64 | −63.25 | −235.54 | −448.05 | yes |
| 1.0 | 29.401 | 0.19 | −0.208 | 0.26i | 3.142 | 19.49 | −63.93 | −236.87 | −450.03 | yes |
| 2.0 | 29.692 | 0.75 | −0.398 | 0.27i | 3.118 | 19.35 | −64.65 | −238.28 | −452.14 | yes |
| 3.5 | 30.128 | 2.18 | −0.648 | 0.30i | 3.084 | 19.13 | −65.71 | −240.35 | −455.22 | yes |
| 5.0 | 30.565 | 4.24 | −0.857 | 0.31i | 3.054 | 18.94 | −66.68 | −242.26 | −458.06 | yes |
| 7.0 | 31.147 | 7.78 | −1.084 | 0.33i | 3.017 | 18.72 | −67.95 | −244.77 | −461.81 | no |
| 9.5 | 31.875 | 13.19 | −1.283 | 0.35i | 2.980 | 18.49 | −69.30 | −247.39 | −465.69 | no |

Modes that are imaginary or under 0.1 THz are left out of the sums, and take their entropy with them. So the fit uses the longest run of volumes round the static one in which a real lowest mode keeps a third of its frequency, the share that is left out changes by under 0.05%, the cell relaxed, and the results lie on smooth curves.

The static energy is fitted by a third-order Birch–Murnaghan curve, which gives the calculated pressures within 0.01 GPa, and the phonons' free energy by a parabola, which misses it at 300 K by at most 0.041 meV per atom. Their sum F is least at the equilibrium volume. There B = V·∂²F/∂V², α = (∂s/∂V)/B with s the entropy, and Cp = Cv + T·V·B·α².

| T (K) | Volume (Å³/atom) | B (GPa) | α volume (10⁻⁶/K) | The same to first order | Cp (J/(K mol of atoms)) |
| --- | --- | --- | --- | --- | --- |
| 0 | 29.2275 | 21.5 | 0.0 | 0.0 | 0.000 |
| 50 | 29.2541 | 21.3 | 38.5 | 38.4 | 13.216 |
| 75 | 29.2863 | 21.2 | 48.8 | 48.2 | 17.784 |
| 100 | 29.3240 | 21.1 | 54.0 | 53.1 | 20.336 |
| 125 | 29.3648 | 20.9 | 56.9 | 55.9 | 21.829 |
| 150 | 29.4075 | 20.8 | 58.6 | 57.5 | 22.761 |
| 200 | 29.4947 | 20.5 | 60.3 | 59.3 | 23.809 |
| 250 | 29.5851 | 20.3 | 61.1 | 60.1 | 24.363 |
| 300 | 29.6754 | 20.1 | 61.4 | 60.6 | 24.702 |
| 350 | 29.7669 | 19.8 | 61.5 | 60.9 | 24.932 |
| 400 | 29.8585 | 19.6 | 61.4 | 61.1 | 25.103 |
| 450 | 29.9500 | 19.4 | 61.2 | 61.3 | 25.237 |
| 500 | 30.0416 | 19.2 | 60.9 | 61.3 | 25.346 |
| 600 | 30.2240 | 18.9 | 60.2 | 61.5 | 25.517 |
| 700 | 30.4053 | 18.6 | 59.2 | 61.6 | 25.647 |

By 800 K the least free energy has left the volumes in the fit, and no value is given.

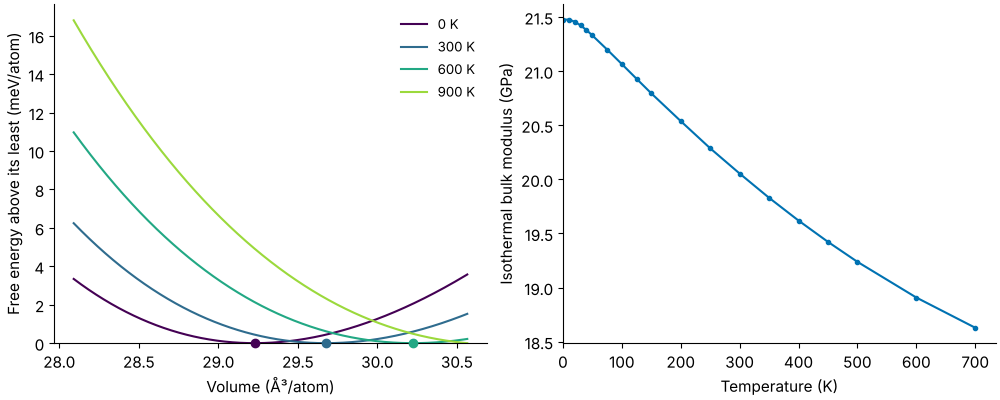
The fitted quasi-harmonic free energy of ordering S5 against volume, each curve measured from its own lowest value, with a dot on each minimum that lies inside the range (left). The bulk modulus is the curvature at the minimum (right).

#### Error bars

The first-order calculation was repeated with a supercell of 120 atoms, a mesh of 6×4×4 and strains of ±1.0%. Its lowest mode is 0.04 THz. At 300 K the two runs give the following.

| Run | α along a (10⁻⁶/K) | along b | along c | α volume | γ = αBV/Cv | Static B (GPa) | Cp (J/(K mol of atoms)) | Entropy (J/(K mol of atoms)) |
| --- | --- | --- | --- | --- | --- | --- | --- | --- |
| Main | 21.16 | 17.42 | 28.53 | 60.63 | 0.95 | 21.75 | 24.73 | 45.94 |
| Repeated | 22.13 | 17.34 | 25.69 | 61.45 | 0.97 | 21.79 | 24.76 | 46.04 |

The fit over volume was repeated without an outer volume.

| Fit | B (GPa) | α volume (10⁻⁶/K) |
| --- | --- | --- |
| All volumes | 20.05 | 61.40 |
| Without the smallest | 19.51 | 63.05 |
| Without the largest | 20.50 | 59.03 |

| Value | Source | Arithmetic | Change |
| --- | --- | --- | --- |
| Volume expansion, first order (10⁻⁶/K) | supercell, mesh and strain | 61.45 − 60.63 | 0.82 |
| Volume expansion, first order (10⁻⁶/K) | the two theories | 61.40 − 60.63 | 0.77 |
| Volume expansion, quasi-harmonic over volume (10⁻⁶/K) | the two theories | 60.63 − 61.40 | −0.77 |
| Volume expansion, quasi-harmonic over volume (10⁻⁶/K) | the fit's range | 59.03 − 61.40 | −2.37 |
| Grüneisen parameter, αBV/Cv | supercell, mesh and strain | 0.97 − 0.95 | 0.02 |
| Grüneisen parameter, αBV/Cv | the two theories | 0.77 × 0.0157, which is BV/Cv in 10⁶ K | 0.01 |
| Cp (J/(K mol of atoms)) | supercell, mesh and strain | 24.76 − 24.73 | 0.03 |
| Cp (J/(K mol of atoms)) | the expansion's bar | 2 × 1.12/60.63 × 0.44, which is Cp − Cv | 0.02 |
| Vibrational entropy (J/(K mol of atoms)) | supercell, mesh and strain | 46.04 − 45.94 | 0.10 |
| Static bulk modulus (GPa) | supercell, mesh and strain | 21.79 − 21.75 | 0.04 |
| Bulk modulus, quasi-harmonic over volume (GPa) | the fit's range | 19.51 − 20.05 | −0.54 |

A value's bar is the root of the sum of the squares of its changes, and at least one in the last place that is printed.

### Ordering F2-20

The ordering (P1, 60 atoms) was taken from DFT and relaxed again in the learned potential, since phonons need a structure at rest in the forces that are used. Its volume went from 29.941 to 29.326 Å³ per atom, a change of −2.1%, and the furthest that an atom moved within the cell was 0.068 Å. The conventional cell is then a = 12.321, b = 12.737 and c = 12.853 Å, with α = 90.2°, β = 110.0° and γ = 110.4°.

The force constants come from moving each of the 60 atoms of the primitive cell by ±0.02 Å along three axes, in a supercell of 1320 atoms whose shortest repeat is 36.0 Å. On a mesh of 6×6×6 wave vectors, which avoids Γ, the frequencies reach 7.71 THz and average 3.17 THz. The lowest is 0.10 THz, so none is imaginary.

The mesh's modes are spread as follows, per atom of the crystal. Each mode is divided among the elements by their shares of its kinetic energy.

| Frequency (THz) | All | Zn | Br | La | Ce | Pb |
| --- | --- | --- | --- | --- | --- | --- |
| 0.00 to 0.26 | 0.0017 | 0.0001 | 0.0010 | 0.0002 | 0.0001 | 0.0004 |
| 0.26 to 0.51 | 0.0130 | 0.0009 | 0.0072 | 0.0011 | 0.0006 | 0.0032 |
| 0.51 to 0.77 | 0.0557 | 0.0034 | 0.0272 | 0.0041 | 0.0019 | 0.0192 |
| 0.77 to 1.03 | 0.1383 | 0.0068 | 0.0557 | 0.0090 | 0.0041 | 0.0627 |
| 1.03 to 1.28 | 0.1543 | 0.0127 | 0.0672 | 0.0161 | 0.0078 | 0.0506 |
| 1.28 to 1.54 | 0.1441 | 0.0226 | 0.0680 | 0.0098 | 0.0056 | 0.0380 |
| 1.54 to 1.80 | 0.1498 | 0.0186 | 0.0886 | 0.0080 | 0.0042 | 0.0304 |
| 1.80 to 2.06 | 0.1824 | 0.0191 | 0.1307 | 0.0085 | 0.0045 | 0.0195 |
| 2.06 to 2.31 | 0.2090 | 0.0169 | 0.1628 | 0.0098 | 0.0062 | 0.0132 |
| 2.31 to 2.57 | 0.1781 | 0.0095 | 0.1417 | 0.0120 | 0.0050 | 0.0099 |
| 2.57 to 2.83 | 0.1606 | 0.0074 | 0.1297 | 0.0117 | 0.0045 | 0.0074 |
| 2.83 to 3.08 | 0.1708 | 0.0071 | 0.1447 | 0.0076 | 0.0048 | 0.0067 |
| 3.08 to 3.34 | 0.1779 | 0.0058 | 0.1596 | 0.0047 | 0.0030 | 0.0049 |
| 3.34 to 3.60 | 0.1988 | 0.0061 | 0.1796 | 0.0034 | 0.0020 | 0.0076 |
| 3.60 to 3.85 | 0.1545 | 0.0031 | 0.1375 | 0.0040 | 0.0025 | 0.0074 |
| 3.85 to 4.11 | 0.1296 | 0.0025 | 0.1102 | 0.0072 | 0.0050 | 0.0048 |
| 4.11 to 4.37 | 0.1144 | 0.0021 | 0.0871 | 0.0132 | 0.0071 | 0.0048 |
| 4.37 to 4.62 | 0.0789 | 0.0023 | 0.0544 | 0.0148 | 0.0049 | 0.0026 |
| 4.62 to 4.88 | 0.1139 | 0.0082 | 0.0773 | 0.0186 | 0.0072 | 0.0026 |
| 4.88 to 5.14 | 0.0949 | 0.0108 | 0.0663 | 0.0098 | 0.0065 | 0.0015 |
| 5.14 to 5.39 | 0.0897 | 0.0054 | 0.0615 | 0.0133 | 0.0084 | 0.0011 |
| 5.39 to 5.65 | 0.0397 | 0.0044 | 0.0249 | 0.0082 | 0.0018 | 0.0004 |
| 5.65 to 5.91 | 0.0529 | 0.0149 | 0.0343 | 0.0022 | 0.0012 | 0.0004 |
| 5.91 to 6.17 | 0.0137 | 0.0053 | 0.0071 | 0.0009 | 0.0003 | 0.0001 |
| 6.17 to 6.42 | 0.0167 | 0.0091 | 0.0073 | 0.0002 | 0.0000 | 0.0001 |
| 6.42 to 6.68 | 0.0333 | 0.0177 | 0.0148 | 0.0004 | 0.0003 | 0.0001 |
| 6.68 to 6.94 | 0.0566 | 0.0313 | 0.0243 | 0.0006 | 0.0004 | 0.0002 |
| 6.94 to 7.19 | 0.0434 | 0.0252 | 0.0174 | 0.0004 | 0.0002 | 0.0002 |
| 7.19 to 7.45 | 0.0167 | 0.0104 | 0.0061 | 0.0001 | 0.0000 | 0.0001 |
| 7.45 to 7.71 | 0.0167 | 0.0105 | 0.0059 | 0.0001 | 0.0000 | 0.0001 |

#### Heat capacity and entropy

With x = hν/kT, a mode adds k·x²eˣ/(eˣ − 1)² to the heat capacity, k[x/(eˣ − 1) − ln(1 − e⁻ˣ)] to the entropy, and hν/2 + kT ln(1 − e⁻ˣ) to the free energy. These are averaged over the mesh, and given per atom. The mean square frequency is 12.69 THz², which corresponds to a Debye temperature of (h/k)·√(5⟨ν²⟩/3) = 221 K.

| T (K) | Free energy (meV) | Energy (meV) | Entropy (k) | Cv (k) | Cv (J/(g K)) |
| --- | --- | --- | --- | --- | --- |
| 0 | 19.70 | 19.70 | 0.0000 | 0.0000 | 0.0000 |
| 30 | 19.30 | 20.52 | 0.4719 | 0.8739 | 0.0748 |
| 40 | 18.77 | 21.45 | 0.7771 | 1.2568 | 0.1076 |
| 50 | 17.96 | 22.67 | 1.0932 | 1.5774 | 0.1350 |
| 75 | 14.78 | 26.72 | 1.8468 | 2.1233 | 0.1818 |
| 100 | 10.08 | 31.65 | 2.5033 | 2.4268 | 0.2078 |
| 125 | 4.06 | 37.08 | 3.0654 | 2.6027 | 0.2228 |
| 150 | −3.08 | 42.81 | 3.5502 | 2.7109 | 0.2321 |
| 200 | −20.16 | 54.78 | 4.3485 | 2.8292 | 0.2422 |
| 250 | −40.32 | 67.11 | 4.9868 | 2.8881 | 0.2472 |
| 300 | −62.98 | 79.63 | 5.5166 | 2.9212 | 0.2501 |
| 350 | −87.75 | 92.27 | 5.9685 | 2.9417 | 0.2518 |
| 400 | −114.33 | 104.97 | 6.3623 | 2.9551 | 0.2530 |
| 450 | −142.51 | 117.73 | 6.7109 | 2.9644 | 0.2538 |
| 500 | −172.11 | 130.51 | 7.0236 | 2.9711 | 0.2544 |
| 600 | −235.04 | 156.16 | 7.5661 | 2.9799 | 0.2551 |
| 700 | −302.27 | 181.86 | 8.0259 | 2.9852 | 0.2556 |
| 800 | −373.19 | 207.60 | 8.4248 | 2.9886 | 0.2559 |
| 900 | −447.34 | 233.37 | 8.7769 | 2.9910 | 0.2561 |
| 1000 | −524.35 | 259.15 | 9.0921 | 2.9927 | 0.2562 |

#### Stiffness

The cell was strained by ±0.6% in each of the six Voigt directions, with shears as engineering strains, and its atoms were relaxed each time. x, y and z are the Cartesian axes in which the conventional cell's unit vectors are a = (1.000, 0.000, 0.003), b = (−0.348, 0.937, 0.000), c = (−0.344, −0.132, 0.930). Stresses are in GPa, and positive in tension.

| Strain | xx | yy | zz | yz | xz | xy | Energy (meV/atom) | Largest shift (Å) |
| --- | --- | --- | --- | --- | --- | --- | --- | --- |
| +xx | 0.275 | 0.080 | 0.061 | 0.001 | 0.047 | 0.003 | 0.156 | 0.024 |
| −xx | −0.293 | −0.086 | −0.065 | −0.002 | −0.047 | −0.001 | 0.162 | 0.024 |
| +yy | 0.081 | 0.266 | 0.087 | 0.030 | 0.015 | 0.014 | 0.150 | 0.018 |
| −yy | −0.084 | −0.276 | −0.092 | −0.029 | −0.014 | −0.016 | 0.154 | 0.018 |
| +zz | 0.063 | 0.087 | 0.177 | 0.014 | 0.023 | −0.008 | 0.101 | 0.020 |
| −zz | −0.065 | −0.094 | −0.189 | −0.014 | −0.023 | 0.011 | 0.105 | 0.019 |
| +yz | 0.000 | 0.028 | 0.012 | 0.085 | −0.009 | 0.021 | 0.050 | 0.010 |
| −yz | −0.002 | −0.031 | −0.016 | −0.085 | 0.009 | −0.022 | 0.050 | 0.010 |
| +xz | 0.047 | 0.014 | 0.024 | −0.009 | 0.053 | −0.001 | 0.032 | 0.011 |
| −xz | −0.047 | −0.015 | −0.024 | 0.009 | −0.052 | 0.002 | 0.031 | 0.011 |
| +xy | 0.001 | 0.014 | −0.011 | 0.022 | −0.001 | 0.093 | 0.054 | 0.008 |
| −xy | −0.003 | −0.016 | 0.010 | −0.021 | 0.001 | −0.093 | 0.051 | 0.008 |

Each column of the stiffness is the difference between two such stresses over 0.012. So C₁₁ = (0.275 − (−0.293))/0.012 = 47.3 GPa. Making the matrix symmetric and giving it the relaxed structure's symmetry changes no entry by more than 0.1 GPa.

| C (GPa) | xx | yy | zz | yz | xz | xy |
| --- | --- | --- | --- | --- | --- | --- |
| xx | 47.3 | 13.8 | 10.6 | 0.2 | 7.9 | 0.3 |
| yy | 13.8 | 45.1 | 15.0 | 4.9 | 2.4 | 2.5 |
| zz | 10.6 | 15.0 | 30.5 | 2.3 | 3.9 | −1.6 |
| yz | 0.2 | 4.9 | 2.3 | 14.2 | −1.5 | 3.6 |
| xz | 7.9 | 2.4 | 3.9 | −1.5 | 8.7 | −0.2 |
| xy | 0.3 | 2.5 | −1.6 | 3.6 | −0.2 | 15.5 |

Its least eigenvalue is 6.5 GPa, so it resists every strain. Its inverse is the compliance S, and one over the sum of S's upper left nine entries is the static bulk modulus under even pressure, 18.2 GPa.

#### Grüneisen parameters

The force constants were calculated again in each of the twelve strained cells. A mode with eigenvector e and angular frequency ω then has γᵢ = −⟨e|∂D/∂εᵢ|e⟩/(2ω²) = −∂ln ω/∂εᵢ, where D is the dynamical matrix, and its volume parameter is the mean of γ along x, y and z. The optical modes at Γ are these. Modes within 0.005 THz share their mean. No separate long-range electric term is added to the phonons, so the splitting of longitudinal from transverse optical modes is missing at Γ and rough near it.

| Mode | THz | Mostly | γ xx | γ yy | γ zz | γ volume |
| --- | --- | --- | --- | --- | --- | --- |
| 4 | 0.67 | Br 47% | 4.56 | 0.01 | 0.22 | 1.60 |
| 5 | 0.77 | Br 47% | −0.79 | 0.19 | −1.10 | −0.57 |
| 6 | 0.81 | Pb 57% | 1.99 | 2.47 | 1.46 | 1.97 |
| 7 | 0.82 | Pb 48% | 1.40 | 1.59 | 1.39 | 1.46 |
| 8 | 0.86 | Pb 59% | 2.19 | −0.14 | 0.50 | 0.85 |
| 9 | 0.92 | Pb 59% | 2.01 | 0.45 | 0.06 | 0.84 |
| 10 | 0.94 | Pb 57% | 1.57 | 1.33 | 0.04 | 0.98 |
| 11 | 1.00 | Pb 50% | 1.19 | 1.54 | 1.19 | 1.31 |
| 12 | 1.01 | Br 54% | 0.62 | 0.19 | 0.85 | 0.55 |
| 13 | 1.04 | Pb 65% | 2.73 | 0.35 | 0.81 | 1.30 |
| 14 | 1.08 | Pb 54% | 1.57 | 2.10 | 1.82 | 1.83 |
| 15 | 1.11 | Br 42% | 1.10 | 1.10 | 1.21 | 1.14 |
| 16 | 1.11 | Pb 43% | 1.44 | 1.03 | 1.16 | 1.21 |
| 17 | 1.15 | Br 43% | 1.22 | 0.79 | 1.83 | 1.28 |
| 18 | 1.18 | Br 49% | 2.03 | 0.26 | 1.17 | 1.15 |
| 19 | 1.19 | Br 46% | 1.14 | 1.06 | 1.17 | 1.12 |
| 20 | 1.23 | Br 45% | 0.66 | 0.46 | −0.22 | 0.30 |
| 21 | 1.26 | Br 42% | 1.51 | 1.14 | 0.99 | 1.21 |
| 22 | 1.30 | Br 45% | 1.41 | 1.01 | 0.79 | 1.07 |
| 23 | 1.31 | Br 53% | 0.82 | 0.79 | 0.69 | 0.77 |
| 24 | 1.34 | Br 51% | 1.33 | 0.84 | 0.59 | 0.92 |
| 25 | 1.37 | Br 43% | 0.71 | 0.69 | 0.14 | 0.52 |
| 26 | 1.39 | Pb 37% | 1.25 | 1.04 | 0.09 | 0.79 |
| 27 | 1.41 | Br 51% | 1.67 | 1.17 | 0.62 | 1.15 |
| 28 | 1.44 | Br 61% | 1.56 | 1.07 | 1.26 | 1.30 |
| 29 | 1.45 | Br 47% | 1.87 | 0.67 | 0.79 | 1.11 |
| 30 | 1.49 | Br 44% | 2.15 | 0.84 | 0.40 | 1.13 |
| 31 | 1.54 | Br 62% | 1.78 | 1.04 | 1.10 | 1.30 |
| 32 | 1.56 | Br 59% | 1.52 | 1.42 | 1.46 | 1.47 |
| 33 | 1.59 | Br 64% | 1.28 | 1.15 | 0.86 | 1.10 |
| 34 | 1.61 | Br 60% | 1.74 | 1.42 | 1.21 | 1.46 |
| 35 | 1.64 | Br 65% | 2.25 | 1.48 | 1.34 | 1.69 |
| 36 | 1.69 | Br 56% | 1.26 | 1.00 | 0.65 | 0.97 |
| 37 | 1.70 | Br 57% | 1.73 | 1.66 | 1.03 | 1.47 |
| 38 | 1.77 | Br 75% | 1.55 | 1.60 | 1.08 | 1.41 |
| 39 | 1.78 | Br 64% | 1.44 | 1.56 | 0.99 | 1.33 |
| 40 | 1.82 | Br 62% | 1.57 | 1.21 | 0.97 | 1.25 |
| 41 | 1.83 | Br 70% | 1.50 | 2.14 | 1.51 | 1.72 |
| 42 | 1.87 | Br 64% | 1.16 | 1.73 | 0.95 | 1.28 |
| 43 | 1.90 | Br 71% | 1.47 | 1.41 | 1.24 | 1.38 |
| 44 | 1.91 | Br 62% | 1.64 | 1.73 | 1.34 | 1.57 |
| 45 | 1.94 | Br 65% | 1.22 | 1.33 | 1.23 | 1.26 |
| 46 | 1.96 | Br 70% | 1.35 | 1.58 | 1.08 | 1.33 |
| 47 | 1.98 | Br 82% | 1.78 | 1.45 | 1.05 | 1.43 |
| 48 | 1.99 | Br 72% | 1.10 | 1.43 | 0.92 | 1.15 |
| 49 | 2.02 | Br 76% | 1.45 | 1.55 | 1.21 | 1.41 |
| 50 | 2.06 | Br 75% | 1.01 | 1.53 | 0.97 | 1.17 |
| 51 | 2.07 | Br 72% | 1.88 | 1.95 | 1.46 | 1.76 |
| 52 | 2.09 | Br 75% | 1.51 | 1.68 | 1.34 | 1.51 |
| 53 | 2.10 | Br 76% | 1.58 | 1.53 | 1.29 | 1.47 |
| 54 | 2.12 | Br 81% | 0.92 | 1.53 | 1.02 | 1.15 |
| 55 | 2.13 | Br 76% | 1.27 | 1.39 | 0.93 | 1.20 |
| 56 | 2.17 | Br 76% | 1.39 | 1.69 | 1.20 | 1.43 |
| 57 | 2.18 | Br 77% | 1.03 | 1.86 | 1.10 | 1.33 |
| 58 | 2.21 | Br 80% | 1.21 | 1.38 | 1.08 | 1.22 |
| 59 | 2.21 | Br 81% | 1.38 | 1.22 | 1.17 | 1.26 |
| 60 | 2.24 | Br 75% | 1.25 | 1.45 | 0.91 | 1.20 |
| 61 | 2.26 | Br 75% | 1.27 | 1.48 | 1.44 | 1.40 |
| 62 | 2.29 | Br 79% | 1.09 | 1.30 | 1.30 | 1.23 |
| 63 | 2.31 | Br 78% | 1.43 | 1.92 | 1.34 | 1.57 |
| 64 | 2.32 | Br 84% | 1.11 | 1.18 | 1.08 | 1.12 |
| 65 | 2.35 | Br 80% | 1.07 | 2.38 | 1.31 | 1.59 |
| 66 | 2.37 | Br 79% | 1.32 | 1.32 | 0.96 | 1.20 |
| 67 | 2.39 | Br 79% | 1.95 | 1.23 | 1.35 | 1.51 |
| 68 | 2.41 | Br 84% | 1.14 | 1.34 | 1.11 | 1.19 |
| 69 | 2.43 | Br 77% | 1.41 | 1.31 | 1.01 | 1.24 |
| 70 | 2.45 | Br 73% | 0.82 | 1.21 | 1.01 | 1.01 |
| 71 | 2.48 | Br 83% | 1.40 | 0.94 | 1.05 | 1.13 |
| 72 | 2.50 | Br 79% | 0.96 | 1.27 | 1.04 | 1.09 |
| 73 | 2.56 | Br 85% | 0.97 | 1.32 | 1.08 | 1.12 |
| 74 | 2.57 | Br 78% | 1.01 | 1.29 | 1.01 | 1.10 |
| 75 | 2.58 | Br 79% | 1.01 | 1.29 | 1.01 | 1.10 |
| 76 | 2.62 | Br 76% | 1.50 | 0.92 | 1.06 | 1.16 |
| 77 | 2.64 | Br 75% | 1.10 | 1.10 | 0.99 | 1.06 |
| 78 | 2.67 | Br 78% | 1.06 | 0.87 | 0.82 | 0.92 |
| 79 | 2.71 | Br 87% | 0.84 | 1.38 | 1.07 | 1.10 |
| 80 | 2.72 | Br 80% | 1.14 | 1.20 | 0.81 | 1.05 |
| 81 | 2.77 | Br 81% | 1.23 | 1.09 | 0.89 | 1.07 |
| 82 | 2.78 | Br 72% | 1.38 | 1.03 | 1.10 | 1.17 |
| 83 | 2.82 | Br 83% | 0.78 | 1.12 | 0.68 | 0.86 |
| 84 | 2.82 | Br 83% | 0.99 | 1.36 | 0.86 | 1.07 |
| 85 | 2.85 | Br 84% | 1.37 | 1.33 | 0.88 | 1.20 |
| 86 | 2.88 | Br 82% | 1.51 | 0.81 | 0.49 | 0.94 |
| 87 | 2.91 | Br 87% | 1.00 | 1.25 | 1.00 | 1.08 |
| 88 | 2.93 | Br 86% | 0.99 | 0.92 | 0.90 | 0.94 |
| 89 | 2.94 | Br 85% | 0.83 | 0.66 | 0.86 | 0.78 |
| 90 | 2.97 | Br 86% | 1.20 | 1.02 | 0.68 | 0.97 |
| 91 | 2.99 | Br 80% | 0.98 | 1.33 | 0.82 | 1.04 |
| 92 | 3.01 | Br 83% | 0.95 | 1.34 | 0.70 | 1.00 |
| 93 | 3.06 | Br 91% | 0.83 | 1.12 | 0.87 | 0.94 |
| 94 | 3.08 | Br 90% | 0.53 | 1.12 | 0.95 | 0.87 |
| 95 | 3.09 | Br 86% | 0.83 | 1.12 | 0.69 | 0.88 |
| 96 | 3.13 | Br 89% | 0.97 | 1.22 | 0.87 | 1.02 |
| 97 | 3.13 | Br 89% | 0.68 | 0.79 | 1.18 | 0.88 |
| 98 | 3.17 | Br 91% | 1.21 | 0.84 | 0.74 | 0.93 |
| 99 | 3.17 | Br 88% | 1.21 | 0.84 | 0.74 | 0.93 |
| 100 | 3.22 | Br 92% | 1.38 | 1.04 | 0.56 | 0.99 |
| 101 | 3.27 | Br 93% | 0.81 | 0.88 | 0.92 | 0.87 |
| 102 | 3.28 | Br 93% | 0.70 | 1.27 | 0.88 | 0.95 |
| 103 | 3.30 | Br 89% | 1.07 | 0.88 | 0.76 | 0.90 |
| 104 | 3.32 | Br 90% | 0.90 | 1.05 | 0.72 | 0.89 |
| 105 | 3.33 | Br 88% | 0.90 | 1.05 | 0.72 | 0.89 |
| 106 | 3.36 | Br 89% | 1.07 | 0.86 | 0.54 | 0.82 |
| 107 | 3.38 | Br 89% | 0.85 | 1.15 | 0.77 | 0.92 |
| 108 | 3.39 | Br 90% | 0.73 | 0.79 | 0.52 | 0.68 |
| 109 | 3.41 | Br 92% | 0.83 | 0.94 | 0.59 | 0.78 |
| 110 | 3.43 | Br 89% | 0.76 | 1.41 | 0.80 | 0.99 |
| 111 | 3.45 | Br 91% | 0.97 | 0.75 | 0.77 | 0.83 |
| 112 | 3.46 | Br 92% | 1.09 | 1.16 | 0.90 | 1.05 |
| 113 | 3.48 | Br 87% | 0.86 | 1.14 | 0.73 | 0.91 |
| 114 | 3.50 | Br 92% | 0.73 | 1.02 | 0.78 | 0.84 |
| 115 | 3.54 | Br 91% | 0.93 | 0.88 | 0.68 | 0.83 |
| 116 | 3.56 | Br 92% | 0.97 | 0.80 | 0.56 | 0.77 |
| 117 | 3.62 | Br 91% | 1.00 | 0.91 | 0.67 | 0.86 |
| 118 | 3.63 | Br 86% | 1.03 | 0.67 | 0.39 | 0.70 |
| 119 | 3.66 | Br 92% | 1.02 | 1.16 | 0.69 | 0.95 |
| 120 | 3.68 | Br 91% | 1.06 | 0.91 | 0.62 | 0.86 |
| 121 | 3.72 | Br 90% | 0.99 | 0.79 | 0.66 | 0.81 |
| 122 | 3.75 | Br 88% | 0.78 | 1.37 | 0.74 | 0.96 |
| 123 | 3.76 | Br 91% | 1.17 | 1.12 | 0.80 | 1.03 |
| 124 | 3.80 | Br 87% | 0.88 | 1.19 | 0.66 | 0.91 |
| 125 | 3.82 | Br 87% | 1.08 | 0.68 | 0.43 | 0.73 |
| 126 | 3.84 | Br 86% | 0.99 | 0.85 | 0.72 | 0.85 |
| 127 | 3.87 | Br 85% | 1.17 | 1.09 | 0.54 | 0.93 |
| 128 | 3.89 | Br 89% | 0.95 | 0.73 | 0.77 | 0.82 |
| 129 | 3.94 | Br 86% | 1.07 | 0.94 | 0.63 | 0.88 |
| 130 | 3.97 | Br 85% | 1.01 | 1.16 | 0.72 | 0.96 |
| 131 | 3.99 | Br 84% | 1.25 | 0.89 | 0.80 | 0.98 |
| 132 | 4.06 | Br 79% | 0.90 | 1.14 | 0.61 | 0.88 |
| 133 | 4.09 | Br 76% | 0.96 | 1.09 | 0.66 | 0.90 |
| 134 | 4.11 | Br 85% | 1.26 | 0.71 | 0.62 | 0.86 |
| 135 | 4.14 | Br 71% | 1.40 | 0.63 | 0.70 | 0.91 |
| 136 | 4.17 | Br 77% | 1.31 | 0.69 | 0.68 | 0.89 |
| 137 | 4.22 | Br 85% | 0.95 | 0.85 | 0.55 | 0.78 |
| 138 | 4.27 | Br 73% | 0.96 | 0.97 | 0.72 | 0.89 |
| 139 | 4.30 | Br 88% | 1.20 | 0.34 | 0.34 | 0.62 |
| 140 | 4.34 | Br 69% | 1.11 | 0.71 | 0.85 | 0.89 |
| 141 | 4.37 | Br 73% | 1.38 | 0.64 | 0.61 | 0.88 |
| 142 | 4.39 | Br 69% | 0.85 | 0.63 | 0.30 | 0.59 |
| 143 | 4.44 | Br 68% | 0.85 | 1.17 | 0.72 | 0.91 |
| 144 | 4.45 | Br 69% | 0.80 | 0.87 | 0.46 | 0.71 |
| 145 | 4.60 | Br 61% | 0.57 | 1.15 | 0.32 | 0.68 |
| 146 | 4.63 | Br 68% | 0.77 | 0.88 | 0.33 | 0.66 |
| 147 | 4.65 | Br 69% | 0.67 | 0.95 | 0.28 | 0.63 |
| 148 | 4.72 | Br 67% | 1.10 | 0.90 | 0.69 | 0.90 |
| 149 | 4.74 | Br 67% | 0.53 | 1.10 | 0.40 | 0.67 |
| 150 | 4.79 | Br 63% | 0.71 | 0.98 | 0.43 | 0.71 |
| 151 | 4.84 | Br 74% | 1.22 | 0.70 | 0.58 | 0.83 |
| 152 | 4.86 | Br 65% | 0.79 | 1.01 | 0.31 | 0.71 |
| 153 | 4.91 | Br 69% | 0.73 | 0.75 | 0.47 | 0.65 |
| 154 | 4.92 | Br 74% | 0.55 | 0.77 | 0.29 | 0.54 |
| 155 | 5.00 | Br 79% | 1.00 | 0.70 | 0.55 | 0.75 |
| 156 | 5.02 | Br 62% | 0.45 | −0.01 | 0.25 | 0.23 |
| 157 | 5.10 | Br 76% | 0.84 | 0.77 | 0.46 | 0.69 |
| 158 | 5.11 | Br 75% | 0.94 | 0.60 | 0.54 | 0.69 |
| 159 | 5.17 | Br 68% | 0.64 | 0.85 | 0.17 | 0.55 |
| 160 | 5.20 | Br 51% | 0.41 | 0.89 | 0.29 | 0.53 |
| 161 | 5.25 | Br 67% | 0.51 | 0.56 | 0.33 | 0.47 |
| 162 | 5.32 | Br 69% | 0.80 | 0.67 | 0.29 | 0.59 |
| 163 | 5.39 | Br 77% | 0.53 | 0.37 | 0.38 | 0.43 |
| 164 | 5.45 | Br 76% | 0.49 | 0.53 | 0.34 | 0.46 |
| 165 | 5.53 | Br 55% | 0.39 | 0.80 | 0.41 | 0.53 |
| 166 | 5.68 | Br 73% | 0.36 | 0.13 | 0.46 | 0.32 |
| 167 | 5.73 | Br 62% | 0.26 | −0.21 | 0.21 | 0.09 |
| 168 | 5.76 | Br 63% | 0.13 | 0.20 | 0.24 | 0.19 |
| 169 | 5.91 | Br 54% | 0.14 | 0.29 | 0.34 | 0.26 |
| 170 | 6.23 | Zn 54% | 0.24 | 0.31 | 0.37 | 0.31 |
| 171 | 6.49 | Zn 53% | 1.11 | 0.38 | 0.94 | 0.81 |
| 172 | 6.54 | Zn 53% | 1.24 | 0.42 | 0.84 | 0.83 |
| 173 | 6.71 | Zn 54% | −0.31 | −0.39 | −0.02 | −0.24 |
| 174 | 6.75 | Zn 55% | 0.05 | 0.19 | 0.17 | 0.13 |
| 175 | 6.86 | Zn 56% | 1.38 | 0.34 | 0.75 | 0.82 |
| 176 | 6.92 | Zn 56% | 0.63 | 0.23 | 0.64 | 0.50 |
| 177 | 7.02 | Zn 58% | 0.50 | 0.09 | 0.11 | 0.24 |
| 178 | 7.11 | Zn 60% | 0.94 | 0.45 | 0.23 | 0.54 |
| 179 | 7.31 | Zn 63% | 1.40 | 0.86 | 0.66 | 0.97 |
| 180 | 7.56 | Zn 63% | 1.20 | 0.29 | 0.61 | 0.70 |

Over the whole mesh, with the branches numbered by frequency at each wave vector:

| Branch | Range (THz) | Mean γ | Its standard deviation | Heat capacity at 300 K (k) | Mostly |
| --- | --- | --- | --- | --- | --- |
| 1 | 0.10 to 0.62 | 1.60 | 0.63 | 1.000 | Br 55% |
| 2 | 0.16 to 0.72 | 1.56 | 0.86 | 0.999 | Br 51% |
| 3 | 0.22 to 0.76 | 1.61 | 0.80 | 0.999 | Br 49% |
| 4 | 0.60 to 0.81 | 1.45 | 0.74 | 0.999 | Br 46% |
| 5 | 0.70 to 0.84 | 1.40 | 0.70 | 0.999 | Br 44% |
| 6 | 0.75 to 0.87 | 1.24 | 0.61 | 0.999 | Br 43% |
| 7 | 0.81 to 0.90 | 1.17 | 0.67 | 0.998 | Pb 46% |
| 8 | 0.84 to 0.92 | 1.20 | 0.38 | 0.998 | Pb 50% |
| 9 | 0.87 to 0.95 | 1.22 | 0.48 | 0.998 | Pb 49% |
| 10 | 0.90 to 0.97 | 1.14 | 0.42 | 0.998 | Pb 50% |
| 11 | 0.92 to 1.00 | 1.15 | 0.38 | 0.998 | Pb 44% |
| 12 | 0.96 to 1.03 | 1.06 | 0.44 | 0.998 | Br 42% |
| 13 | 0.99 to 1.06 | 1.29 | 0.37 | 0.998 | Br 41% |
| 14 | 1.02 to 1.10 | 1.38 | 0.32 | 0.998 | Br 41% |
| 15 | 1.04 to 1.13 | 1.26 | 0.29 | 0.997 | Br 44% |
| 16 | 1.07 to 1.16 | 1.15 | 0.30 | 0.997 | Br 44% |
| 17 | 1.09 to 1.18 | 1.14 | 0.30 | 0.997 | Br 45% |
| 18 | 1.13 to 1.21 | 1.03 | 0.23 | 0.997 | Br 46% |
| 19 | 1.18 to 1.23 | 0.98 | 0.26 | 0.997 | Br 42% |
| 20 | 1.20 to 1.26 | 1.03 | 0.26 | 0.997 | Br 42% |
| 21 | 1.23 to 1.28 | 1.07 | 0.26 | 0.997 | Br 43% |
| 22 | 1.25 to 1.30 | 1.07 | 0.26 | 0.997 | Br 44% |
| 23 | 1.29 to 1.34 | 0.87 | 0.26 | 0.996 | Br 47% |
| 24 | 1.30 to 1.37 | 0.96 | 0.26 | 0.996 | Br 47% |
| 25 | 1.33 to 1.39 | 0.99 | 0.37 | 0.996 | Br 47% |
| 26 | 1.37 to 1.42 | 0.90 | 0.25 | 0.996 | Br 46% |
| 27 | 1.39 to 1.44 | 0.98 | 0.30 | 0.996 | Br 47% |
| 28 | 1.43 to 1.47 | 0.96 | 0.23 | 0.996 | Br 47% |
| 29 | 1.46 to 1.51 | 1.01 | 0.18 | 0.995 | Br 47% |
| 30 | 1.49 to 1.54 | 1.12 | 0.22 | 0.995 | Br 48% |
| 31 | 1.51 to 1.57 | 1.21 | 0.23 | 0.995 | Br 53% |
| 32 | 1.54 to 1.60 | 1.19 | 0.20 | 0.995 | Br 55% |
| 33 | 1.57 to 1.63 | 1.17 | 0.21 | 0.995 | Br 56% |
| 34 | 1.59 to 1.66 | 1.16 | 0.23 | 0.994 | Br 56% |
| 35 | 1.64 to 1.69 | 1.27 | 0.20 | 0.994 | Br 58% |
| 36 | 1.67 to 1.72 | 1.34 | 0.17 | 0.994 | Br 60% |
| 37 | 1.69 to 1.75 | 1.33 | 0.17 | 0.994 | Br 61% |
| 38 | 1.72 to 1.77 | 1.31 | 0.17 | 0.994 | Br 63% |
| 39 | 1.75 to 1.80 | 1.30 | 0.17 | 0.993 | Br 64% |
| 40 | 1.77 to 1.83 | 1.28 | 0.18 | 0.993 | Br 64% |
| 41 | 1.80 to 1.85 | 1.33 | 0.16 | 0.993 | Br 65% |
| 42 | 1.82 to 1.87 | 1.36 | 0.12 | 0.993 | Br 67% |
| 43 | 1.85 to 1.90 | 1.39 | 0.12 | 0.993 | Br 69% |
| 44 | 1.87 to 1.92 | 1.41 | 0.10 | 0.992 | Br 71% |
| 45 | 1.90 to 1.94 | 1.37 | 0.12 | 0.992 | Br 72% |
| 46 | 1.92 to 1.96 | 1.38 | 0.10 | 0.992 | Br 73% |
| 47 | 1.94 to 1.98 | 1.41 | 0.10 | 0.992 | Br 75% |
| 48 | 1.97 to 2.01 | 1.39 | 0.12 | 0.992 | Br 75% |
| 49 | 1.98 to 2.04 | 1.39 | 0.16 | 0.991 | Br 76% |
| 50 | 2.01 to 2.06 | 1.34 | 0.12 | 0.991 | Br 76% |
| 51 | 2.03 to 2.08 | 1.36 | 0.13 | 0.991 | Br 77% |
| 52 | 2.05 to 2.10 | 1.32 | 0.11 | 0.991 | Br 75% |
| 53 | 2.08 to 2.11 | 1.30 | 0.11 | 0.991 | Br 76% |
| 54 | 2.10 to 2.14 | 1.29 | 0.10 | 0.990 | Br 75% |
| 55 | 2.12 to 2.16 | 1.25 | 0.10 | 0.990 | Br 77% |
| 56 | 2.14 to 2.18 | 1.26 | 0.11 | 0.990 | Br 77% |
| 57 | 2.15 to 2.20 | 1.33 | 0.13 | 0.990 | Br 78% |
| 58 | 2.18 to 2.22 | 1.27 | 0.10 | 0.990 | Br 79% |
| 59 | 2.20 to 2.24 | 1.31 | 0.10 | 0.990 | Br 79% |
| 60 | 2.23 to 2.26 | 1.33 | 0.09 | 0.989 | Br 80% |
| 61 | 2.24 to 2.28 | 1.32 | 0.11 | 0.989 | Br 80% |
| 62 | 2.27 to 2.30 | 1.31 | 0.12 | 0.989 | Br 80% |
| 63 | 2.29 to 2.33 | 1.30 | 0.09 | 0.989 | Br 80% |
| 64 | 2.29 to 2.35 | 1.30 | 0.09 | 0.989 | Br 81% |
| 65 | 2.32 to 2.38 | 1.33 | 0.09 | 0.988 | Br 81% |
| 66 | 2.36 to 2.40 | 1.28 | 0.07 | 0.988 | Br 79% |
| 67 | 2.38 to 2.42 | 1.28 | 0.10 | 0.988 | Br 80% |
| 68 | 2.40 to 2.44 | 1.27 | 0.09 | 0.988 | Br 79% |
| 69 | 2.42 to 2.47 | 1.23 | 0.12 | 0.987 | Br 79% |
| 70 | 2.44 to 2.49 | 1.19 | 0.09 | 0.987 | Br 79% |
| 71 | 2.46 to 2.51 | 1.19 | 0.09 | 0.987 | Br 79% |
| 72 | 2.48 to 2.54 | 1.15 | 0.08 | 0.987 | Br 79% |
| 73 | 2.51 to 2.57 | 1.10 | 0.07 | 0.986 | Br 80% |
| 74 | 2.54 to 2.60 | 1.13 | 0.10 | 0.986 | Br 80% |
| 75 | 2.57 to 2.62 | 1.09 | 0.10 | 0.986 | Br 81% |
| 76 | 2.59 to 2.64 | 1.11 | 0.08 | 0.986 | Br 81% |
| 77 | 2.62 to 2.68 | 1.02 | 0.09 | 0.985 | Br 79% |
| 78 | 2.65 to 2.69 | 1.05 | 0.10 | 0.985 | Br 79% |
| 79 | 2.67 to 2.72 | 1.05 | 0.08 | 0.985 | Br 81% |
| 80 | 2.70 to 2.74 | 1.05 | 0.07 | 0.984 | Br 81% |
| 81 | 2.72 to 2.78 | 1.06 | 0.08 | 0.984 | Br 81% |
| 82 | 2.74 to 2.80 | 1.06 | 0.09 | 0.984 | Br 81% |
| 83 | 2.77 to 2.82 | 1.09 | 0.06 | 0.983 | Br 82% |
| 84 | 2.81 to 2.85 | 1.05 | 0.06 | 0.983 | Br 83% |
| 85 | 2.84 to 2.89 | 1.00 | 0.08 | 0.983 | Br 83% |
| 86 | 2.87 to 2.91 | 0.99 | 0.06 | 0.982 | Br 84% |
| 87 | 2.90 to 2.93 | 0.98 | 0.06 | 0.982 | Br 84% |
| 88 | 2.92 to 2.96 | 0.98 | 0.06 | 0.982 | Br 84% |
| 89 | 2.94 to 2.99 | 0.93 | 0.07 | 0.981 | Br 84% |
| 90 | 2.97 to 3.01 | 0.97 | 0.06 | 0.981 | Br 85% |
| 91 | 3.00 to 3.03 | 1.01 | 0.06 | 0.981 | Br 85% |
| 92 | 3.01 to 3.05 | 1.00 | 0.06 | 0.981 | Br 86% |
| 93 | 3.04 to 3.08 | 0.93 | 0.09 | 0.980 | Br 88% |
| 94 | 3.06 to 3.10 | 0.90 | 0.06 | 0.980 | Br 87% |
| 95 | 3.09 to 3.12 | 0.90 | 0.07 | 0.980 | Br 87% |
| 96 | 3.11 to 3.14 | 0.94 | 0.08 | 0.979 | Br 88% |
| 97 | 3.13 to 3.17 | 0.93 | 0.05 | 0.979 | Br 89% |
| 98 | 3.16 to 3.19 | 0.92 | 0.06 | 0.979 | Br 90% |
| 99 | 3.18 to 3.23 | 0.91 | 0.05 | 0.978 | Br 90% |
| 100 | 3.22 to 3.25 | 0.93 | 0.05 | 0.978 | Br 90% |
| 101 | 3.24 to 3.27 | 0.90 | 0.05 | 0.978 | Br 91% |
| 102 | 3.26 to 3.30 | 0.89 | 0.06 | 0.977 | Br 91% |
| 103 | 3.29 to 3.32 | 0.87 | 0.06 | 0.977 | Br 91% |
| 104 | 3.30 to 3.34 | 0.87 | 0.05 | 0.977 | Br 91% |
| 105 | 3.33 to 3.36 | 0.87 | 0.05 | 0.976 | Br 91% |
| 106 | 3.35 to 3.38 | 0.86 | 0.06 | 0.976 | Br 91% |
| 107 | 3.37 to 3.40 | 0.88 | 0.05 | 0.976 | Br 91% |
| 108 | 3.39 to 3.43 | 0.91 | 0.06 | 0.976 | Br 91% |
| 109 | 3.41 to 3.45 | 0.92 | 0.05 | 0.975 | Br 91% |
| 110 | 3.42 to 3.47 | 0.88 | 0.06 | 0.975 | Br 90% |
| 111 | 3.45 to 3.49 | 0.91 | 0.07 | 0.975 | Br 90% |
| 112 | 3.46 to 3.51 | 0.88 | 0.06 | 0.974 | Br 90% |
| 113 | 3.48 to 3.54 | 0.89 | 0.06 | 0.974 | Br 90% |
| 114 | 3.50 to 3.55 | 0.90 | 0.05 | 0.974 | Br 91% |
| 115 | 3.53 to 3.57 | 0.90 | 0.06 | 0.974 | Br 90% |
| 116 | 3.55 to 3.60 | 0.88 | 0.06 | 0.973 | Br 90% |
| 117 | 3.59 to 3.63 | 0.89 | 0.05 | 0.973 | Br 90% |
| 118 | 3.62 to 3.66 | 0.87 | 0.07 | 0.972 | Br 90% |
| 119 | 3.65 to 3.68 | 0.91 | 0.07 | 0.972 | Br 90% |
| 120 | 3.67 to 3.71 | 0.85 | 0.06 | 0.971 | Br 89% |
| 121 | 3.70 to 3.73 | 0.86 | 0.04 | 0.971 | Br 89% |
| 122 | 3.73 to 3.76 | 0.90 | 0.06 | 0.971 | Br 88% |
| 123 | 3.75 to 3.78 | 0.88 | 0.05 | 0.970 | Br 88% |
| 124 | 3.78 to 3.82 | 0.89 | 0.05 | 0.970 | Br 88% |
| 125 | 3.82 to 3.86 | 0.83 | 0.05 | 0.969 | Br 88% |
| 126 | 3.83 to 3.88 | 0.83 | 0.06 | 0.969 | Br 88% |
| 127 | 3.87 to 3.92 | 0.87 | 0.06 | 0.968 | Br 87% |
| 128 | 3.89 to 3.95 | 0.88 | 0.06 | 0.968 | Br 87% |
| 129 | 3.93 to 3.98 | 0.88 | 0.05 | 0.967 | Br 86% |
| 130 | 3.96 to 4.02 | 0.88 | 0.05 | 0.967 | Br 86% |
| 131 | 3.99 to 4.05 | 0.93 | 0.06 | 0.966 | Br 83% |
| 132 | 4.03 to 4.08 | 0.88 | 0.05 | 0.966 | Br 82% |
| 133 | 4.06 to 4.12 | 0.91 | 0.04 | 0.965 | Br 81% |
| 134 | 4.09 to 4.15 | 0.85 | 0.05 | 0.965 | Br 80% |
| 135 | 4.14 to 4.18 | 0.85 | 0.05 | 0.964 | Br 77% |
| 136 | 4.17 to 4.22 | 0.85 | 0.06 | 0.963 | Br 74% |
| 137 | 4.20 to 4.25 | 0.86 | 0.06 | 0.963 | Br 78% |
| 138 | 4.24 to 4.29 | 0.88 | 0.07 | 0.962 | Br 74% |
| 139 | 4.29 to 4.33 | 0.76 | 0.05 | 0.961 | Br 75% |
| 140 | 4.32 to 4.39 | 0.70 | 0.07 | 0.961 | Br 77% |
| 141 | 4.35 to 4.44 | 0.75 | 0.05 | 0.960 | Br 74% |
| 142 | 4.40 to 4.46 | 0.78 | 0.04 | 0.959 | Br 72% |
| 143 | 4.43 to 4.52 | 0.80 | 0.05 | 0.958 | Br 66% |
| 144 | 4.46 to 4.60 | 0.82 | 0.08 | 0.957 | Br 65% |
| 145 | 4.56 to 4.66 | 0.75 | 0.07 | 0.956 | Br 66% |
| 146 | 4.62 to 4.71 | 0.68 | 0.05 | 0.955 | Br 69% |
| 147 | 4.65 to 4.73 | 0.68 | 0.06 | 0.954 | Br 68% |
| 148 | 4.71 to 4.78 | 0.71 | 0.09 | 0.953 | Br 67% |
| 149 | 4.74 to 4.80 | 0.69 | 0.09 | 0.953 | Br 67% |
| 150 | 4.78 to 4.83 | 0.66 | 0.08 | 0.952 | Br 67% |
| 151 | 4.81 to 4.88 | 0.73 | 0.10 | 0.951 | Br 70% |
| 152 | 4.85 to 4.92 | 0.65 | 0.09 | 0.951 | Br 68% |
| 153 | 4.88 to 4.96 | 0.60 | 0.09 | 0.950 | Br 68% |
| 154 | 4.92 to 4.98 | 0.57 | 0.10 | 0.949 | Br 74% |
| 155 | 4.97 to 5.05 | 0.60 | 0.11 | 0.948 | Br 69% |
| 156 | 5.02 to 5.09 | 0.54 | 0.11 | 0.947 | Br 68% |
| 157 | 5.07 to 5.13 | 0.64 | 0.05 | 0.946 | Br 71% |
| 158 | 5.11 to 5.16 | 0.61 | 0.05 | 0.945 | Br 72% |
| 159 | 5.15 to 5.25 | 0.58 | 0.04 | 0.944 | Br 64% |
| 160 | 5.20 to 5.28 | 0.53 | 0.05 | 0.943 | Br 68% |
| 161 | 5.26 to 5.33 | 0.52 | 0.06 | 0.942 | Br 68% |
| 162 | 5.31 to 5.40 | 0.53 | 0.06 | 0.941 | Br 72% |
| 163 | 5.34 to 5.45 | 0.47 | 0.05 | 0.940 | Br 68% |
| 164 | 5.42 to 5.51 | 0.46 | 0.06 | 0.939 | Br 65% |
| 165 | 5.48 to 5.58 | 0.48 | 0.05 | 0.938 | Br 59% |
| 166 | 5.68 to 5.71 | 0.30 | 0.02 | 0.934 | Br 70% |
| 167 | 5.73 to 5.77 | 0.10 | 0.03 | 0.932 | Br 65% |
| 168 | 5.76 to 5.89 | 0.23 | 0.03 | 0.931 | Br 62% |
| 169 | 5.88 to 5.99 | 0.28 | 0.02 | 0.928 | Br 52% |
| 170 | 6.23 to 6.29 | 0.27 | 0.02 | 0.921 | Zn 54% |
| 171 | 6.48 to 6.50 | 0.90 | 0.04 | 0.915 | Zn 54% |
| 172 | 6.53 to 6.57 | 0.69 | 0.06 | 0.913 | Zn 53% |
| 173 | 6.70 to 6.73 | −0.06 | 0.08 | 0.909 | Zn 54% |
| 174 | 6.75 to 6.82 | 0.07 | 0.04 | 0.907 | Zn 55% |
| 175 | 6.86 to 6.90 | 0.82 | 0.08 | 0.905 | Zn 56% |
| 176 | 6.92 to 6.98 | 0.41 | 0.20 | 0.903 | Zn 57% |
| 177 | 6.97 to 7.11 | 0.29 | 0.15 | 0.901 | Zn 57% |
| 178 | 7.11 to 7.14 | 0.49 | 0.09 | 0.899 | Zn 60% |
| 179 | 7.31 to 7.36 | 0.95 | 0.03 | 0.893 | Zn 63% |
| 180 | 7.56 to 7.71 | 0.70 | 0.01 | 0.886 | Zn 63% |

#### Expansion to first order

Warming at a fixed cell builds up a thermal pressure, positive in compression, whose slope with temperature is Σ c·γᵢ/V over the modes, where c is a mode's heat capacity. Letting the cell yield turns that into α = S·Σ c·γ/V. At 300 K, Cv = 2.9212 k per atom and V = 29.326 Å³ per atom, so Cv/V = 1.3753 MPa/K.

| Direction | γ, weighted by heat capacity | Thermal pressure's slope (MPa/K) | α (10⁻⁶/K) |
| --- | --- | --- | --- |
| xx | 1.133 | 1.559 | 21.95 |
| yy | 1.011 | 1.391 | 18.20 |
| zz | 0.786 | 1.081 | 18.04 |
| yz | 0.029 | 0.040 | −5.85 |
| xz | 0.278 | 0.382 | 10.02 |
| xy | 0.006 | 0.008 | 0.50 |

The first three add up to a volume coefficient of 58.2×10⁻⁶/K, and the shears are engineering strains. The tensor's principal values are 13.3, 19.3, 25.7×10⁻⁶/K. Zero-point motion alone swells the static cell by 0.38% in volume. The heat capacity at constant pressure adds T·V·α·C·α, which is 0.0527 k per atom at 300 K.

| T (K) | γ = αBV/Cv | α along a (10⁻⁶/K) | along b | along c | α volume | Volume over the static one (%) | Cp (J/(K mol of atoms)) |
| --- | --- | --- | --- | --- | --- | --- | --- |
| 30 | 0.935 | 8.54 | 7.09 | 5.87 | 21.17 | 0.405 | 7.272 |
| 40 | 0.906 | 11.45 | 9.81 | 8.49 | 29.49 | 0.431 | 10.464 |
| 50 | 0.879 | 13.71 | 11.89 | 10.46 | 35.93 | 0.464 | 13.143 |
| 75 | 0.833 | 17.28 | 14.99 | 13.22 | 45.82 | 0.567 | 17.721 |
| 100 | 0.808 | 19.13 | 16.46 | 14.45 | 50.79 | 0.689 | 20.287 |
| 125 | 0.794 | 20.16 | 17.24 | 15.08 | 53.52 | 0.819 | 21.793 |
| 150 | 0.785 | 20.79 | 17.68 | 15.43 | 55.14 | 0.955 | 22.735 |
| 200 | 0.776 | 21.46 | 18.15 | 15.78 | 56.87 | 1.236 | 23.801 |
| 250 | 0.771 | 21.79 | 18.37 | 15.95 | 57.72 | 1.523 | 24.371 |
| 300 | 0.769 | 21.98 | 18.49 | 16.05 | 58.19 | 1.813 | 24.726 |
| 350 | 0.767 | 22.09 | 18.56 | 16.10 | 58.48 | 2.104 | 24.975 |
| 400 | 0.766 | 22.16 | 18.61 | 16.14 | 58.67 | 2.397 | 25.164 |
| 450 | 0.766 | 22.22 | 18.64 | 16.16 | 58.80 | 2.691 | 25.319 |
| 500 | 0.765 | 22.25 | 18.67 | 16.18 | 58.89 | 2.985 | 25.452 |
| 600 | 0.764 | 22.30 | 18.70 | 16.20 | 59.01 | 3.575 | 25.678 |
| 700 | 0.764 | 22.33 | 18.72 | 16.22 | 59.09 | 4.165 | 25.876 |
| 800 | 0.764 | 22.35 | 18.73 | 16.23 | 59.14 | 4.756 | 26.057 |
| 900 | 0.764 | 22.36 | 18.74 | 16.23 | 59.17 | 5.348 | 26.230 |

Under 30 K the mesh is too coarse for the few modes that count. By 1000 K the strain from warming has passed 1.7% in the mean or 3% in one direction, and a theory of first order gives no value.

#### The quasi-harmonic approximation over volume

At each of these volumes the cell's shape and the atoms were relaxed in the static potential, and the phonons were calculated again. Energies are in meV per atom, the static one being measured from the static minimum.

| Change (%) | Volume (Å³/atom) | Static energy | Static pressure (GPa) | Lowest mode (THz) | Mean (THz) | Phonons' free energy at 0 K | 300 K | 600 K | 900 K | In the fit |
| --- | --- | --- | --- | --- | --- | --- | --- | --- | --- | --- |
| −3.5 | 28.300 | 2.32 | 0.772 | 0.11 | 3.258 | 20.21 | −60.56 | −230.27 | −440.20 | yes |
| −2.0 | 28.740 | 0.72 | 0.407 | 0.11 | 3.222 | 19.99 | −61.52 | −232.16 | −443.02 | yes |
| −1.0 | 29.033 | 0.17 | 0.192 | 0.11 | 3.198 | 19.84 | −62.28 | −233.66 | −445.28 | yes |
| 0.0 | 29.326 | 0.00 | 0.000 | 0.10 | 3.175 | 19.70 | −62.98 | −235.04 | −447.34 | yes |
| 1.0 | 29.620 | 0.16 | −0.174 | 0.10 | 3.156 | 19.58 | −63.54 | −236.15 | −448.99 | yes |
| 2.0 | 29.913 | 0.63 | −0.331 | 0.10 | 3.136 | 19.46 | −64.17 | −237.38 | −450.83 | yes |
| 3.5 | 30.353 | 1.82 | −0.531 | 0.10 | 3.109 | 19.29 | −65.10 | −239.22 | −453.59 | yes |
| 5.0 | 30.793 | 3.51 | −0.695 | 0.09 | 3.084 | 19.13 | −65.96 | −240.93 | −456.14 | yes |
| 7.0 | 31.379 | 6.38 | −0.864 | 0.09 | 3.056 | 18.96 | −66.99 | −242.97 | −459.19 | yes |
| 9.5 | 32.112 | 10.68 | −1.005 | 0.08 | 3.030 | 18.80 | −68.06 | −245.07 | −462.35 | yes |

The static energy is fitted by a third-order Birch–Murnaghan curve, which gives the calculated pressures within 0.01 GPa, and the phonons' free energy by a parabola, which misses it at 300 K by at most 0.068 meV per atom. Their sum F is least at the equilibrium volume. There B = V·∂²F/∂V², α = (∂s/∂V)/B with s the entropy, and Cp = Cv + T·V·B·α².

| T (K) | Volume (Å³/atom) | B (GPa) | α volume (10⁻⁶/K) | The same to first order | Cp (J/(K mol of atoms)) |
| --- | --- | --- | --- | --- | --- |
| 0 | 29.4379 | 18.1 | 0.0 | 0.0 | 0.000 |
| 50 | 29.4665 | 17.9 | 40.6 | 35.9 | 13.182 |
| 75 | 29.5008 | 17.7 | 51.0 | 45.8 | 17.751 |
| 100 | 29.5399 | 17.6 | 56.4 | 50.8 | 20.307 |
| 125 | 29.5828 | 17.4 | 59.4 | 53.5 | 21.803 |
| 150 | 29.6276 | 17.2 | 61.4 | 55.1 | 22.737 |
| 200 | 29.7210 | 16.8 | 63.8 | 56.9 | 23.787 |
| 250 | 29.8173 | 16.5 | 65.2 | 57.7 | 24.342 |
| 300 | 29.9154 | 16.1 | 66.3 | 58.2 | 24.684 |
| 350 | 30.0146 | 15.8 | 67.1 | 58.5 | 24.919 |
| 400 | 30.1165 | 15.4 | 67.8 | 58.7 | 25.095 |
| 450 | 30.2195 | 15.1 | 68.5 | 58.8 | 25.236 |
| 500 | 30.3234 | 14.8 | 69.1 | 58.9 | 25.355 |
| 600 | 30.5349 | 14.2 | 70.1 | 59.0 | 25.550 |
| 700 | 30.7513 | 13.6 | 70.9 | 59.1 | 25.711 |
| 800 | 30.9715 | 13.0 | 71.5 | 59.1 | 25.848 |
| 900 | 31.1945 | 12.5 | 71.9 | 59.2 | 25.967 |
| 1000 | 31.4194 | 12.1 | 72.0 | none | 26.069 |

#### Error bars

The first-order calculation was repeated with a supercell of 600 atoms, a mesh of 6×4×4 and strains of ±1.0%. Its lowest mode is 0.09 THz. At 300 K the two runs give the following.

| Run | α along a (10⁻⁶/K) | along b | along c | α volume | γ = αBV/Cv | Static B (GPa) | Cp (J/(K mol of atoms)) | Entropy (J/(K mol of atoms)) |
| --- | --- | --- | --- | --- | --- | --- | --- | --- |
| Main | 21.98 | 18.49 | 16.05 | 58.19 | 0.77 | 18.17 | 24.73 | 45.87 |
| Repeated | 21.84 | 17.55 | 19.98 | 61.43 | 0.82 | 18.28 | 24.75 | 45.86 |

The fit over volume was repeated without an outer volume.

| Fit | B (GPa) | α volume (10⁻⁶/K) |
| --- | --- | --- |
| All volumes | 16.13 | 66.26 |
| Without the smallest | 16.31 | 66.34 |
| Without the largest | 15.89 | 67.72 |

| Value | Source | Arithmetic | Change |
| --- | --- | --- | --- |
| Volume expansion, first order (10⁻⁶/K) | supercell, mesh and strain | 61.43 − 58.19 | 3.24 |
| Volume expansion, first order (10⁻⁶/K) | the two theories | 66.26 − 58.19 | 8.07 |
| Volume expansion, quasi-harmonic over volume (10⁻⁶/K) | the two theories | 58.19 − 66.26 | −8.07 |
| Volume expansion, quasi-harmonic over volume (10⁻⁶/K) | the fit's range | 67.72 − 66.26 | 1.46 |
| Grüneisen parameter, αBV/Cv | supercell, mesh and strain | 0.82 − 0.77 | 0.05 |
| Grüneisen parameter, αBV/Cv | the two theories | 8.07 × 0.0132, which is BV/Cv in 10⁶ K | 0.11 |
| Cp (J/(K mol of atoms)) | supercell, mesh and strain | 24.75 − 24.73 | 0.02 |
| Cp (J/(K mol of atoms)) | the expansion's bar | 2 × 8.70/58.19 × 0.44, which is Cp − Cv | 0.13 |
| Vibrational entropy (J/(K mol of atoms)) | supercell, mesh and strain | 45.86 − 45.87 | −0.01 |
| Static bulk modulus (GPa) | supercell, mesh and strain | 18.28 − 18.17 | 0.11 |
| Bulk modulus, quasi-harmonic over volume (GPa) | the fit's range | 15.89 − 16.13 | −0.24 |

A value's bar is the root of the sum of the squares of its changes, and at least one in the last place that is printed.

### The polymorph's values

| At 300 K | Value | Error bar | The bar covers | Spread among orderings |
| --- | --- | --- | --- | --- |
| Volume expansion, first order (10⁻⁶/K) | 59.5 | ±4.6 | supercell, mesh and strain; the two theories | 1.2 |
| Volume expansion, quasi-harmonic over volume (10⁻⁶/K) | 63.6 | ±5.1 | the two theories; the fit's range | 2.4 |
| Grüneisen parameter, αBV/Cv | 0.87 | ±0.07 | supercell, mesh and strain; the two theories | 0.09 |
| Cp (J/(K mol of atoms)) | 24.73 | ±0.08 | supercell, mesh and strain; the expansion's bar | 0.00 |
| Vibrational entropy (J/(K mol of atoms)) | 45.91 | ±0.06 | supercell, mesh and strain | 0.04 |
| Static bulk modulus (GPa) | 20.1 | ±0.1 | supercell, mesh and strain | 1.8 |
| Bulk modulus, quasi-harmonic over volume (GPa) | 18.3 | ±0.4 | the fit's range | 2.0 |
| Cp (J/(g K)) | 0.255 | ±0.001 | supercell, mesh and strain; the expansion's bar | 0.000 |
| Debye temperature of the hot limit, from the mean square frequency (K) | 220 | not calculated | nothing | 0 |

The linear expansion of ordering S5 at 300 K, to first order and in 10⁻⁶/K, is:

| Run | Along a | Along b | Along c | Least principal value | Middle | Greatest |
| --- | --- | --- | --- | --- | --- | --- |
| Main | 21.2 | 17.4 | 28.5 | 9.9 | 17.0 | 33.7 |
| Repeated with other settings | 22.1 | 17.3 | 25.7 | 13.9 | 16.8 | 30.7 |

As a test, six supercells were drawn from the harmonic phonons' own distribution of displacements, with zero-point motion. This is the rms force that the harmonic constants miss in them, as a share of the whole, at the first of 100, 300 and 600 K where it passes 40%. A large share need not shift an element's mean frequency much.

| T (K) | All atoms of ordering S5 | Zn | Br | La | Ce | Pb |
| --- | --- | --- | --- | --- | --- | --- |
| 300 | 32% | 34% | 30% | 25% | 27% | 43% |
| 600 | 42% | 43% | 39% | 39% | 47% | 51% |

| T (K) | All atoms of ordering F2-20 | Zn | Br | La | Ce | Pb |
| --- | --- | --- | --- | --- | --- | --- |
| 300 | 32% | 35% | 30% | 28% | 30% | 40% |
| 600 | 41% | 47% | 40% | 39% | 39% | 45% |

Each error bar is the weighted mean of the orderings' own. No bar covers anharmonicity beyond the quasi-harmonic level or the functional's error. With the force constants interpolated between the supercell's own wave vectors, ordering S5 has imaginary modes down to 0.29i THz, which are left out of any sum that meets them. At q = (0, 0, 2/5) in the conventional cell's reciprocal axes, interpolation gives 0.29i THz, and a supercell that holds that wave vector gives 0.35 THz. So that mode is an artefact of the interpolation. The potential has no spins, so magnetic order, its heat capacity and its coupling to the lattice are left out. In ordering S5 42% of the rms force at 600 K isn't harmonic, so its values at that temperature and above are rough. For Pb in ordering S5 43% of the rms force isn't harmonic at 300 K, so that element's motion is rough from there. In ordering F2-20 41% of the rms force at 600 K isn't harmonic, so its values at that temperature and above are rough. For Pb in ordering F2-20 40% of the rms force isn't harmonic at 300 K, so that element's motion is rough from there. No separate long-range electric term is added to the phonons, so the splitting of longitudinal from transverse optical modes is missing at Γ and rough near it. Values above room temperature assume that the phase survives.

## Inelastic neutron scattering of polymorph F2

The phonons here are calculated in the learned interatomic potential that was used for the structure search.

A neutron that creates a phonon loses that phonon's energy, so the scattering at each momentum transfer Q maps the spectrum. For one mode of angular frequency ω and eigenvector e, the strength is |Σ b·exp(−Q·U·Q/2)·(Q·e)/√m|²·(n + 1)·ħ/(2ω). Σ runs over the primitive cell's N atoms, b is the natural element's coherent scattering length in pymatgen's table, U the atom's mean square displacement, m its mass and n the mode's occupation. The dynamical matrix is taken at Q with the atoms' positions in its phases, so e already holds the phase factor through which the atoms interfere. S(Q, E) is the sum of the strengths in an energy bin, averaged over the directions of Q, and divided by N and by the bin's width. Modes under 0.1 THz are left out.

Polymorph F2 is an ensemble of orderings. This covers ordering S5 (P1, 60 atoms) and ordering F2-20 (P1, 60 atoms), which stand for 53% and 44% of its weight at 300 K, each for itself and for any uncalculated orderings that are assigned to it.

### Ordering S5

The phonons are the learned potential's, from a supercell of 240 atoms. In each of 40 shells of Q, 0.25 1/Å thick, 100 vectors were drawn at random. The table gives S(Q, E) in thousandths of fm² per meV and atom, averaged over ranges of Q in 1/Å. Empty rows are skipped. Below the optical modes the scattering comes from few of the vectors, and is the least sure. Warming fills the low modes, but its thermal factor also weakens every one-phonon line, so the warm spectrum can lie under the cold one at high energies.

| Energy (meV) | 20 K, Q 0 to 2 | 20 K, Q 2 to 4 | 20 K, Q 4 to 6 | 20 K, Q 6 to 8 | 20 K, Q 8 to 10 | 300 K, Q 2 to 10 |
| --- | --- | --- | --- | --- | --- | --- |
| 0.0 to 0.8 | 3.9 | 74.4 | 14.1 | 59.8 | 62.3 | 348.0 |
| 0.8 to 1.6 | 2.4 | 37.8 | 57.3 | 178.4 | 259.0 | 540.2 |
| 1.6 to 2.3 | 3.2 | 49.3 | 128.0 | 229.2 | 396.9 | 673.8 |
| 2.3 to 3.1 | 5.8 | 75.9 | 196.0 | 367.4 | 466.8 | 817.8 |
| 3.1 to 3.9 | 9.9 | 123.8 | 340.8 | 585.7 | 832.8 | 1139.7 |
| 3.9 to 4.7 | 9.6 | 123.0 | 302.8 | 519.1 | 792.2 | 943.7 |
| 4.7 to 5.5 | 10.5 | 117.4 | 266.4 | 512.5 | 742.5 | 805.9 |
| 5.5 to 6.3 | 5.9 | 71.3 | 167.2 | 289.5 | 442.5 | 429.3 |
| 6.3 to 7.0 | 6.7 | 79.5 | 167.4 | 312.5 | 464.5 | 413.9 |
| 7.0 to 7.8 | 7.8 | 68.7 | 175.6 | 340.2 | 525.1 | 396.8 |
| 7.8 to 8.6 | 8.2 | 73.7 | 186.6 | 330.0 | 491.0 | 367.1 |
| 8.6 to 9.4 | 8.9 | 77.0 | 187.8 | 314.9 | 495.2 | 351.7 |
| 9.4 to 10.2 | 6.8 | 55.1 | 139.6 | 246.5 | 415.8 | 261.7 |
| 10.2 to 10.9 | 9.1 | 66.1 | 180.5 | 304.0 | 463.2 | 296.6 |
| 10.9 to 11.7 | 5.0 | 43.2 | 109.1 | 196.1 | 288.2 | 178.2 |
| 11.7 to 12.5 | 6.0 | 37.6 | 106.4 | 181.2 | 260.1 | 157.5 |
| 12.5 to 13.3 | 9.1 | 62.5 | 153.9 | 293.5 | 423.3 | 237.8 |
| 13.3 to 14.1 | 6.6 | 45.1 | 127.2 | 224.9 | 348.0 | 182.5 |
| 14.1 to 14.9 | 6.3 | 43.8 | 114.6 | 212.4 | 326.7 | 164.7 |
| 14.9 to 15.6 | 6.7 | 41.4 | 105.8 | 204.5 | 315.4 | 150.2 |
| 15.6 to 16.4 | 4.4 | 25.7 | 67.6 | 118.4 | 186.8 | 89.0 |
| 16.4 to 17.2 | 4.8 | 25.7 | 70.1 | 128.1 | 188.6 | 90.4 |
| 17.2 to 18.0 | 3.2 | 17.7 | 43.0 | 83.0 | 123.6 | 57.6 |
| 18.0 to 18.8 | 2.0 | 9.5 | 22.2 | 50.1 | 70.1 | 32.0 |
| 18.8 to 19.5 | 4.0 | 19.2 | 49.2 | 83.0 | 145.0 | 59.5 |
| 19.5 to 20.3 | 1.6 | 7.2 | 22.6 | 41.1 | 57.4 | 25.6 |
| 20.3 to 21.1 | 3.5 | 17.2 | 44.4 | 83.1 | 126.3 | 52.5 |
| 21.1 to 21.9 | 2.7 | 14.0 | 38.6 | 74.1 | 98.1 | 43.5 |
| 21.9 to 22.7 | 0.7 | 3.7 | 9.6 | 14.9 | 28.1 | 10.3 |
| 22.7 to 23.5 | 2.7 | 12.0 | 36.4 | 64.7 | 100.9 | 34.4 |
| 23.5 to 24.2 | 0.9 | 5.7 | 13.3 | 22.1 | 35.3 | 12.3 |
| 25.8 to 26.6 | 0.0 | 0.1 | 0.0 | 0.5 | 0.2 | 0.1 |
| 26.6 to 27.4 | 2.7 | 9.0 | 28.3 | 56.6 | 80.9 | 26.5 |
| 27.4 to 28.1 | 0.8 | 2.5 | 9.7 | 17.3 | 30.1 | 8.7 |
| 28.1 to 28.9 | 1.1 | 4.1 | 11.8 | 22.4 | 26.1 | 9.4 |
| 28.9 to 29.7 | 1.8 | 5.4 | 21.1 | 38.8 | 55.3 | 16.5 |
| 29.7 to 30.5 | 0.7 | 2.2 | 6.2 | 14.4 | 17.6 | 5.6 |

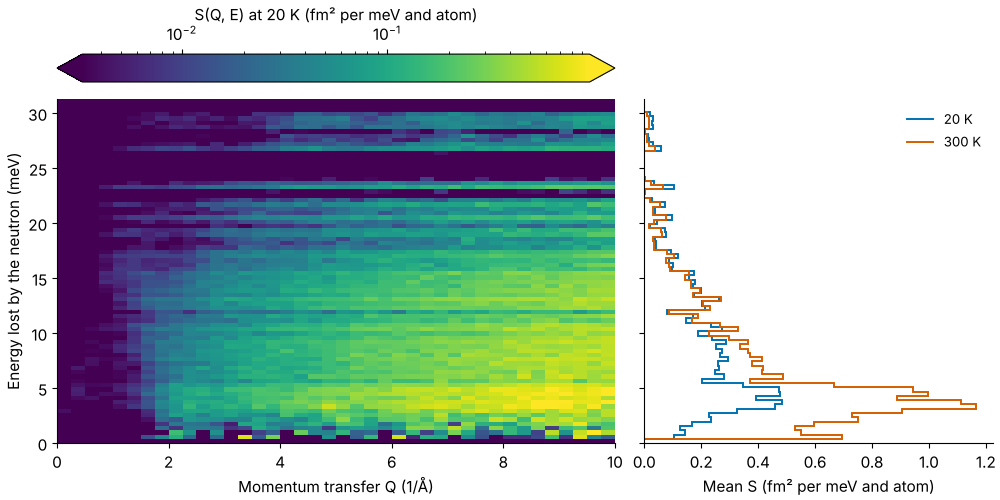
The coherent one-phonon scattering by a powder of ordering S5 at 20 K (left, on a logarithmic scale), and its mean over Q from 2 to 10 1/Å at two temperatures (right). The speckle comes from sampling 100 vectors in each shell of Q.

These are the peaks of the mean spectrum at 20 K. A peak is a bin, 0.39 meV wide, that stands over three combined standard errors above the dip between it and any higher one. The search starts after the first bin that lies wholly above 0.1 THz, and at most the ten highest are listed.

| Energy (meV) | THz | S (fm² per meV and atom) | Standard error of S over ten batches of directions |
| --- | --- | --- | --- |
| 3.7 | 0.90 | 0.4828 | ±0.0135 |
| 4.5 | 1.09 | 0.4769 | ±0.0079 |
| 7.6 | 1.84 | 0.2950 | ±0.0084 |
| 9.2 | 2.22 | 0.2862 | ±0.0073 |
| 10.4 | 2.51 | 0.2714 | ±0.0052 |
| 11.5 | 2.79 | 0.1725 | ±0.0064 |
| 13.1 | 3.17 | 0.2631 | ±0.0051 |
| 13.9 | 3.36 | 0.1994 | ±0.0049 |
| 15.4 | 3.73 | 0.1759 | ±0.0038 |
| 17.0 | 4.11 | 0.1193 | ±0.0043 |

### Ordering F2-20

The phonons are the learned potential's, from a supercell of 1320 atoms. In each of 40 shells of Q, 0.25 1/Å thick, 100 vectors were drawn at random. The table gives S(Q, E) in thousandths of fm² per meV and atom, averaged over ranges of Q in 1/Å. Empty rows are skipped. Below the optical modes the scattering comes from few of the vectors, and is the least sure. Warming fills the low modes, but its thermal factor also weakens every one-phonon line, so the warm spectrum can lie under the cold one at high energies.

| Energy (meV) | 20 K, Q 0 to 2 | 20 K, Q 2 to 4 | 20 K, Q 4 to 6 | 20 K, Q 6 to 8 | 20 K, Q 8 to 10 | 300 K, Q 2 to 10 |
| --- | --- | --- | --- | --- | --- | --- |
| 0.0 to 0.8 | 0.2 | 34.0 | 12.6 | 16.2 | 30.5 | 154.2 |
| 0.8 to 1.7 | 1.7 | 31.7 | 54.6 | 170.3 | 225.3 | 499.3 |
| 1.7 to 2.5 | 3.5 | 48.4 | 110.0 | 232.0 | 382.1 | 664.3 |
| 2.5 to 3.3 | 6.7 | 91.3 | 232.6 | 452.4 | 616.8 | 1025.8 |
| 3.3 to 4.1 | 9.7 | 128.6 | 327.1 | 593.6 | 862.2 | 1178.4 |
| 4.1 to 5.0 | 8.6 | 106.2 | 258.3 | 450.5 | 722.0 | 854.8 |
| 5.0 to 5.8 | 8.5 | 98.9 | 245.1 | 436.6 | 660.5 | 718.9 |
| 5.8 to 6.6 | 6.8 | 79.5 | 180.6 | 329.8 | 499.2 | 489.5 |
| 6.6 to 7.5 | 6.6 | 73.2 | 173.9 | 325.7 | 475.8 | 426.9 |
| 7.5 to 8.3 | 8.7 | 75.7 | 197.4 | 339.3 | 517.5 | 419.5 |
| 8.3 to 9.1 | 9.3 | 78.4 | 199.4 | 349.3 | 547.8 | 406.8 |
| 9.1 to 9.9 | 8.6 | 67.2 | 167.0 | 309.2 | 465.4 | 329.9 |
| 9.9 to 10.8 | 7.3 | 59.2 | 149.8 | 257.3 | 403.3 | 271.7 |
| 10.8 to 11.6 | 6.1 | 45.7 | 118.8 | 214.3 | 331.3 | 207.8 |
| 11.6 to 12.4 | 6.2 | 45.5 | 118.8 | 212.7 | 320.4 | 193.6 |
| 12.4 to 13.3 | 6.8 | 44.9 | 119.3 | 220.0 | 322.8 | 188.8 |
| 13.3 to 14.1 | 6.8 | 46.9 | 121.5 | 217.8 | 331.0 | 183.4 |
| 14.1 to 14.9 | 6.8 | 44.6 | 114.6 | 213.7 | 326.1 | 171.1 |
| 14.9 to 15.7 | 5.1 | 32.5 | 88.5 | 159.2 | 246.9 | 124.4 |
| 15.7 to 16.6 | 4.8 | 26.8 | 72.4 | 133.2 | 198.9 | 100.0 |
| 16.6 to 17.4 | 4.1 | 23.3 | 59.3 | 110.8 | 164.8 | 81.4 |
| 17.4 to 18.2 | 3.6 | 19.3 | 49.5 | 91.2 | 140.2 | 66.1 |
| 18.2 to 19.1 | 2.5 | 12.5 | 33.8 | 61.5 | 93.3 | 43.7 |
| 19.1 to 19.9 | 3.6 | 17.3 | 46.6 | 86.4 | 126.7 | 57.5 |
| 19.9 to 20.7 | 3.3 | 16.8 | 43.9 | 82.1 | 120.1 | 51.9 |
| 20.7 to 21.5 | 2.7 | 13.3 | 33.6 | 65.9 | 97.1 | 41.0 |
| 21.5 to 22.4 | 2.3 | 11.7 | 31.4 | 57.4 | 86.9 | 36.1 |
| 22.4 to 23.2 | 1.3 | 6.2 | 18.1 | 31.9 | 48.9 | 19.6 |
| 23.2 to 24.0 | 1.4 | 6.3 | 17.4 | 33.3 | 48.0 | 17.3 |
| 24.0 to 24.9 | 0.9 | 4.3 | 12.0 | 22.6 | 33.6 | 11.6 |
| 25.7 to 26.5 | 0.6 | 2.2 | 6.6 | 12.3 | 17.6 | 6.0 |
| 26.5 to 27.3 | 1.1 | 3.9 | 12.7 | 23.7 | 34.8 | 12.1 |
| 27.3 to 28.2 | 1.1 | 3.7 | 13.0 | 21.9 | 33.1 | 10.6 |
| 28.2 to 29.0 | 1.4 | 4.4 | 14.6 | 28.4 | 41.8 | 13.4 |
| 29.0 to 29.8 | 0.9 | 3.2 | 9.8 | 18.7 | 26.2 | 8.5 |
| 29.8 to 30.7 | 0.5 | 1.7 | 5.7 | 10.9 | 16.3 | 5.3 |
| 30.7 to 31.5 | 0.4 | 1.4 | 4.6 | 8.9 | 13.1 | 4.2 |
| 31.5 to 32.3 | 0.1 | 0.3 | 0.9 | 1.9 | 2.3 | 0.8 |

These are the peaks of the mean spectrum at 20 K. A peak is a bin, 0.41 meV wide, that stands over three combined standard errors above the dip between it and any higher one. The search starts after the first bin that lies wholly above 0.1 THz, and at most the ten highest are listed.

| Energy (meV) | THz | S (fm² per meV and atom) | Standard error of S over ten batches of directions |
| --- | --- | --- | --- |
| 3.5 | 0.85 | 0.4787 | ±0.0140 |
| 8.9 | 2.15 | 0.3009 | ±0.0033 |
| 10.2 | 2.45 | 0.2448 | ±0.0025 |
| 12.6 | 3.06 | 0.1888 | ±0.0021 |
| 14.3 | 3.46 | 0.1952 | ±0.0022 |
| 20.1 | 4.86 | 0.0739 | ±0.0010 |
| 23.8 | 5.76 | 0.0296 | ±0.0005 |
| 25.9 | 6.26 | 0.0193 | ±0.0003 |
| 28.0 | 6.76 | 0.0284 | ±0.0004 |
| 28.8 | 6.96 | 0.0254 | ±0.0008 |

### Limits

As a test, six supercells were drawn from the harmonic phonons' own distribution of displacements, with zero-point motion. This is the rms force that the harmonic constants miss in them, as a share of the whole, at the first of 100, 300 and 600 K where it passes 40%. A large share need not shift an element's mean frequency much.

| T (K) | All atoms of ordering S5 | Zn | Br | La | Ce | Pb |
| --- | --- | --- | --- | --- | --- | --- |
| 300 | 32% | 34% | 30% | 25% | 27% | 43% |
| 600 | 42% | 43% | 39% | 39% | 47% | 51% |

| T (K) | All atoms of ordering F2-20 | Zn | Br | La | Ce | Pb |
| --- | --- | --- | --- | --- | --- | --- |
| 300 | 32% | 35% | 30% | 28% | 30% | 40% |
| 600 | 41% | 47% | 40% | 39% | 39% | 45% |

The bars cover the sampling alone. Incoherent scattering, absorption, scattering by several phonons and the modes' widths are left out, as is which Q and E an instrument can reach. With the force constants interpolated between the supercell's own wave vectors, ordering S5 has imaginary modes down to 0.29i THz, which are left out of any sum that meets them. At q = (0, 0, 2/5) in the conventional cell's reciprocal axes, interpolation gives 0.29i THz, and a supercell that holds that wave vector gives 0.35 THz. So that mode is an artefact of the interpolation. In ordering S5 42% of the rms force at 600 K isn't harmonic, so its values at that temperature and above are rough. For Pb in ordering S5 43% of the rms force isn't harmonic at 300 K, so that element's motion is rough from there. In ordering F2-20 41% of the rms force at 600 K isn't harmonic, so its values at that temperature and above are rough. For Pb in ordering F2-20 40% of the rms force isn't harmonic at 300 K, so that element's motion is rough from there. No separate long-range electric term is added to the phonons, so the splitting of longitudinal from transverse optical modes is missing at Γ and rough near it. The potential has no spins, and magnetic scattering is left out.

Further known sources of error: the form of the fit or interpolation.

## Powder patterns and thermal motion of polymorph F2

DFT here is VASP in r²SCAN+rVV10.

The phonons here are calculated in the learned interatomic potential that was used for the structure search.

A powder pattern is how a laboratory would recognise the phase. The lines' places follow from the cell by Bragg's law, λ = 2d sin θ, and their strengths from the structure factor F = Σ f·exp(−2π² g·U·g)·exp(2πi g·r), summed over the atoms. Here g is the reciprocal vector of length 1/d, r an atom's place, U its tensor of mean square displacements, and f its scattering strength. For X-rays f starts at the atomic number and falls with sin θ/λ, and for neutrons it's a fixed length, which doesn't grow with the atomic number. Both come from standard tables for neutral, natural atoms. The wavelength is set to λ = 1.5406 Å (copper Kα₁) throughout.

Polymorph F2 is an ensemble of orderings. Patterns were simulated for ordering S5 (P1, 60 atoms) and ordering F2-20 (P1, 60 atoms), which stand for 53% and 44% of its weight at 300 K, each for itself and for any uncalculated orderings that are assigned to it. The drawn pattern is their sum with those weights. Each is a periodic ordering, so disorder within a crystal isn't included.

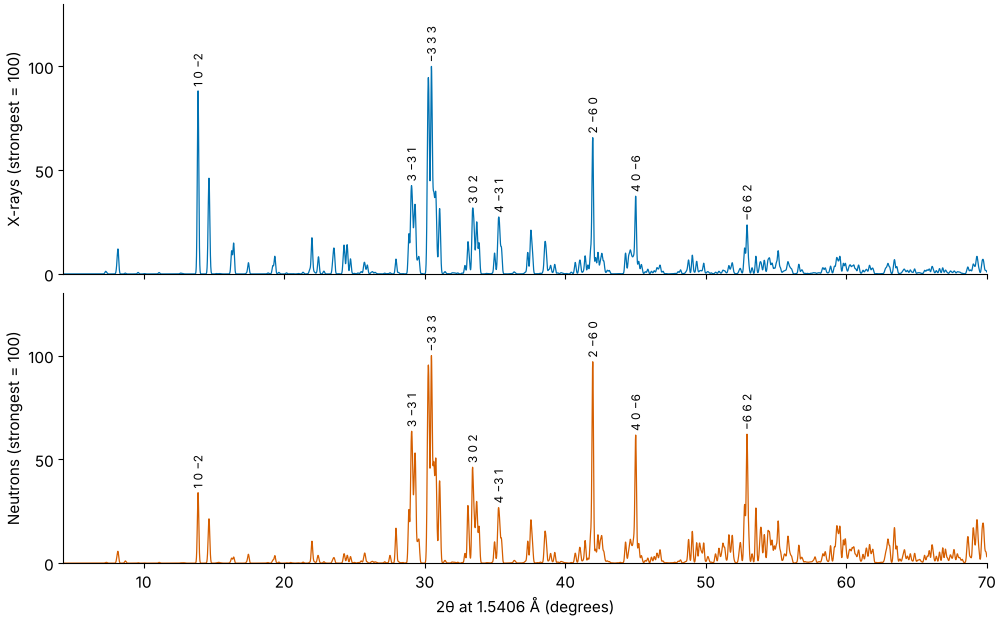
The calculated powder pattern of ordering S5 and ordering F2-20, added by their weights as separate crystallites, for X-rays (top) and neutrons (bottom). Lines are given a full width of 0.12°, and some strong peaks are labelled, in the conventional cell of ordering S5, by the reflection that adds the most at their top.

### Ordering S5

DFT's static cell, in P1, has a = 12.332, b = 12.844 and c = 12.895 Å, with α = 90.4°, β = 110.0° and γ = 110.4°. The thermal strain comes from the learned potential's phonons in twelve strained cells. To first order it is the elastic compliance times Σ E·γ/V, where E is a mode's energy with its zero-point part, γ its Grüneisen tensor and V the volume. At 300 K that gives 0.66%, 0.54% and 0.87% along a, b and c. The cell then has a = 12.414, b = 12.913 and c = 13.008 Å, with α = 90.5°, β = 110.3° and γ = 110.3°, which is 1.9% larger in volume. The fractional coordinates are left as DFT's.

#### Thermal motion

An atom of mass m has U = Σ E·e·e*/(m·ω²), averaged over the mesh's wave vectors and summed over the branches, where E is a mode's energy with its zero-point part and e the atom's part of its eigenvector. These come from the learned potential's harmonic phonons, on a mesh of 6×6×6. A finite mesh misses a little of the longest waves' motion. At 300 K the distinct sites have the following, in Å², with B = 8π²U for the mean.

| Element and Wyckoff letter | x | y | z | Least U | Middle | Greatest | Mean U | B |
| --- | --- | --- | --- | --- | --- | --- | --- | --- |
| Zn a | 0.3702 | 0.2471 | 0.0509 | 0.0161 | 0.0228 | 0.0332 | 0.0240 | 1.90 |
| Zn a | 0.3702 | 0.0804 | 0.5508 | 0.0159 | 0.0227 | 0.0330 | 0.0239 | 1.89 |
| Zn a | 0.3704 | 0.4143 | 0.5508 | 0.0160 | 0.0227 | 0.0327 | 0.0238 | 1.88 |
| Zn a | 0.3699 | 0.7479 | 0.5503 | 0.0158 | 0.0232 | 0.0328 | 0.0239 | 1.89 |
| Zn a | 0.3701 | 0.5803 | 0.0502 | 0.0158 | 0.0231 | 0.0326 | 0.0238 | 1.88 |
| Zn a | 0.3702 | 0.9150 | 0.0509 | 0.0159 | 0.0232 | 0.0329 | 0.0240 | 1.90 |
| Br a | 0.1676 | 0.0774 | 0.4175 | 0.0155 | 0.0186 | 0.0197 | 0.0179 | 1.42 |
| Br a | 0.2899 | 0.6178 | 0.6622 | 0.0172 | 0.0214 | 0.0300 | 0.0229 | 1.80 |
| Br a | 0.7570 | 0.2764 | 0.0150 | 0.0166 | 0.0202 | 0.0229 | 0.0199 | 1.57 |
| Br a | 0.4195 | 0.4999 | 0.9089 | 0.0183 | 0.0229 | 0.0249 | 0.0220 | 1.74 |
| Br a | 0.5709 | 0.3813 | 0.1714 | 0.0158 | 0.0240 | 0.0264 | 0.0221 | 1.74 |
| Br a | 0.0257 | 0.7021 | 0.6531 | 0.0169 | 0.0183 | 0.0271 | 0.0208 | 1.64 |
| Br a | 0.8538 | 0.8096 | 0.8289 | 0.0144 | 0.0194 | 0.0203 | 0.0181 | 1.43 |
| Br a | 0.1684 | 0.4128 | 0.4177 | 0.0156 | 0.0184 | 0.0201 | 0.0180 | 1.42 |
| Br a | 0.2881 | 0.9500 | 0.6616 | 0.0171 | 0.0211 | 0.0299 | 0.0227 | 1.79 |
| Br a | 0.7566 | 0.6104 | 0.0145 | 0.0165 | 0.0202 | 0.0232 | 0.0200 | 1.58 |
| Br a | 0.4199 | 0.3335 | 0.4096 | 0.0180 | 0.0229 | 0.0248 | 0.0219 | 1.73 |
| Br a | 0.5710 | 0.2142 | 0.6714 | 0.0157 | 0.0240 | 0.0266 | 0.0221 | 1.75 |
| Br a | 0.0256 | 0.0327 | 0.6526 | 0.0169 | 0.0180 | 0.0272 | 0.0207 | 1.63 |
| Br a | 0.8541 | 0.1383 | 0.8292 | 0.0147 | 0.0195 | 0.0202 | 0.0181 | 1.43 |
| Br a | 0.1676 | 0.2441 | 0.9176 | 0.0157 | 0.0186 | 0.0200 | 0.0181 | 1.43 |
| Br a | 0.2903 | 0.2834 | 0.6620 | 0.0171 | 0.0210 | 0.0301 | 0.0227 | 1.80 |
| Br a | 0.7568 | 0.4441 | 0.5150 | 0.0165 | 0.0201 | 0.0228 | 0.0198 | 1.56 |
| Br a | 0.4203 | 0.1671 | 0.9096 | 0.0182 | 0.0228 | 0.0248 | 0.0219 | 1.73 |
| Br a | 0.5710 | 0.5486 | 0.6712 | 0.0157 | 0.0239 | 0.0267 | 0.0221 | 1.75 |
| Br a | 0.0258 | 0.3671 | 0.6523 | 0.0170 | 0.0183 | 0.0277 | 0.0210 | 1.66 |
| Br a | 0.8536 | 0.4736 | 0.8286 | 0.0145 | 0.0195 | 0.0203 | 0.0181 | 1.43 |
| Br a | 0.1683 | 0.5792 | 0.9175 | 0.0156 | 0.0187 | 0.0200 | 0.0181 | 1.43 |
| Br a | 0.2883 | 0.1167 | 0.1618 | 0.0172 | 0.0210 | 0.0300 | 0.0227 | 1.79 |
| Br a | 0.7574 | 0.7769 | 0.5148 | 0.0163 | 0.0200 | 0.0226 | 0.0196 | 1.55 |
| Br a | 0.4201 | 0.0005 | 0.4093 | 0.0177 | 0.0229 | 0.0248 | 0.0218 | 1.72 |
| Br a | 0.5704 | 0.8819 | 0.6709 | 0.0156 | 0.0242 | 0.0271 | 0.0223 | 1.76 |
| Br a | 0.0257 | 0.1992 | 0.1531 | 0.0167 | 0.0182 | 0.0278 | 0.0209 | 1.65 |
| Br a | 0.8537 | 0.3073 | 0.3288 | 0.0147 | 0.0197 | 0.0201 | 0.0182 | 1.44 |
| Br a | 0.1682 | 0.9142 | 0.9179 | 0.0157 | 0.0186 | 0.0197 | 0.0180 | 1.42 |
| Br a | 0.2901 | 0.4501 | 0.1621 | 0.0172 | 0.0213 | 0.0303 | 0.0229 | 1.81 |
| Br a | 0.7569 | 0.1094 | 0.5149 | 0.0163 | 0.0201 | 0.0232 | 0.0199 | 1.57 |
| Br a | 0.4199 | 0.8344 | 0.9096 | 0.0182 | 0.0228 | 0.0249 | 0.0220 | 1.73 |
| Br a | 0.5704 | 0.7148 | 0.1706 | 0.0156 | 0.0241 | 0.0270 | 0.0222 | 1.75 |
| Br a | 0.0258 | 0.5342 | 0.1523 | 0.0171 | 0.0185 | 0.0279 | 0.0211 | 1.67 |
| Br a | 0.8539 | 0.6427 | 0.3290 | 0.0145 | 0.0194 | 0.0201 | 0.0180 | 1.42 |
| Br a | 0.1679 | 0.7472 | 0.4177 | 0.0155 | 0.0185 | 0.0199 | 0.0180 | 1.42 |
| Br a | 0.2898 | 0.7844 | 0.1621 | 0.0170 | 0.0214 | 0.0301 | 0.0228 | 1.80 |
| Br a | 0.7577 | 0.9436 | 0.0152 | 0.0165 | 0.0199 | 0.0226 | 0.0197 | 1.55 |
| Br a | 0.4197 | 0.6673 | 0.4093 | 0.0180 | 0.0226 | 0.0251 | 0.0219 | 1.73 |
| Br a | 0.5711 | 0.0488 | 0.1715 | 0.0157 | 0.0243 | 0.0267 | 0.0223 | 1.76 |
| Br a | 0.0256 | 0.8684 | 0.1526 | 0.0169 | 0.0178 | 0.0273 | 0.0206 | 1.63 |
| Br a | 0.8539 | 0.9715 | 0.3289 | 0.0146 | 0.0195 | 0.0200 | 0.0180 | 1.42 |
| La a | 0.0138 | 0.1944 | 0.4907 | 0.0102 | 0.0147 | 0.0234 | 0.0161 | 1.27 |
| La a | 0.0137 | 0.5299 | 0.4911 | 0.0101 | 0.0146 | 0.0234 | 0.0160 | 1.27 |
| La a | 0.0136 | 0.6965 | 0.9906 | 0.0102 | 0.0146 | 0.0234 | 0.0161 | 1.27 |
| La a | 0.0138 | 0.3611 | 0.9911 | 0.0101 | 0.0149 | 0.0234 | 0.0161 | 1.27 |
| Ce a | 0.0134 | 0.8621 | 0.4920 | 0.0103 | 0.0147 | 0.0220 | 0.0157 | 1.24 |
| Ce a | 0.0136 | 0.0287 | 0.9921 | 0.0102 | 0.0149 | 0.0220 | 0.0157 | 1.24 |
| Pb a | 0.6013 | 0.7195 | 0.8630 | 0.0229 | 0.0280 | 0.0332 | 0.0281 | 2.22 |
| Pb a | 0.6019 | 0.0525 | 0.8637 | 0.0226 | 0.0275 | 0.0332 | 0.0278 | 2.19 |
| Pb a | 0.6018 | 0.3858 | 0.8631 | 0.0225 | 0.0275 | 0.0328 | 0.0276 | 2.18 |
| Pb a | 0.6022 | 0.2194 | 0.3639 | 0.0227 | 0.0271 | 0.0331 | 0.0276 | 2.18 |
| Pb a | 0.6014 | 0.5527 | 0.3629 | 0.0226 | 0.0275 | 0.0329 | 0.0276 | 2.18 |
| Pb a | 0.6013 | 0.8856 | 0.3628 | 0.0230 | 0.0273 | 0.0331 | 0.0278 | 2.19 |

| T (K) | Mean U of Zn | Mean U of Br | Mean U of La | Mean U of Ce | Mean U of Pb |
| --- | --- | --- | --- | --- | --- |
| 0 | 0.0028 | 0.0025 | 0.0016 | 0.0016 | 0.0020 |
| 100 | 0.0085 | 0.0073 | 0.0056 | 0.0055 | 0.0094 |
| 200 | 0.0161 | 0.0138 | 0.0108 | 0.0105 | 0.0185 |
| 300 | 0.0239 | 0.0205 | 0.0161 | 0.0157 | 0.0277 |
| 400 | 0.0318 | 0.0273 | 0.0214 | 0.0209 | 0.0370 |
| 600 | 0.0475 | 0.0408 | 0.0320 | 0.0312 | 0.0554 |
| 900 | 0.0712 | 0.0611 | 0.0480 | 0.0468 | 0.0831 |

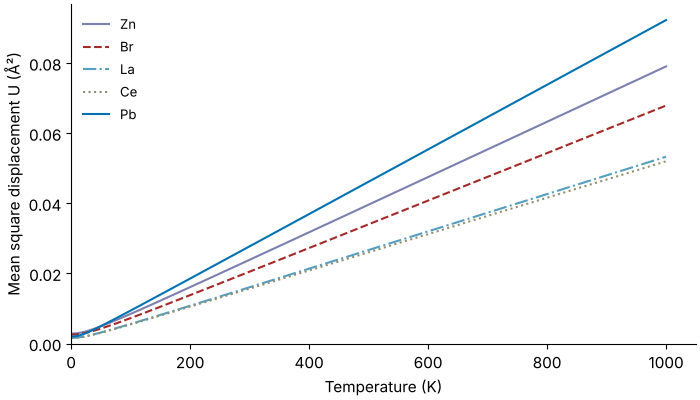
The harmonic mean square displacement along one direction in ordering S5, averaged over directions and over each element's atoms. What remains at 0 K is zero-point motion.

#### The strongest X-ray line, worked through

For 1 0 −2, d = 6.3781 Å, so 2θ = 13.87° and sin θ/λ = 0.0784 per Å. Each element's sum is over its atoms in the calculated cell of 60, and holds their phases and thermal factors.

| Element | f (electrons) | Sum, real part | Imaginary part |
| --- | --- | --- | --- |
| Zn | 28.65 | −0.700 | 5.891 |
| Br | 33.35 | −1.104 | 0.121 |
| La | 53.51 | 3.876 | 0.789 |
| Ce | 54.57 | 1.945 | 0.364 |
| Pb | 79.17 | 4.182 | −4.171 |

Adding f times each sum gives |F| = 595.4 electrons. The line's strength is |F|² times the number of equivalent reflections, 2, times the Lorentz and polarisation factor (1 + cos²2θ)/(sin²θ·cos θ) = 134.2. Neutrons have the same form without the factor 1 + cos²2θ.

#### Lines

From 2θ = 3.1° to 70°, 218 distinct reflections reach 1% of the strongest for X-rays or for neutrons. These are the 150 strongest. Reflections that overlap are listed apart.

| h k l | d (Å) | 2θ (°) | Equivalents | X-ray F (electrons) | X-ray strength (strongest = 100) | Neutron F (fm) | Neutron strength (strongest = 100) |
| --- | --- | --- | --- | --- | --- | --- | --- |
| 1 0 0 | 10.7960 | 8.18 | 2 | 172.2 | 24.3 | 22.3 | 10.9 |
| 1 0 −2 | 6.3781 | 13.87 | 2 | 595.4 | 100.0 | 69.3 | 36.8 |
| 0 0 2 | 6.0323 | 14.67 | 2 | 518.8 | 67.7 | 68.4 | 32.2 |
| 2 0 0 | 5.3980 | 16.41 | 2 | 408.1 | 33.4 | 34.9 | 6.7 |
| 2 0 −2 | 5.0740 | 17.46 | 2 | 228.6 | 9.2 | 35.9 | 6.3 |
| 1 0 2 | 4.5864 | 19.34 | 2 | 364.2 | 19.0 | 44.8 | 8.0 |
| −1 3 1 | 4.0406 | 21.98 | 2 | 492.3 | 26.6 | 73.4 | 16.8 |
| −2 3 1 | 3.9565 | 22.45 | 2 | 333.2 | 11.6 | 25.7 | 2.0 |
| 3 0 −2 | 3.7726 | 23.56 | 2 | 487.2 | 22.5 | 42.5 | 4.9 |
| 2 −3 1 | 3.6620 | 24.29 | 2 | 487.2 | 21.1 | 55.4 | 7.9 |
| 0 3 1 | 3.6327 | 24.48 | 2 | 332.3 | 9.7 | 20.4 | 1.1 |
| 3 0 0 | 3.5987 | 24.72 | 2 | 435.3 | 16.2 | 52.2 | 6.8 |
| −3 3 1 | 3.4570 | 25.75 | 2 | 32.4 | 0.1 | 60.1 | 8.3 |
| 2 0 2 | 3.4349 | 25.92 | 2 | 345.2 | 9.2 | 18.1 | 0.7 |
| 2 0 −4 | 3.1891 | 27.96 | 2 | 411.4 | 11.2 | 108.7 | 23.2 |
| 3 −3 1 | 3.0738 | 29.03 | 2 | 1001.4 | 61.2 | 210.3 | 80.8 |
| 0 3 −3 | 3.0686 | 29.08 | 2 | 634.5 | 24.5 | 151.8 | 42.0 |
| 1 3 1 | 3.0505 | 29.25 | 2 | 837.4 | 42.1 | 185.1 | 61.7 |
| −2 3 3 | 3.0407 | 29.35 | 2 | 770.4 | 35.4 | 181.3 | 58.8 |
| 0 0 4 | 3.0162 | 29.59 | 2 | 540.1 | 17.1 | 115.5 | 23.5 |
| 1 −3 3 | 2.9536 | 30.23 | 2 | 1130.4 | 71.5 | 206.1 | 71.9 |
| 1 3 −3 | 2.9498 | 30.27 | 2 | 1307.2 | 95.3 | 240.2 | 97.4 |
| −3 3 3 | 2.9301 | 30.48 | 2 | 1316.5 | 95.2 | 244.2 | 99.4 |
| −1 3 3 | 2.9235 | 30.55 | 2 | 995.0 | 54.1 | 172.1 | 49.1 |
| 3 0 −4 | 2.9078 | 30.72 | 2 | 676.8 | 24.7 | 118.4 | 23.0 |
| 4 0 −2 | 2.9008 | 30.80 | 2 | 1131.4 | 68.8 | 241.8 | 95.6 |
| −4 3 1 | 2.8792 | 31.04 | 2 | 573.9 | 17.4 | 116.7 | 22.0 |
| 2 3 −1 | 2.8738 | 31.10 | 2 | 897.2 | 42.4 | 181.2 | 52.7 |
| 4 0 0 | 2.6990 | 33.17 | 2 | 560.9 | 14.4 | 100.3 | 14.3 |
| 3 0 2 | 2.6809 | 33.40 | 2 | 942.2 | 40.1 | 230.5 | 74.7 |
| 2 −3 3 | 2.6705 | 33.53 | 2 | 701.3 | 22.0 | 127.0 | 22.5 |
| 2 3 −3 | 2.6649 | 33.60 | 2 | 265.8 | 3.1 | 89.5 | 11.1 |
| 1 0 4 | 2.6588 | 33.68 | 2 | 917.6 | 37.3 | 161.9 | 36.3 |
| −4 3 3 | 2.6542 | 33.74 | 2 | 243.5 | 2.6 | 66.3 | 6.1 |
| 0 3 3 | 2.6443 | 33.87 | 2 | 865.4 | 32.8 | 168.9 | 39.1 |
| 4 −3 1 | 2.5460 | 35.22 | 2 | 928.3 | 34.6 | 172.0 | 37.7 |
| 4 0 −4 | 2.5370 | 35.35 | 2 | 737.3 | 21.7 | 122.7 | 19.1 |
| 2 3 1 | 2.5293 | 35.46 | 2 | 812.2 | 26.1 | 138.3 | 24.1 |
| −5 3 1 | 2.3923 | 37.57 | 2 | 943.4 | 31.0 | 167.5 | 31.8 |
| 3 3 −1 | 2.3863 | 37.66 | 2 | 796.4 | 22.0 | 135.0 | 20.5 |
| 3 3 −3 | 2.3321 | 38.57 | 2 | 616.3 | 12.5 | 104.4 | 11.8 |
| −5 3 3 | 2.3276 | 38.65 | 2 | 689.0 | 15.5 | 127.5 | 17.5 |
| 2 0 4 | 2.2932 | 39.26 | 2 | 531.4 | 8.9 | 101.1 | 10.7 |
| −3 3 5 | 2.2128 | 40.74 | 2 | 405.0 | 4.8 | 71.6 | 5.0 |
| −2 3 5 | 2.1958 | 41.07 | 2 | 622.2 | 11.1 | 111.4 | 12.0 |
| 4 0 2 | 2.1787 | 41.41 | 2 | 363.4 | 3.7 | 80.0 | 6.1 |
| 2 0 −6 | 2.1679 | 41.63 | 2 | 412.0 | 4.7 | 49.7 | 2.3 |
| 5 0 0 | 2.1592 | 41.80 | 2 | 918.5 | 23.2 | 172.8 | 27.9 |
| 2 3 −5 | 2.1541 | 41.91 | 2 | 775.6 | 16.5 | 139.3 | 18.1 |
| 2 −6 0 | 2.1520 | 41.95 | 2 | 1523.8 | 63.4 | 328.1 | 100.0 |
| −4 3 5 | 2.1407 | 42.18 | 2 | 558.5 | 8.4 | 83.4 | 6.4 |
| 5 −3 1 | 2.1327 | 42.35 | 2 | 621.7 | 10.3 | 117.2 | 12.5 |
| 3 0 −6 | 2.1260 | 42.49 | 2 | 483.4 | 6.2 | 116.2 | 12.3 |
| 3 3 1 | 2.1209 | 42.59 | 2 | 774.3 | 15.8 | 158.1 | 22.6 |
| 1 −3 5 | 2.1140 | 42.74 | 2 | 592.1 | 9.2 | 95.9 | 8.3 |
| 1 −6 2 | 2.0440 | 44.28 | 2 | 624.3 | 9.4 | 107.1 | 9.7 |
| −3 6 2 | 2.0341 | 44.51 | 2 | 470.5 | 5.3 | 63.9 | 3.4 |
| 4 −3 3 | 2.0291 | 44.62 | 2 | 682.9 | 11.1 | 117.0 | 11.4 |
| 4 3 −3 | 2.0242 | 44.74 | 2 | 620.7 | 9.1 | 108.2 | 9.7 |
| 2 3 3 | 2.0141 | 44.97 | 2 | 466.5 | 5.1 | 68.2 | 3.8 |
| 4 0 −6 | 2.0127 | 45.00 | 2 | 1320.0 | 40.6 | 288.5 | 68.3 |
| 4 3 −1 | 2.0109 | 45.05 | 2 | 227.8 | 1.2 | 79.8 | 5.2 |
| 0 0 6 | 2.0108 | 45.05 | 2 | 786.8 | 14.4 | 160.3 | 21.1 |
| −5 3 5 | 2.0025 | 45.25 | 2 | 449.8 | 4.7 | 117.3 | 11.2 |
| 4 −6 0 | 2.0023 | 45.25 | 2 | 473.9 | 5.2 | 70.8 | 4.1 |
| 0 6 0 | 1.9957 | 45.41 | 2 | 502.8 | 5.8 | 76.2 | 4.7 |
| 3 0 4 | 1.9764 | 45.88 | 2 | 473.1 | 5.0 | 81.1 | 5.2 |
| 2 −3 5 | 1.9580 | 46.33 | 2 | 359.3 | 2.8 | 90.0 | 6.3 |
| 0 3 5 | 1.9418 | 46.74 | 2 | 403.8 | 3.5 | 106.5 | 8.7 |
| 1 0 6 | 1.8558 | 49.05 | 2 | 985.5 | 18.6 | 215.2 | 32.8 |
| 4 3 −5 | 1.8386 | 49.54 | 2 | 230.3 | 1.0 | 116.7 | 9.5 |
| −6 3 5 | 1.8328 | 49.71 | 2 | 151.7 | 0.4 | 93.0 | 6.0 |
| 5 0 2 | 1.8277 | 49.85 | 2 | 767.9 | 10.9 | 172.1 | 20.4 |
| 6 −3 1 | 1.8178 | 50.14 | 2 | 291.7 | 1.6 | 86.9 | 5.2 |
| 1 −6 4 | 1.7998 | 50.68 | 2 | 213.8 | 0.8 | 90.7 | 5.5 |
| −3 6 4 | 1.7839 | 51.16 | 2 | 150.6 | 0.4 | 98.9 | 6.5 |
| 3 −3 5 | 1.7816 | 51.24 | 2 | 382.1 | 2.5 | 144.1 | 13.7 |
| 1 3 5 | 1.7682 | 51.65 | 2 | 511.2 | 4.5 | 173.8 | 19.6 |
| 5 −3 3 | 1.7679 | 51.66 | 2 | 344.4 | 2.0 | 88.7 | 5.1 |
| 5 3 −3 | 1.7638 | 51.79 | 2 | 467.2 | 3.7 | 104.6 | 7.1 |
| 2 −6 4 | 1.7604 | 51.90 | 2 | 657.2 | 7.3 | 167.0 | 18.0 |
| −2 6 4 | 1.7433 | 52.44 | 2 | 462.5 | 3.5 | 131.5 | 11.0 |
| 1 6 −4 | 1.7348 | 52.72 | 2 | 588.1 | 5.6 | 117.2 | 8.6 |
| −7 3 1 | 1.7292 | 52.91 | 2 | 321.9 | 1.7 | 132.9 | 11.0 |
| −6 6 2 | 1.7285 | 52.93 | 2 | 1130.8 | 20.6 | 284.7 | 50.7 |
| 2 6 −2 | 1.7281 | 52.94 | 2 | 982.3 | 15.5 | 259.7 | 42.1 |
| −5 6 4 | 1.7248 | 53.05 | 2 | 643.5 | 6.6 | 141.3 | 12.4 |
| 5 3 −1 | 1.7248 | 53.05 | 2 | 424.0 | 2.9 | 154.7 | 14.9 |
| 4 0 4 | 1.7174 | 53.30 | 2 | 639.6 | 6.5 | 125.6 | 9.7 |
| 1 3 −7 | 1.7094 | 53.57 | 2 | 854.6 | 11.5 | 237.8 | 34.7 |
| 2 3 −7 | 1.7021 | 53.82 | 2 | 533.9 | 4.4 | 96.8 | 5.7 |
| −3 3 7 | 1.6977 | 53.97 | 2 | 696.0 | 7.5 | 207.0 | 26.0 |
| 6 0 −6 | 1.6913 | 54.19 | 2 | 517.8 | 4.1 | 109.6 | 7.2 |
| 5 −6 2 | 1.6849 | 54.41 | 2 | 492.0 | 3.7 | 151.6 | 13.7 |
| 3 −6 4 | 1.6812 | 54.54 | 2 | 907.2 | 12.4 | 198.8 | 23.5 |
| 2 6 0 | 1.6787 | 54.63 | 2 | 529.9 | 4.2 | 117.3 | 8.2 |
| 0 3 −7 | 1.6749 | 54.76 | 2 | 528.3 | 4.2 | 96.0 | 5.5 |
| 1 6 2 | 1.6715 | 54.88 | 2 | 589.3 | 5.2 | 167.5 | 16.5 |
| −1 6 4 | 1.6644 | 55.14 | 2 | 867.4 | 11.1 | 184.4 | 19.9 |
| 5 3 −5 | 1.6628 | 55.20 | 2 | 509.8 | 3.8 | 118.0 | 8.1 |
| −7 3 5 | 1.6594 | 55.32 | 2 | 612.1 | 5.5 | 137.0 | 10.9 |
| 7 0 −2 | 1.6495 | 55.68 | 2 | 441.8 | 2.8 | 96.2 | 5.3 |
| −5 3 7 | 1.6459 | 55.81 | 2 | 502.9 | 3.6 | 97.0 | 5.4 |
| 7 0 −4 | 1.6448 | 55.85 | 2 | 433.0 | 2.7 | 149.8 | 12.9 |
| 2 6 −4 | 1.6444 | 55.86 | 2 | 645.5 | 5.9 | 128.9 | 9.5 |
| −6 6 4 | 1.6378 | 56.11 | 2 | 569.1 | 4.6 | 104.4 | 6.2 |
| 3 0 −8 | 1.6240 | 56.63 | 2 | 623.0 | 5.4 | 131.7 | 9.7 |
| 1 0 −8 | 1.5765 | 58.50 | 2 | 476.2 | 2.9 | 124.9 | 8.3 |
| 6 −3 3 | 1.5538 | 59.44 | 2 | 875.3 | 9.5 | 205.9 | 22.1 |
| −8 3 3 | 1.5515 | 59.54 | 2 | 963.1 | 11.5 | 220.3 | 25.2 |
| 6 3 −3 | 1.5505 | 59.58 | 2 | 776.4 | 7.4 | 167.6 | 14.6 |
| 4 3 3 | 1.5456 | 59.79 | 2 | 930.7 | 10.6 | 215.2 | 23.9 |
| 7 0 0 | 1.5423 | 59.93 | 2 | 915.4 | 10.2 | 216.7 | 24.1 |
| 7 0 −6 | 1.5309 | 60.42 | 2 | 711.8 | 6.1 | 155.8 | 12.3 |
| 3 0 6 | 1.5288 | 60.51 | 2 | 520.2 | 3.2 | 103.0 | 5.4 |
| 7 −6 0 | 1.5279 | 60.55 | 2 | 718.4 | 6.1 | 149.3 | 11.3 |
| 3 6 0 | 1.5206 | 60.87 | 2 | 591.7 | 4.1 | 117.2 | 6.9 |
| 0 0 8 | 1.5081 | 61.43 | 2 | 362.2 | 1.5 | 127.7 | 8.1 |
| 0 3 7 | 1.5035 | 61.64 | 2 | 577.4 | 3.8 | 120.2 | 7.1 |
| 6 3 −5 | 1.4995 | 61.82 | 2 | 588.0 | 3.9 | 131.1 | 8.4 |
| −8 3 5 | 1.4977 | 61.90 | 2 | 638.3 | 4.6 | 154.2 | 11.6 |
| 2 −6 6 | 1.4768 | 62.88 | 2 | 554.8 | 3.4 | 132.0 | 8.3 |
| 2 6 −6 | 1.4749 | 62.97 | 2 | 914.3 | 9.1 | 217.4 | 22.6 |
| −6 6 6 | 1.4651 | 63.44 | 2 | 883.8 | 8.4 | 213.2 | 21.5 |
| −2 6 6 | 1.4617 | 63.60 | 2 | 722.0 | 5.6 | 172.3 | 14.0 |
| 5 −3 5 | 1.4510 | 64.13 | 2 | 520.1 | 2.8 | 111.6 | 5.8 |
| 8 0 −4 | 1.4504 | 64.16 | 2 | 264.8 | 0.7 | 112.4 | 5.9 |
| 3 3 5 | 1.4424 | 64.56 | 2 | 634.5 | 4.2 | 145.5 | 9.8 |
| 8 0 −2 | 1.4363 | 64.87 | 2 | 667.9 | 4.6 | 143.9 | 9.5 |
| 1 0 8 | 1.4225 | 65.57 | 2 | 405.0 | 1.6 | 106.4 | 5.1 |
| 3 −6 6 | 1.4126 | 66.09 | 2 | 790.1 | 6.1 | 188.2 | 15.8 |
| 3 −3 7 | 1.4112 | 66.16 | 2 | 567.6 | 3.2 | 126.2 | 7.1 |
| −1 6 6 | 1.3983 | 66.86 | 2 | 643.7 | 4.0 | 152.2 | 10.2 |
| 7 −6 2 | 1.3980 | 66.87 | 2 | 513.6 | 2.5 | 117.9 | 6.1 |
| 3 6 2 | 1.3881 | 67.41 | 2 | 488.3 | 2.2 | 120.2 | 6.3 |
| 4 0 6 | 1.3836 | 67.66 | 2 | 378.7 | 1.3 | 138.6 | 8.3 |
| 7 −3 3 | 1.3794 | 67.90 | 2 | 348.0 | 1.1 | 129.2 | 7.2 |
| 5 −9 1 | 1.3658 | 68.67 | 2 | 697.6 | 4.4 | 194.1 | 15.9 |
| 2 −9 3 | 1.3658 | 68.67 | 2 | 294.4 | 0.8 | 111.9 | 5.3 |
| −1 9 1 | 1.3596 | 69.02 | 2 | 598.2 | 3.2 | 183.1 | 14.1 |
| −4 9 3 | 1.3583 | 69.10 | 2 | 372.9 | 1.2 | 110.9 | 5.2 |
| 3 −9 3 | 1.3557 | 69.25 | 2 | 675.2 | 4.1 | 157.9 | 10.4 |
| 7 3 −5 | 1.3546 | 69.31 | 2 | 711.7 | 4.5 | 172.8 | 12.5 |
| 1 −9 3 | 1.3543 | 69.33 | 2 | 733.2 | 4.8 | 170.3 | 12.1 |
| −9 3 5 | 1.3538 | 69.36 | 2 | 598.8 | 3.2 | 136.5 | 7.8 |
| −5 9 3 | 1.3485 | 69.67 | 2 | 727.3 | 4.7 | 171.6 | 12.2 |
| 6 −6 4 | 1.3482 | 69.69 | 2 | 598.4 | 3.1 | 132.3 | 7.3 |
| −3 9 3 | 1.3469 | 69.77 | 2 | 843.8 | 6.2 | 205.2 | 17.4 |
| −6 9 1 | 1.3459 | 69.83 | 2 | 482.8 | 2.0 | 143.5 | 8.5 |
| 0 9 −1 | 1.3442 | 69.92 | 2 | 513.1 | 2.3 | 131.6 | 7.2 |

### Ordering F2-20

DFT's static cell, in P1, has a = 12.403, b = 12.833 and c = 12.950 Å, with α = 90.3°, β = 110.1° and γ = 110.4°. The thermal strain comes from the learned potential's phonons in twelve strained cells. To first order it is the elastic compliance times Σ E·γ/V, where E is a mode's energy with its zero-point part, γ its Grüneisen tensor and V the volume. At 300 K that gives 0.69%, 0.57% and 0.49% along a, b and c. The cell then has a = 12.488, b = 12.906 and c = 13.014 Å, with α = 90.4°, β = 110.0° and γ = 110.4°, which is 1.8% larger in volume. The fractional coordinates are left as DFT's.

#### Thermal motion

An atom of mass m has U = Σ E·e·e*/(m·ω²), averaged over the mesh's wave vectors and summed over the branches, where E is a mode's energy with its zero-point part and e the atom's part of its eigenvector. These come from the learned potential's harmonic phonons, on a mesh of 6×6×6. A finite mesh misses a little of the longest waves' motion. At 300 K the distinct sites have the following, in Å², with B = 8π²U for the mean.

| Element and Wyckoff letter | x | y | z | Least U | Middle | Greatest | Mean U | B |
| --- | --- | --- | --- | --- | --- | --- | --- | --- |
| Zn a | 0.3684 | 0.2521 | 0.0441 | 0.0148 | 0.0223 | 0.0308 | 0.0226 | 1.79 |
| Zn a | 0.3382 | 0.1337 | 0.6033 | 0.0140 | 0.0196 | 0.0409 | 0.0248 | 1.96 |
| Zn a | 0.3423 | 0.4600 | 0.5915 | 0.0139 | 0.0206 | 0.0381 | 0.0242 | 1.91 |
| Zn a | 0.3637 | 0.7565 | 0.5491 | 0.0150 | 0.0217 | 0.0286 | 0.0218 | 1.72 |
| Zn a | 0.3720 | 0.5817 | 0.0488 | 0.0140 | 0.0214 | 0.0291 | 0.0215 | 1.70 |
| Zn a | 0.3710 | 0.9094 | 0.0379 | 0.0138 | 0.0215 | 0.0343 | 0.0232 | 1.83 |
| Br a | 0.1681 | 0.0800 | 0.4211 | 0.0145 | 0.0187 | 0.0193 | 0.0175 | 1.38 |
| Br a | 0.2995 | 0.6148 | 0.6647 | 0.0183 | 0.0204 | 0.0217 | 0.0201 | 1.59 |
| Br a | 0.7651 | 0.2784 | 0.0188 | 0.0145 | 0.0203 | 0.0208 | 0.0186 | 1.47 |
| Br a | 0.4336 | 0.5048 | 0.9161 | 0.0153 | 0.0217 | 0.0248 | 0.0206 | 1.63 |
| Br a | 0.5755 | 0.3797 | 0.1744 | 0.0152 | 0.0182 | 0.0227 | 0.0187 | 1.48 |
| Br a | 0.0221 | 0.6929 | 0.6500 | 0.0172 | 0.0192 | 0.0292 | 0.0219 | 1.73 |
| Br a | 0.8544 | 0.7927 | 0.8217 | 0.0138 | 0.0189 | 0.0251 | 0.0193 | 1.52 |
| Br a | 0.1741 | 0.4006 | 0.4145 | 0.0150 | 0.0186 | 0.0231 | 0.0189 | 1.49 |
| Br a | 0.2842 | 0.9566 | 0.6694 | 0.0167 | 0.0198 | 0.0341 | 0.0235 | 1.86 |
| Br a | 0.7656 | 0.6116 | 0.0192 | 0.0142 | 0.0198 | 0.0216 | 0.0185 | 1.46 |
| Br a | 0.4287 | 0.3211 | 0.4041 | 0.0150 | 0.0198 | 0.0262 | 0.0203 | 1.61 |
| Br a | 0.5611 | 0.2122 | 0.6683 | 0.0153 | 0.0232 | 0.0239 | 0.0208 | 1.64 |
| Br a | 0.0167 | 0.0359 | 0.6476 | 0.0163 | 0.0191 | 0.0242 | 0.0199 | 1.57 |
| Br a | 0.8527 | 0.1505 | 0.8216 | 0.0146 | 0.0187 | 0.0245 | 0.0192 | 1.52 |
| Br a | 0.1747 | 0.2545 | 0.9158 | 0.0133 | 0.0194 | 0.0233 | 0.0187 | 1.47 |
| Br a | 0.2859 | 0.2843 | 0.6737 | 0.0159 | 0.0175 | 0.0255 | 0.0196 | 1.55 |
| Br a | 0.7485 | 0.4278 | 0.5072 | 0.0129 | 0.0178 | 0.0230 | 0.0179 | 1.42 |
| Br a | 0.4321 | 0.1707 | 0.9152 | 0.0156 | 0.0233 | 0.0255 | 0.0215 | 1.70 |
| Br a | 0.5640 | 0.5366 | 0.6622 | 0.0152 | 0.0226 | 0.0277 | 0.0219 | 1.73 |
| Br a | 0.0239 | 0.3614 | 0.6460 | 0.0171 | 0.0197 | 0.0253 | 0.0207 | 1.63 |
| Br a | 0.8595 | 0.4755 | 0.8294 | 0.0135 | 0.0193 | 0.0198 | 0.0175 | 1.39 |
| Br a | 0.1727 | 0.5795 | 0.9174 | 0.0135 | 0.0181 | 0.0201 | 0.0172 | 1.36 |
| Br a | 0.3142 | 0.1171 | 0.1626 | 0.0147 | 0.0219 | 0.0304 | 0.0223 | 1.76 |
| Br a | 0.7459 | 0.7783 | 0.5118 | 0.0137 | 0.0184 | 0.0203 | 0.0175 | 1.38 |
| Br a | 0.4294 | 0.9981 | 0.4013 | 0.0142 | 0.0172 | 0.0246 | 0.0187 | 1.48 |
| Br a | 0.5679 | 0.8829 | 0.6662 | 0.0150 | 0.0242 | 0.0290 | 0.0227 | 1.79 |
| Br a | 0.0342 | 0.2000 | 0.1539 | 0.0175 | 0.0196 | 0.0311 | 0.0227 | 1.79 |
| Br a | 0.8372 | 0.2915 | 0.3180 | 0.0135 | 0.0191 | 0.0201 | 0.0176 | 1.39 |
| Br a | 0.1716 | 0.9034 | 0.9145 | 0.0138 | 0.0193 | 0.0219 | 0.0183 | 1.45 |
| Br a | 0.3005 | 0.4533 | 0.1656 | 0.0158 | 0.0215 | 0.0291 | 0.0221 | 1.75 |
| Br a | 0.7442 | 0.1058 | 0.5024 | 0.0122 | 0.0169 | 0.0208 | 0.0166 | 1.31 |
| Br a | 0.4303 | 0.8323 | 0.9056 | 0.0153 | 0.0236 | 0.0266 | 0.0219 | 1.73 |
| Br a | 0.5727 | 0.7164 | 0.1747 | 0.0136 | 0.0195 | 0.0272 | 0.0201 | 1.59 |
| Br a | 0.0360 | 0.5382 | 0.1529 | 0.0171 | 0.0184 | 0.0256 | 0.0204 | 1.61 |
| Br a | 0.8460 | 0.6470 | 0.3274 | 0.0139 | 0.0188 | 0.0224 | 0.0183 | 1.45 |
| Br a | 0.1709 | 0.7574 | 0.4200 | 0.0137 | 0.0207 | 0.0229 | 0.0191 | 1.51 |
| Br a | 0.3077 | 0.7848 | 0.1634 | 0.0158 | 0.0217 | 0.0286 | 0.0220 | 1.74 |
| Br a | 0.7594 | 0.9409 | 0.0126 | 0.0152 | 0.0200 | 0.0241 | 0.0198 | 1.56 |
| Br a | 0.4166 | 0.6716 | 0.4093 | 0.0151 | 0.0187 | 0.0238 | 0.0192 | 1.52 |
| Br a | 0.5747 | 0.0408 | 0.1710 | 0.0140 | 0.0182 | 0.0202 | 0.0175 | 1.38 |
| Br a | 0.0372 | 0.8666 | 0.1530 | 0.0178 | 0.0206 | 0.0284 | 0.0223 | 1.76 |
| Br a | 0.8450 | 0.9667 | 0.3264 | 0.0125 | 0.0171 | 0.0211 | 0.0169 | 1.33 |
| La a | 0.0024 | 0.1931 | 0.4802 | 0.0105 | 0.0113 | 0.0244 | 0.0154 | 1.21 |
| La a | 0.0211 | 0.3614 | 0.9938 | 0.0110 | 0.0120 | 0.0221 | 0.0150 | 1.19 |
| La a | 0.0102 | 0.8582 | 0.4960 | 0.0104 | 0.0121 | 0.0232 | 0.0152 | 1.20 |
| La a | 0.5834 | 0.8830 | 0.3534 | 0.0106 | 0.0125 | 0.0229 | 0.0153 | 1.21 |
| Ce a | 0.0183 | 0.6987 | 0.9919 | 0.0112 | 0.0131 | 0.0230 | 0.0158 | 1.25 |
| Ce a | 0.5749 | 0.2144 | 0.3466 | 0.0107 | 0.0121 | 0.0196 | 0.0141 | 1.12 |
| Pb a | 0.0050 | 0.0244 | 0.9893 | 0.0155 | 0.0230 | 0.0325 | 0.0237 | 1.87 |
| Pb a | 0.9947 | 0.5217 | 0.4810 | 0.0154 | 0.0196 | 0.0311 | 0.0220 | 1.74 |
| Pb a | 0.6175 | 0.7222 | 0.8607 | 0.0192 | 0.0201 | 0.0297 | 0.0230 | 1.82 |
| Pb a | 0.6149 | 0.0594 | 0.8601 | 0.0199 | 0.0230 | 0.0319 | 0.0249 | 1.97 |
| Pb a | 0.6188 | 0.3909 | 0.8688 | 0.0187 | 0.0202 | 0.0303 | 0.0231 | 1.82 |
| Pb a | 0.5987 | 0.5459 | 0.3659 | 0.0162 | 0.0271 | 0.0367 | 0.0266 | 2.10 |

| T (K) | Mean U of Zn | Mean U of Br | Mean U of La | Mean U of Ce | Mean U of Pb |
| --- | --- | --- | --- | --- | --- |
| 0 | 0.0029 | 0.0025 | 0.0016 | 0.0016 | 0.0019 |
| 100 | 0.0082 | 0.0070 | 0.0053 | 0.0052 | 0.0081 |
| 200 | 0.0155 | 0.0133 | 0.0102 | 0.0101 | 0.0160 |
| 300 | 0.0230 | 0.0197 | 0.0152 | 0.0150 | 0.0239 |
| 400 | 0.0306 | 0.0262 | 0.0203 | 0.0199 | 0.0318 |
| 600 | 0.0457 | 0.0392 | 0.0303 | 0.0298 | 0.0477 |
| 900 | 0.0685 | 0.0588 | 0.0455 | 0.0446 | 0.0715 |

#### The strongest X-ray line, worked through

For 1 0 −2, d = 6.3765 Å, so 2θ = 13.88° and sin θ/λ = 0.0784 per Å. Each element's sum is over its atoms in the calculated cell of 60, and holds their phases and thermal factors.

| Element | f (electrons) | Sum, real part | Imaginary part |
| --- | --- | --- | --- |
| Zn | 28.65 | 0.482 | 5.432 |
| Br | 33.35 | −0.920 | −0.246 |
| La | 53.51 | 3.610 | −0.115 |
| Ce | 54.57 | 1.695 | −0.458 |
| Pb | 79.17 | 4.880 | −2.240 |

Adding f times each sum gives |F| = 657.9 electrons. The line's strength is |F|² times the number of equivalent reflections, 2, times the Lorentz and polarisation factor (1 + cos²2θ)/(sin²θ·cos θ) = 134.1. Neutrons have the same form without the factor 1 + cos²2θ.

#### Lines

From 2θ = 3.1° to 70°, 248 distinct reflections reach 1% of the strongest for X-rays or for neutrons. These are the 150 strongest. Reflections that overlap are listed apart.

| h k l | d (Å) | 2θ (°) | Equivalents | X-ray F (electrons) | X-ray strength (strongest = 100) | Neutron F (fm) | Neutron strength (strongest = 100) |
| --- | --- | --- | --- | --- | --- | --- | --- |
| 1 0 0 | 10.8908 | 8.11 | 2 | 103.1 | 7.3 | 16.3 | 5.4 |
| 1 0 −2 | 6.3765 | 13.88 | 2 | 657.9 | 100.0 | 80.5 | 45.5 |
| 0 0 2 | 6.0536 | 14.62 | 2 | 495.0 | 50.9 | 63.8 | 25.8 |
| 2 0 0 | 5.4454 | 16.26 | 2 | 383.6 | 24.6 | 33.9 | 5.9 |
| 1 0 2 | 4.6203 | 19.19 | 2 | 270.6 | 8.7 | 31.2 | 3.6 |
| −1 3 1 | 4.0417 | 21.97 | 2 | 373.0 | 12.5 | 52.4 | 7.8 |
| −2 3 1 | 3.9595 | 22.44 | 2 | 248.3 | 5.3 | 20.9 | 1.2 |
| 3 0 −2 | 3.7853 | 23.48 | 2 | 437.3 | 15.0 | 36.9 | 3.4 |
| 2 −3 1 | 3.6712 | 24.22 | 2 | 467.4 | 16.0 | 42.8 | 4.3 |
| 0 3 1 | 3.6391 | 24.44 | 2 | 391.9 | 11.0 | 26.8 | 1.7 |
| 3 0 0 | 3.6303 | 24.50 | 2 | 463.4 | 15.4 | 56.8 | 7.5 |
| −3 3 1 | 3.4666 | 25.68 | 2 | 92.6 | 0.6 | 44.0 | 4.1 |
| 2 0 2 | 3.4656 | 25.68 | 2 | 359.8 | 8.4 | 18.4 | 0.7 |
| 1 3 −1 | 3.4564 | 25.75 | 2 | 227.9 | 3.3 | 20.7 | 0.9 |
| 1 0 −4 | 3.2387 | 27.52 | 2 | 116.7 | 0.8 | 55.0 | 5.6 |
| 2 0 −4 | 3.1883 | 27.96 | 2 | 305.2 | 5.0 | 97.8 | 17.2 |
| 3 −3 1 | 3.0897 | 28.87 | 2 | 921.3 | 42.9 | 195.0 | 64.3 |
| 0 3 −3 | 3.0655 | 29.11 | 2 | 646.1 | 20.7 | 154.8 | 39.9 |
| 1 3 1 | 3.0618 | 29.14 | 2 | 844.4 | 35.3 | 185.1 | 56.9 |
| −2 3 3 | 3.0436 | 29.32 | 2 | 752.2 | 27.7 | 174.9 | 50.2 |
| 0 0 4 | 3.0268 | 29.49 | 2 | 502.1 | 12.2 | 114.5 | 21.3 |
| 1 −3 3 | 2.9570 | 30.20 | 2 | 1116.1 | 57.2 | 203.2 | 64.1 |
| 1 3 −3 | 2.9448 | 30.33 | 2 | 1300.0 | 76.9 | 239.5 | 88.4 |
| −3 3 3 | 2.9329 | 30.45 | 2 | 1285.1 | 74.5 | 237.8 | 86.4 |
| −1 3 3 | 2.9297 | 30.49 | 2 | 1019.8 | 46.8 | 178.0 | 48.3 |
| 4 0 −2 | 2.9150 | 30.64 | 2 | 1203.6 | 64.5 | 255.2 | 98.4 |
| 3 0 −4 | 2.9076 | 30.72 | 2 | 591.1 | 15.5 | 102.8 | 15.9 |
| −4 3 1 | 2.8927 | 30.89 | 2 | 556.3 | 13.5 | 117.8 | 20.7 |
| 2 3 −1 | 2.8796 | 31.03 | 2 | 773.5 | 25.9 | 160.4 | 37.9 |
| 4 0 0 | 2.7227 | 32.87 | 2 | 488.9 | 9.1 | 94.3 | 11.8 |
| 3 0 2 | 2.7062 | 33.07 | 2 | 917.5 | 31.8 | 226.4 | 67.1 |
| 2 −3 3 | 2.6804 | 33.40 | 2 | 716.6 | 19.0 | 131.1 | 22.1 |
| 1 0 4 | 2.6742 | 33.48 | 2 | 962.0 | 34.0 | 172.7 | 38.2 |
| 2 3 −3 | 2.6623 | 33.64 | 2 | 218.4 | 1.7 | 82.8 | 8.7 |
| −4 3 3 | 2.6591 | 33.68 | 2 | 122.1 | 0.5 | 55.6 | 3.9 |
| 0 3 3 | 2.6544 | 33.74 | 2 | 809.6 | 23.7 | 156.0 | 30.7 |
| 4 −3 1 | 2.5635 | 34.97 | 2 | 817.8 | 22.4 | 147.8 | 25.8 |
| 2 3 1 | 2.5426 | 35.27 | 2 | 774.2 | 19.7 | 133.1 | 20.6 |
| 4 0 −4 | 2.5396 | 35.31 | 2 | 782.3 | 20.0 | 131.0 | 19.9 |
| −5 3 1 | 2.4066 | 37.34 | 2 | 881.6 | 22.5 | 155.5 | 25.3 |
| 3 3 −1 | 2.3949 | 37.52 | 2 | 797.1 | 18.2 | 136.8 | 19.4 |
| −5 3 3 | 2.3348 | 38.53 | 2 | 623.6 | 10.5 | 117.2 | 13.6 |
| 3 3 −3 | 2.3331 | 38.56 | 2 | 572.0 | 8.8 | 100.5 | 10.0 |
| 2 0 4 | 2.3102 | 38.96 | 2 | 518.9 | 7.1 | 96.3 | 9.0 |
| −2 3 5 | 2.1996 | 41.00 | 2 | 544.8 | 7.0 | 93.3 | 7.7 |
| 5 0 0 | 2.1782 | 41.42 | 2 | 831.6 | 15.9 | 154.6 | 20.8 |
| 2 0 −6 | 2.1690 | 41.60 | 2 | 473.2 | 5.1 | 62.2 | 3.3 |
| 2 3 −5 | 2.1509 | 41.97 | 2 | 802.6 | 14.4 | 144.9 | 17.8 |
| 2 −6 0 | 2.1509 | 41.97 | 2 | 1587.9 | 56.3 | 343.1 | 100.0 |
| 5 −3 1 | 2.1494 | 42.00 | 2 | 710.0 | 11.2 | 136.1 | 15.7 |
| −4 3 5 | 2.1422 | 42.15 | 2 | 667.5 | 9.9 | 109.8 | 10.2 |
| 3 3 1 | 2.1341 | 42.32 | 2 | 794.7 | 13.9 | 160.5 | 21.6 |
| 3 0 −6 | 2.1255 | 42.50 | 2 | 437.0 | 4.1 | 102.1 | 8.7 |
| 1 −3 5 | 2.1185 | 42.64 | 2 | 575.1 | 7.1 | 93.7 | 7.2 |
| −1 3 5 | 2.1018 | 43.00 | 2 | 412.2 | 3.6 | 51.6 | 2.2 |
| 4 −3 3 | 2.0438 | 44.28 | 2 | 640.9 | 8.1 | 108.7 | 9.1 |
| 1 −6 2 | 2.0416 | 44.33 | 2 | 614.7 | 7.5 | 104.4 | 8.4 |
| −3 6 2 | 2.0346 | 44.49 | 2 | 500.4 | 4.9 | 69.8 | 3.7 |
| −6 3 3 | 2.0314 | 44.57 | 2 | 481.9 | 4.5 | 69.6 | 3.7 |
| 4 3 −3 | 2.0277 | 44.65 | 2 | 605.7 | 7.1 | 102.8 | 8.1 |
| 2 3 3 | 2.0271 | 44.67 | 2 | 488.3 | 4.6 | 72.9 | 4.0 |
| 0 0 6 | 2.0179 | 44.88 | 2 | 744.0 | 10.6 | 151.5 | 17.3 |
| 4 0 −6 | 2.0122 | 45.02 | 2 | 1187.2 | 26.9 | 258.6 | 50.2 |
| −5 3 5 | 2.0047 | 45.19 | 2 | 423.2 | 3.4 | 104.6 | 8.2 |
| 2 −3 5 | 1.9659 | 46.14 | 2 | 392.8 | 2.8 | 99.5 | 7.1 |
| 0 3 5 | 1.9502 | 46.53 | 2 | 405.7 | 2.9 | 100.8 | 7.2 |
| 1 0 6 | 1.8653 | 48.78 | 2 | 951.7 | 14.4 | 207.7 | 28.2 |
| 5 0 2 | 1.8453 | 49.35 | 2 | 823.6 | 10.5 | 184.8 | 21.9 |
| 4 3 −5 | 1.8380 | 49.56 | 2 | 260.3 | 1.0 | 121.2 | 9.4 |
| −6 3 5 | 1.8362 | 49.61 | 2 | 170.0 | 0.4 | 102.0 | 6.6 |
| 1 −6 4 | 1.7983 | 50.73 | 2 | 199.8 | 0.6 | 81.7 | 4.1 |
| 3 −3 5 | 1.7916 | 50.93 | 2 | 351.9 | 1.8 | 145.6 | 12.9 |
| 0 6 −4 | 1.7878 | 51.05 | 2 | 159.8 | 0.4 | 75.4 | 3.5 |
| −3 6 4 | 1.7853 | 51.12 | 2 | 83.1 | 0.1 | 74.9 | 3.4 |
| 5 −3 3 | 1.7823 | 51.21 | 2 | 271.6 | 1.1 | 80.1 | 3.9 |
| 1 3 5 | 1.7780 | 51.35 | 2 | 412.7 | 2.4 | 156.2 | 14.7 |
| 5 3 −3 | 1.7690 | 51.63 | 2 | 346.3 | 1.7 | 86.5 | 4.5 |
| 2 −6 4 | 1.7610 | 51.88 | 2 | 554.9 | 4.3 | 146.3 | 12.7 |
| −2 6 4 | 1.7456 | 52.37 | 2 | 401.8 | 2.2 | 117.2 | 8.0 |
| −7 3 1 | 1.7420 | 52.49 | 2 | 389.9 | 2.0 | 150.1 | 13.1 |
| 5 3 −1 | 1.7344 | 52.74 | 2 | 422.7 | 2.4 | 159.3 | 14.6 |
| −6 6 2 | 1.7333 | 52.77 | 2 | 1058.8 | 14.9 | 262.9 | 39.7 |
| 4 0 4 | 1.7328 | 52.79 | 2 | 618.2 | 5.1 | 122.2 | 8.6 |
| 1 6 −4 | 1.7319 | 52.82 | 2 | 486.6 | 3.1 | 95.0 | 5.2 |
| 2 6 −2 | 1.7282 | 52.94 | 2 | 996.2 | 13.1 | 257.7 | 38.0 |
| −5 6 4 | 1.7265 | 53.00 | 2 | 507.9 | 3.4 | 109.6 | 6.9 |
| 1 3 −7 | 1.7093 | 53.57 | 2 | 778.8 | 7.8 | 227.0 | 28.9 |
| 2 3 −7 | 1.7006 | 53.87 | 2 | 463.0 | 2.7 | 80.5 | 3.6 |
| −3 3 7 | 1.6999 | 53.89 | 2 | 679.8 | 5.9 | 207.4 | 23.9 |
| 6 0 −6 | 1.6931 | 54.13 | 2 | 517.7 | 3.4 | 120.1 | 8.0 |
| 5 −6 2 | 1.6916 | 54.18 | 2 | 537.9 | 3.6 | 166.3 | 15.2 |
| 3 −6 4 | 1.6842 | 54.43 | 2 | 862.1 | 9.2 | 188.0 | 19.3 |
| 2 6 0 | 1.6820 | 54.51 | 2 | 498.4 | 3.1 | 115.0 | 7.2 |
| 0 3 −7 | 1.6769 | 54.69 | 2 | 524.9 | 3.4 | 91.9 | 4.6 |
| 1 6 2 | 1.6762 | 54.72 | 2 | 602.1 | 4.4 | 174.2 | 16.4 |
| −1 6 4 | 1.6680 | 55.01 | 2 | 847.5 | 8.7 | 179.1 | 17.2 |
| −2 3 7 | 1.6666 | 55.06 | 2 | 485.8 | 2.9 | 78.2 | 3.3 |
| −7 3 5 | 1.6639 | 55.16 | 2 | 629.2 | 4.8 | 139.2 | 10.4 |
| 5 3 −5 | 1.6638 | 55.16 | 2 | 609.9 | 4.5 | 140.3 | 10.5 |
| 7 0 −2 | 1.6608 | 55.27 | 2 | 323.9 | 1.3 | 81.7 | 3.6 |
| 7 0 −4 | 1.6518 | 55.59 | 2 | 303.5 | 1.1 | 118.9 | 7.5 |
| −5 3 7 | 1.6468 | 55.78 | 2 | 476.1 | 2.7 | 87.8 | 4.1 |
| 2 6 −4 | 1.6423 | 55.94 | 2 | 653.7 | 5.0 | 129.6 | 8.8 |
| −6 6 4 | 1.6403 | 56.02 | 2 | 605.4 | 4.3 | 113.1 | 6.7 |
| 3 0 −8 | 1.6244 | 56.62 | 2 | 674.5 | 5.2 | 146.2 | 11.0 |
| 1 0 −8 | 1.5801 | 58.35 | 2 | 432.3 | 2.0 | 107.7 | 5.7 |
| 6 −3 3 | 1.5673 | 58.87 | 2 | 818.8 | 7.0 | 193.5 | 18.1 |
| −8 3 3 | 1.5604 | 59.16 | 2 | 798.8 | 6.5 | 180.6 | 15.7 |
| 4 3 3 | 1.5575 | 59.28 | 2 | 886.9 | 8.0 | 208.4 | 20.8 |
| 6 3 −3 | 1.5565 | 59.33 | 2 | 683.2 | 4.8 | 146.6 | 10.3 |
| 7 0 0 | 1.5558 | 59.35 | 2 | 863.7 | 7.6 | 211.2 | 21.3 |
| 3 0 6 | 1.5401 | 60.02 | 2 | 535.3 | 2.8 | 107.6 | 5.4 |
| 7 −6 0 | 1.5359 | 60.20 | 2 | 666.4 | 4.4 | 139.1 | 9.0 |
| 7 0 −6 | 1.5338 | 60.29 | 2 | 622.9 | 3.8 | 129.2 | 7.8 |
| 3 6 0 | 1.5251 | 60.67 | 2 | 560.6 | 3.0 | 108.4 | 5.4 |
| 0 0 8 | 1.5134 | 61.19 | 2 | 285.1 | 0.8 | 108.8 | 5.4 |
| 0 3 7 | 1.5102 | 61.34 | 2 | 465.2 | 2.0 | 90.7 | 3.7 |
| −8 3 5 | 1.5030 | 61.66 | 2 | 530.9 | 2.6 | 131.6 | 7.8 |
| 6 3 −5 | 1.5019 | 61.71 | 2 | 524.0 | 2.6 | 124.7 | 7.0 |
| 2 −6 6 | 1.4785 | 62.80 | 2 | 527.6 | 2.5 | 122.5 | 6.6 |
| 2 6 −6 | 1.4724 | 63.09 | 2 | 881.0 | 6.9 | 210.9 | 19.4 |
| −6 6 6 | 1.4664 | 63.38 | 2 | 822.3 | 6.0 | 198.1 | 17.0 |
| −2 6 6 | 1.4648 | 63.45 | 2 | 675.4 | 4.0 | 157.5 | 10.7 |
| 5 −3 5 | 1.4622 | 63.58 | 2 | 457.7 | 1.8 | 103.9 | 4.6 |
| 8 0 −4 | 1.4575 | 63.81 | 2 | 248.8 | 0.5 | 105.9 | 4.8 |
| 3 3 5 | 1.4529 | 64.04 | 2 | 548.0 | 2.6 | 126.6 | 6.8 |
| 8 0 −2 | 1.4466 | 64.35 | 2 | 572.5 | 2.8 | 124.2 | 6.5 |
| 1 0 8 | 1.4292 | 65.23 | 2 | 347.2 | 1.0 | 91.9 | 3.5 |
| 3 −3 7 | 1.4187 | 65.77 | 2 | 551.1 | 2.5 | 123.8 | 6.3 |
| 3 −6 6 | 1.4161 | 65.91 | 2 | 783.9 | 5.0 | 189.0 | 14.6 |
| 1 3 7 | 1.4100 | 66.23 | 2 | 432.5 | 1.5 | 90.9 | 3.4 |
| 7 −6 2 | 1.4066 | 66.41 | 2 | 572.6 | 2.6 | 135.3 | 7.4 |
| −1 6 6 | 1.4024 | 66.63 | 2 | 667.7 | 3.5 | 158.2 | 10.1 |
| 4 0 6 | 1.3948 | 67.04 | 2 | 430.9 | 1.4 | 149.7 | 9.0 |
| 3 6 2 | 1.3944 | 67.06 | 2 | 559.6 | 2.4 | 139.4 | 7.8 |
| 7 −3 3 | 1.3918 | 67.21 | 2 | 277.4 | 0.6 | 100.8 | 4.1 |
| 7 3 −3 | 1.3830 | 67.70 | 2 | 406.5 | 1.3 | 102.2 | 4.1 |
| 5 −9 1 | 1.3670 | 68.60 | 2 | 642.3 | 3.1 | 177.7 | 12.2 |
| 2 −9 3 | 1.3644 | 68.75 | 2 | 272.9 | 0.6 | 98.8 | 3.8 |
| −1 9 1 | 1.3597 | 69.02 | 2 | 550.8 | 2.2 | 166.9 | 10.7 |
| −9 3 5 | 1.3595 | 69.03 | 2 | 634.0 | 3.0 | 147.8 | 8.4 |
| −4 9 3 | 1.3586 | 69.08 | 2 | 385.2 | 1.1 | 115.2 | 5.1 |
| 7 3 −5 | 1.3580 | 69.12 | 2 | 705.5 | 3.6 | 171.0 | 11.2 |
| 6 −6 4 | 1.3559 | 69.24 | 2 | 560.0 | 2.3 | 123.8 | 5.9 |
| 3 −9 3 | 1.3552 | 69.28 | 2 | 688.3 | 3.5 | 163.0 | 10.2 |
| 1 −9 3 | 1.3525 | 69.44 | 2 | 749.5 | 4.1 | 174.1 | 11.6 |
| −5 9 3 | 1.3490 | 69.64 | 2 | 738.1 | 3.9 | 174.0 | 11.5 |
| −6 9 1 | 1.3475 | 69.73 | 2 | 391.4 | 1.1 | 117.2 | 5.2 |
| −3 9 3 | 1.3472 | 69.75 | 2 | 777.4 | 4.3 | 183.0 | 12.7 |
| 0 9 −1 | 1.3435 | 69.97 | 2 | 462.6 | 1.5 | 121.2 | 5.5 |

### Limits

As a test, six supercells were drawn from the harmonic phonons' own distribution of displacements, with zero-point motion. This is the rms force that the harmonic constants miss in them, as a share of the whole, at the first of 100, 300 and 600 K where it passes 40%. A large share need not shift an element's mean frequency much.

| T (K) | All atoms of ordering S5 | Zn | Br | La | Ce | Pb |
| --- | --- | --- | --- | --- | --- | --- |
| 300 | 32% | 34% | 30% | 25% | 27% | 43% |
| 600 | 42% | 43% | 39% | 39% | 47% | 51% |

| T (K) | All atoms of ordering F2-20 | Zn | Br | La | Ce | Pb |
| --- | --- | --- | --- | --- | --- | --- |
| 300 | 32% | 35% | 30% | 28% | 30% | 40% |
| 600 | 41% | 47% | 40% | 39% | 39% | 45% |

Texture, absorption, anomalous scattering and diffuse scattering are left out. Each ordering is periodic, so lines that come only from its order would be weaker, broader or absent in a disordered sample. The neutron pattern is the nuclei's alone, with no magnetic lines. With the force constants interpolated between the supercell's own wave vectors, ordering S5 has imaginary modes down to 0.29i THz, which are left out of any sum that meets them. At q = (0, 0, 2/5) in the conventional cell's reciprocal axes, interpolation gives 0.29i THz, and a supercell that holds that wave vector gives 0.35 THz. So that mode is an artefact of the interpolation. In ordering S5 42% of the rms force at 600 K isn't harmonic, so its values at that temperature and above are rough. For Pb in ordering S5 43% of the rms force isn't harmonic at 300 K, so that element's motion is rough from there. In ordering F2-20 41% of the rms force at 600 K isn't harmonic, so its values at that temperature and above are rough. For Pb in ordering F2-20 40% of the rms force isn't harmonic at 300 K, so that element's motion is rough from there. No separate long-range electric term is added to the phonons, so the splitting of longitudinal from transverse optical modes is missing at Γ and rough near it.



Further known sources of error: the form of the fit or interpolation.

## Local structure and the atoms' vibrations of polymorph F2

The phonons here are calculated in the learned interatomic potential that was used for the structure search.

Total scattering and X-ray absorption fine structure see distances between atoms, blurred by vibration. Neighbours tend to move together, so the blur is less than their separate motions would give. For two atoms joined by the unit vector d, the mean square relative displacement is σ² = d·U₁·d + d·U₂·d − 2⟨(d·u₁)(d·u₂)⟩, where U is an atom's own mean square displacement and the last term is summed over all the phonons with their phases.

Polymorph F2 is an ensemble of orderings. This covers ordering S5 (P1, 60 atoms) and ordering F2-20 (P1, 60 atoms), which stand for 53% and 44% of its weight at 300 K, each for itself and for any uncalculated orderings that are assigned to it.

### Ordering S5

The phonons are the learned potential's, from a supercell of 240 atoms and a mesh of 6×6×6 wave vectors. Distances are those of its static structure, with no thermal expansion.

#### Near contacts

Each row is a set of contacts that symmetry makes equal, in the first shell of its two elements. Two elements are listed if their shortest distance is within 1.25 times the larger of their nearest-neighbour distances. A shell ends at the widest gap in their distances that begins within 1.35 times the shortest. σ² is in Å². The last column is the share of the two atoms' separate motion at 300 K that their moving together removes.

| Pair | Length (Å) | In the primitive cell | σ² at 20 K | σ² at 100 K | σ² at 200 K | σ² at 300 K | σ² at 450 K | σ² at 600 K | Correlation |
| --- | --- | --- | --- | --- | --- | --- | --- | --- | --- |
| Zn–Br | 2.387 | 1 | 0.0021 | 0.0024 | 0.0034 | 0.0047 | 0.0068 | 0.0089 | 89% |
| Zn–Br | 2.387 | 1 | 0.0021 | 0.0024 | 0.0034 | 0.0047 | 0.0067 | 0.0088 | 89% |
| Zn–Br | 2.387 | 1 | 0.0021 | 0.0024 | 0.0034 | 0.0047 | 0.0067 | 0.0089 | 89% |
| Zn–Br | 2.387 | 1 | 0.0021 | 0.0024 | 0.0034 | 0.0047 | 0.0068 | 0.0089 | 90% |
| Zn–Br | 2.387 | 1 | 0.0021 | 0.0024 | 0.0034 | 0.0047 | 0.0068 | 0.0089 | 90% |
| Zn–Br | 2.387 | 1 | 0.0021 | 0.0024 | 0.0034 | 0.0047 | 0.0067 | 0.0088 | 90% |
| Zn–Br | 2.415 | 1 | 0.0023 | 0.0027 | 0.0039 | 0.0054 | 0.0078 | 0.0102 | 83% |
| Zn–Br | 2.416 | 1 | 0.0023 | 0.0027 | 0.0039 | 0.0054 | 0.0079 | 0.0103 | 83% |
| Zn–Br | 2.416 | 1 | 0.0023 | 0.0027 | 0.0039 | 0.0054 | 0.0079 | 0.0103 | 83% |
| Zn–Br | 2.416 | 1 | 0.0023 | 0.0027 | 0.0039 | 0.0054 | 0.0078 | 0.0103 | 83% |
| Zn–Br | 2.417 | 1 | 0.0023 | 0.0027 | 0.0039 | 0.0055 | 0.0079 | 0.0104 | 83% |
| Zn–Br | 2.417 | 1 | 0.0023 | 0.0027 | 0.0039 | 0.0055 | 0.0079 | 0.0104 | 83% |
| Zn–Br | 2.433 | 1 | 0.0026 | 0.0032 | 0.0049 | 0.0070 | 0.0101 | 0.0134 | 86% |
| Zn–Br | 2.433 | 1 | 0.0026 | 0.0032 | 0.0049 | 0.0070 | 0.0101 | 0.0134 | 86% |
| Zn–Br | 2.434 | 1 | 0.0026 | 0.0032 | 0.0050 | 0.0070 | 0.0102 | 0.0135 | 86% |
| Zn–Br | 2.435 | 1 | 0.0026 | 0.0032 | 0.0050 | 0.0070 | 0.0102 | 0.0135 | 85% |
| Zn–Br | 2.435 | 1 | 0.0026 | 0.0032 | 0.0050 | 0.0070 | 0.0103 | 0.0135 | 86% |
| Zn–Br | 2.435 | 1 | 0.0026 | 0.0032 | 0.0050 | 0.0070 | 0.0103 | 0.0135 | 86% |
| Zn–Br | 2.492 | 1 | 0.0027 | 0.0035 | 0.0056 | 0.0079 | 0.0116 | 0.0153 | 78% |
| Zn–Br | 2.493 | 1 | 0.0027 | 0.0035 | 0.0056 | 0.0080 | 0.0117 | 0.0154 | 78% |
| Zn–Br | 2.494 | 1 | 0.0027 | 0.0036 | 0.0057 | 0.0080 | 0.0117 | 0.0155 | 78% |
| Zn–Br | 2.494 | 1 | 0.0027 | 0.0036 | 0.0057 | 0.0080 | 0.0118 | 0.0155 | 77% |
| Zn–Br | 2.494 | 1 | 0.0027 | 0.0036 | 0.0056 | 0.0080 | 0.0117 | 0.0154 | 78% |
| Zn–Br | 2.494 | 1 | 0.0028 | 0.0036 | 0.0057 | 0.0080 | 0.0117 | 0.0155 | 78% |
| La–Br | 2.949 | 1 | 0.0023 | 0.0030 | 0.0049 | 0.0071 | 0.0104 | 0.0137 | 79% |
| La–Br | 2.950 | 1 | 0.0023 | 0.0030 | 0.0049 | 0.0071 | 0.0104 | 0.0138 | 79% |
| La–Br | 2.951 | 1 | 0.0023 | 0.0030 | 0.0050 | 0.0071 | 0.0105 | 0.0139 | 79% |
| La–Br | 2.951 | 1 | 0.0023 | 0.0031 | 0.0050 | 0.0072 | 0.0106 | 0.0141 | 79% |
| La–Br | 2.951 | 1 | 0.0023 | 0.0031 | 0.0050 | 0.0072 | 0.0106 | 0.0140 | 79% |
| La–Br | 2.951 | 1 | 0.0023 | 0.0030 | 0.0050 | 0.0072 | 0.0105 | 0.0140 | 79% |
| La–Br | 2.953 | 1 | 0.0023 | 0.0031 | 0.0050 | 0.0072 | 0.0106 | 0.0140 | 79% |
| La–Br | 2.954 | 1 | 0.0023 | 0.0031 | 0.0051 | 0.0073 | 0.0107 | 0.0141 | 78% |
| La–Br | 3.077 | 1 | 0.0027 | 0.0041 | 0.0072 | 0.0105 | 0.0155 | 0.0205 | 66% |
| La–Br | 3.078 | 1 | 0.0027 | 0.0042 | 0.0072 | 0.0105 | 0.0155 | 0.0206 | 65% |
| La–Br | 3.078 | 1 | 0.0027 | 0.0042 | 0.0072 | 0.0105 | 0.0155 | 0.0206 | 65% |
| La–Br | 3.079 | 1 | 0.0027 | 0.0042 | 0.0072 | 0.0105 | 0.0156 | 0.0206 | 65% |
| La–Br | 3.081 | 1 | 0.0027 | 0.0042 | 0.0073 | 0.0106 | 0.0157 | 0.0208 | 67% |
| La–Br | 3.081 | 1 | 0.0027 | 0.0042 | 0.0073 | 0.0106 | 0.0157 | 0.0208 | 67% |
| La–Br | 3.082 | 1 | 0.0027 | 0.0042 | 0.0073 | 0.0106 | 0.0156 | 0.0208 | 67% |
| La–Br | 3.082 | 1 | 0.0027 | 0.0042 | 0.0073 | 0.0106 | 0.0157 | 0.0208 | 67% |
| La–Br | 3.083 | 1 | 0.0027 | 0.0042 | 0.0073 | 0.0106 | 0.0156 | 0.0208 | 70% |
| La–Br | 3.085 | 1 | 0.0027 | 0.0042 | 0.0073 | 0.0106 | 0.0157 | 0.0209 | 70% |
| La–Br | 3.086 | 1 | 0.0027 | 0.0042 | 0.0073 | 0.0107 | 0.0158 | 0.0210 | 69% |
| La–Br | 3.087 | 1 | 0.0027 | 0.0042 | 0.0074 | 0.0107 | 0.0159 | 0.0211 | 70% |
| La–Br | 3.107 | 1 | 0.0029 | 0.0048 | 0.0085 | 0.0124 | 0.0184 | 0.0244 | 63% |
| La–Br | 3.108 | 1 | 0.0029 | 0.0048 | 0.0085 | 0.0124 | 0.0184 | 0.0245 | 63% |
| La–Br | 3.108 | 1 | 0.0029 | 0.0048 | 0.0084 | 0.0123 | 0.0183 | 0.0243 | 62% |
| La–Br | 3.111 | 1 | 0.0030 | 0.0049 | 0.0086 | 0.0126 | 0.0186 | 0.0248 | 62% |
| La–Br | 3.121 | 1 | 0.0028 | 0.0044 | 0.0076 | 0.0111 | 0.0164 | 0.0217 | 67% |
| La–Br | 3.121 | 1 | 0.0028 | 0.0044 | 0.0076 | 0.0111 | 0.0164 | 0.0218 | 67% |
| La–Br | 3.123 | 1 | 0.0028 | 0.0044 | 0.0077 | 0.0112 | 0.0166 | 0.0221 | 67% |
| La–Br | 3.124 | 1 | 0.0028 | 0.0044 | 0.0077 | 0.0112 | 0.0166 | 0.0220 | 67% |
| La–Br | 3.129 | 1 | 0.0028 | 0.0043 | 0.0076 | 0.0111 | 0.0164 | 0.0217 | 66% |
| La–Br | 3.131 | 1 | 0.0028 | 0.0044 | 0.0076 | 0.0111 | 0.0165 | 0.0219 | 66% |
| La–Br | 3.133 | 1 | 0.0028 | 0.0044 | 0.0077 | 0.0112 | 0.0166 | 0.0220 | 65% |
| La–Br | 3.134 | 1 | 0.0028 | 0.0044 | 0.0077 | 0.0113 | 0.0167 | 0.0221 | 65% |
| Ce–Br | 2.914 | 1 | 0.0022 | 0.0030 | 0.0048 | 0.0069 | 0.0102 | 0.0135 | 79% |
| Ce–Br | 2.914 | 1 | 0.0022 | 0.0030 | 0.0049 | 0.0070 | 0.0102 | 0.0135 | 79% |
| Ce–Br | 2.918 | 1 | 0.0023 | 0.0030 | 0.0050 | 0.0071 | 0.0105 | 0.0138 | 79% |
| Ce–Br | 2.918 | 1 | 0.0023 | 0.0030 | 0.0049 | 0.0070 | 0.0103 | 0.0137 | 79% |
| Ce–Br | 3.054 | 1 | 0.0027 | 0.0042 | 0.0074 | 0.0108 | 0.0159 | 0.0211 | 64% |
| Ce–Br | 3.054 | 1 | 0.0028 | 0.0043 | 0.0074 | 0.0108 | 0.0160 | 0.0212 | 64% |
| Ce–Br | 3.058 | 1 | 0.0028 | 0.0043 | 0.0075 | 0.0109 | 0.0162 | 0.0215 | 65% |
| Ce–Br | 3.058 | 1 | 0.0028 | 0.0043 | 0.0075 | 0.0110 | 0.0162 | 0.0216 | 65% |
| Ce–Br | 3.070 | 1 | 0.0028 | 0.0045 | 0.0078 | 0.0114 | 0.0169 | 0.0224 | 68% |
| Ce–Br | 3.071 | 1 | 0.0028 | 0.0045 | 0.0078 | 0.0114 | 0.0169 | 0.0224 | 67% |
| Ce–Br | 3.093 | 1 | 0.0030 | 0.0051 | 0.0091 | 0.0133 | 0.0197 | 0.0261 | 60% |
| Ce–Br | 3.095 | 1 | 0.0030 | 0.0051 | 0.0091 | 0.0134 | 0.0198 | 0.0264 | 60% |
| Ce–Br | 3.104 | 1 | 0.0029 | 0.0046 | 0.0080 | 0.0117 | 0.0174 | 0.0231 | 65% |
| Ce–Br | 3.104 | 1 | 0.0029 | 0.0046 | 0.0080 | 0.0117 | 0.0174 | 0.0231 | 65% |
| Ce–Br | 3.117 | 1 | 0.0028 | 0.0046 | 0.0081 | 0.0118 | 0.0175 | 0.0233 | 63% |
| Ce–Br | 3.118 | 1 | 0.0028 | 0.0046 | 0.0081 | 0.0119 | 0.0176 | 0.0233 | 63% |
| Pb–Br | 2.927 | 1 | 0.0028 | 0.0052 | 0.0094 | 0.0137 | 0.0204 | 0.0271 | 69% |
| Pb–Br | 2.927 | 1 | 0.0028 | 0.0051 | 0.0092 | 0.0136 | 0.0201 | 0.0268 | 69% |
| Pb–Br | 2.928 | 1 | 0.0028 | 0.0052 | 0.0094 | 0.0138 | 0.0206 | 0.0273 | 69% |
| Pb–Br | 2.929 | 1 | 0.0028 | 0.0053 | 0.0095 | 0.0140 | 0.0208 | 0.0276 | 68% |
| Pb–Br | 2.929 | 1 | 0.0028 | 0.0052 | 0.0093 | 0.0137 | 0.0204 | 0.0271 | 69% |
| Pb–Br | 2.930 | 1 | 0.0028 | 0.0052 | 0.0094 | 0.0137 | 0.0204 | 0.0271 | 68% |
| Pb–Br | 3.024 | 1 | 0.0033 | 0.0066 | 0.0121 | 0.0179 | 0.0266 | 0.0354 | 63% |
| Pb–Br | 3.025 | 1 | 0.0033 | 0.0065 | 0.0120 | 0.0177 | 0.0264 | 0.0351 | 63% |
| Pb–Br | 3.026 | 1 | 0.0033 | 0.0067 | 0.0124 | 0.0183 | 0.0273 | 0.0363 | 62% |
| Pb–Br | 3.026 | 1 | 0.0033 | 0.0067 | 0.0124 | 0.0183 | 0.0273 | 0.0363 | 62% |
| Pb–Br | 3.027 | 1 | 0.0033 | 0.0066 | 0.0123 | 0.0181 | 0.0270 | 0.0359 | 62% |
| Pb–Br | 3.028 | 1 | 0.0033 | 0.0066 | 0.0122 | 0.0180 | 0.0268 | 0.0357 | 63% |
| Pb–Br | 3.068 | 1 | 0.0035 | 0.0075 | 0.0140 | 0.0208 | 0.0309 | 0.0412 | 55% |
| Pb–Br | 3.069 | 1 | 0.0035 | 0.0075 | 0.0140 | 0.0208 | 0.0310 | 0.0412 | 55% |
| Pb–Br | 3.070 | 1 | 0.0035 | 0.0077 | 0.0145 | 0.0214 | 0.0319 | 0.0425 | 54% |
| Pb–Br | 3.070 | 1 | 0.0035 | 0.0076 | 0.0141 | 0.0209 | 0.0312 | 0.0415 | 55% |
| Pb–Br | 3.070 | 1 | 0.0035 | 0.0077 | 0.0144 | 0.0213 | 0.0318 | 0.0423 | 54% |
| Pb–Br | 3.071 | 1 | 0.0035 | 0.0075 | 0.0141 | 0.0209 | 0.0311 | 0.0414 | 55% |
| Pb–Br | 3.094 | 1 | 0.0035 | 0.0074 | 0.0138 | 0.0205 | 0.0305 | 0.0406 | 61% |
| Pb–Br | 3.095 | 1 | 0.0035 | 0.0074 | 0.0138 | 0.0204 | 0.0304 | 0.0405 | 61% |
| Pb–Br | 3.098 | 1 | 0.0035 | 0.0076 | 0.0142 | 0.0210 | 0.0313 | 0.0416 | 59% |
| Pb–Br | 3.098 | 1 | 0.0035 | 0.0075 | 0.0140 | 0.0206 | 0.0308 | 0.0409 | 60% |
| Pb–Br | 3.098 | 1 | 0.0035 | 0.0075 | 0.0141 | 0.0208 | 0.0310 | 0.0413 | 59% |
| Pb–Br | 3.098 | 1 | 0.0037 | 0.0079 | 0.0147 | 0.0218 | 0.0325 | 0.0433 | 54% |
| Pb–Br | 3.099 | 1 | 0.0035 | 0.0075 | 0.0140 | 0.0207 | 0.0309 | 0.0411 | 60% |
| Pb–Br | 3.100 | 1 | 0.0037 | 0.0080 | 0.0149 | 0.0221 | 0.0329 | 0.0438 | 54% |
| Pb–Br | 3.101 | 1 | 0.0037 | 0.0079 | 0.0149 | 0.0220 | 0.0329 | 0.0437 | 54% |
| Pb–Br | 3.102 | 1 | 0.0037 | 0.0080 | 0.0150 | 0.0223 | 0.0332 | 0.0442 | 54% |
| Pb–Br | 3.108 | 1 | 0.0038 | 0.0082 | 0.0155 | 0.0229 | 0.0342 | 0.0455 | 52% |
| Pb–Br | 3.110 | 1 | 0.0038 | 0.0083 | 0.0156 | 0.0231 | 0.0345 | 0.0459 | 53% |
| Pb–Br | 3.247 | 1 | 0.0044 | 0.0104 | 0.0197 | 0.0292 | 0.0436 | 0.0581 | 45% |
| Pb–Br | 3.248 | 1 | 0.0044 | 0.0104 | 0.0199 | 0.0295 | 0.0441 | 0.0587 | 45% |
| Pb–Br | 3.249 | 1 | 0.0045 | 0.0105 | 0.0200 | 0.0298 | 0.0444 | 0.0592 | 43% |
| Pb–Br | 3.249 | 1 | 0.0044 | 0.0105 | 0.0200 | 0.0297 | 0.0444 | 0.0591 | 44% |
| Pb–Br | 3.250 | 1 | 0.0044 | 0.0104 | 0.0197 | 0.0293 | 0.0437 | 0.0582 | 45% |
| Pb–Br | 3.250 | 1 | 0.0045 | 0.0106 | 0.0202 | 0.0300 | 0.0449 | 0.0597 | 44% |
| Pb–Br | 3.264 | 1 | 0.0039 | 0.0093 | 0.0176 | 0.0260 | 0.0389 | 0.0517 | 41% |
| Pb–Br | 3.265 | 1 | 0.0039 | 0.0093 | 0.0176 | 0.0261 | 0.0390 | 0.0519 | 41% |
| Pb–Br | 3.266 | 1 | 0.0039 | 0.0092 | 0.0175 | 0.0260 | 0.0388 | 0.0516 | 42% |
| Pb–Br | 3.267 | 1 | 0.0039 | 0.0092 | 0.0175 | 0.0260 | 0.0387 | 0.0516 | 42% |
| Pb–Br | 3.270 | 1 | 0.0039 | 0.0094 | 0.0177 | 0.0263 | 0.0393 | 0.0523 | 41% |
| Pb–Br | 3.271 | 1 | 0.0039 | 0.0094 | 0.0178 | 0.0265 | 0.0395 | 0.0526 | 41% |
| Pb–Br | 3.627 | 1 | 0.0053 | 0.0153 | 0.0297 | 0.0442 | 0.0662 | 0.0881 | 3% |
| Pb–Br | 3.631 | 1 | 0.0054 | 0.0157 | 0.0303 | 0.0452 | 0.0677 | 0.0901 | 2% |
| Pb–Br | 3.631 | 1 | 0.0054 | 0.0156 | 0.0301 | 0.0449 | 0.0671 | 0.0894 | 3% |
| Pb–Br | 3.633 | 1 | 0.0054 | 0.0156 | 0.0301 | 0.0449 | 0.0672 | 0.0895 | 2% |
| Pb–Br | 3.639 | 1 | 0.0054 | 0.0158 | 0.0305 | 0.0454 | 0.0680 | 0.0905 | 2% |
| Pb–Br | 3.643 | 1 | 0.0055 | 0.0160 | 0.0309 | 0.0461 | 0.0689 | 0.0918 | 1% |

Where a shell is narrow, a measurement sees its thermal σ² and the static variance of its lengths added together. By kind, and split at any gap of over 0.2 Å, these are:

| Pair | Contacts in the primitive cell | Mean length (Å) | Static variance (Å²) | Thermal σ² at 20 K (Å²) | At 300 K | Range of lengths (Å) | Range of σ² at 300 K |
| --- | --- | --- | --- | --- | --- | --- | --- |
| Zn–Br | 24 | 2.433 | 0.0015 | 0.0024 | 0.0063 | 2.387 to 2.494 | 0.0047 to 0.0080 |
| La–Br | 32 | 3.064 | 0.0045 | 0.0027 | 0.0101 | 2.949 to 3.134 | 0.0071 to 0.0126 |
| Ce–Br | 16 | 3.041 | 0.0057 | 0.0027 | 0.0105 | 2.914 to 3.118 | 0.0069 to 0.0134 |
| Pb–Br from 2.93 Å | 42 | 3.106 | 0.0123 | 0.0036 | 0.0217 | 2.927 to 3.271 | 0.0136 to 0.0300 |
| Pb–Br from 3.63 Å | 6 | 3.634 | 0.0000 | 0.0054 | 0.0451 | 3.627 to 3.643 | 0.0442 to 0.0461 |

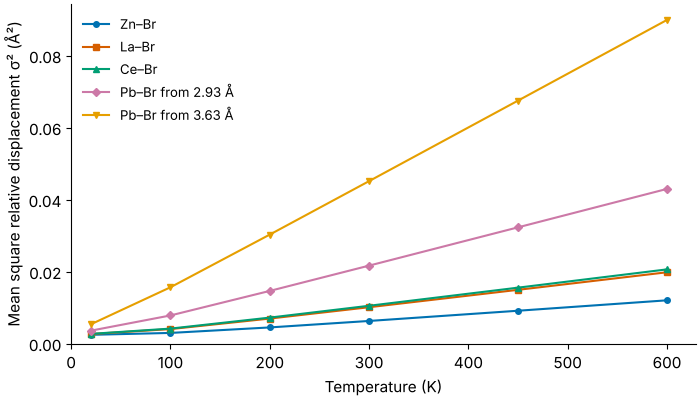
The mean σ² of each kind of near contact in ordering S5. A stiff bond has a small value that rises slowly.

#### Pair distribution

Every pair within 13.5 Å adds a Gaussian of variance σ² at its distance. With ρᵢⱼ(r) the pairs of two elements per Å and per atom, each counted from both of its atoms, ρ the atoms per Å³ and w an element's weight, G(r) = Σ wᵢ·wⱼ·ρᵢⱼ(r)/(⟨w⟩²·r) − 4πr·ρ. Here ρ = 1/29.109. For X-rays w is taken as the atomic number, and for neutrons it is the natural element's scattering length in pymatgen's table. At 300 K, in 1/Å²:

| r (Å) | X-rays | neutrons |
| --- | --- | --- |
| 1.20 | −0.52 | −0.52 |
| 1.30 | −0.56 | −0.56 |
| 1.40 | −0.60 | −0.60 |
| 1.50 | −0.65 | −0.65 |
| 1.60 | −0.69 | −0.69 |
| 1.70 | −0.73 | −0.73 |
| 1.80 | −0.78 | −0.78 |
| 1.90 | −0.82 | −0.82 |
| 2.00 | −0.86 | −0.86 |
| 2.10 | −0.91 | −0.91 |
| 2.20 | −0.93 | −0.93 |
| 2.30 | −0.68 | −0.59 |
| 2.40 | −0.12 | 0.15 |
| 2.50 | −0.48 | −0.30 |
| 2.60 | −0.96 | −0.92 |
| 2.70 | −1.02 | −1.04 |
| 2.80 | −0.49 | −0.65 |
| 2.90 | 0.84 | 0.44 |
| 3.00 | 2.01 | 1.42 |
| 3.10 | 2.09 | 1.49 |
| 3.20 | 1.03 | 0.65 |
| 3.30 | 0.00 | −0.12 |
| 3.40 | −0.27 | −0.17 |
| 3.50 | 0.07 | 0.41 |
| 3.60 | 0.64 | 1.23 |
| 3.70 | 0.87 | 1.56 |
| 3.80 | 0.71 | 1.35 |
| 3.90 | 0.53 | 1.06 |
| 4.00 | 0.49 | 0.85 |
| 4.10 | 0.63 | 0.73 |
| 4.20 | 0.73 | 0.57 |
| 4.30 | 0.34 | 0.12 |
| 4.40 | −0.46 | −0.53 |
| 4.50 | −1.04 | −1.01 |
| 4.60 | −1.22 | −1.20 |
| 4.70 | −1.09 | −1.20 |
| 4.80 | −0.85 | −1.12 |
| 4.90 | −0.74 | −1.10 |
| 5.00 | −0.76 | −1.09 |
| 5.10 | −0.66 | −0.94 |
| 5.20 | −0.43 | −0.67 |
| 5.30 | −0.32 | −0.49 |
| 5.40 | −0.37 | −0.41 |
| 5.50 | −0.40 | −0.27 |
| 5.60 | −0.25 | 0.06 |
| 5.70 | −0.04 | 0.39 |
| 5.80 | 0.00 | 0.44 |
| 5.90 | −0.11 | 0.24 |
| 6.00 | −0.25 | −0.01 |
| 6.10 | −0.36 | −0.21 |
| 6.20 | −0.40 | −0.35 |
| 6.30 | −0.25 | −0.33 |
| 6.40 | 0.26 | 0.01 |
| 6.50 | 1.18 | 0.80 |
| 6.60 | 2.30 | 1.84 |
| 6.70 | 3.00 | 2.57 |
| 6.80 | 2.74 | 2.47 |
| 6.90 | 1.69 | 1.66 |
| 7.00 | 0.49 | 0.69 |
| 7.10 | −0.46 | −0.10 |
| 7.20 | −1.05 | −0.63 |
| 7.30 | −1.30 | −0.89 |
| 7.40 | −1.21 | −0.88 |
| 7.50 | −0.87 | −0.68 |
| 7.60 | −0.46 | −0.47 |
| 7.70 | −0.20 | −0.41 |
| 7.80 | −0.25 | −0.57 |
| 7.90 | −0.57 | −0.88 |
| 8.00 | −0.94 | −1.17 |

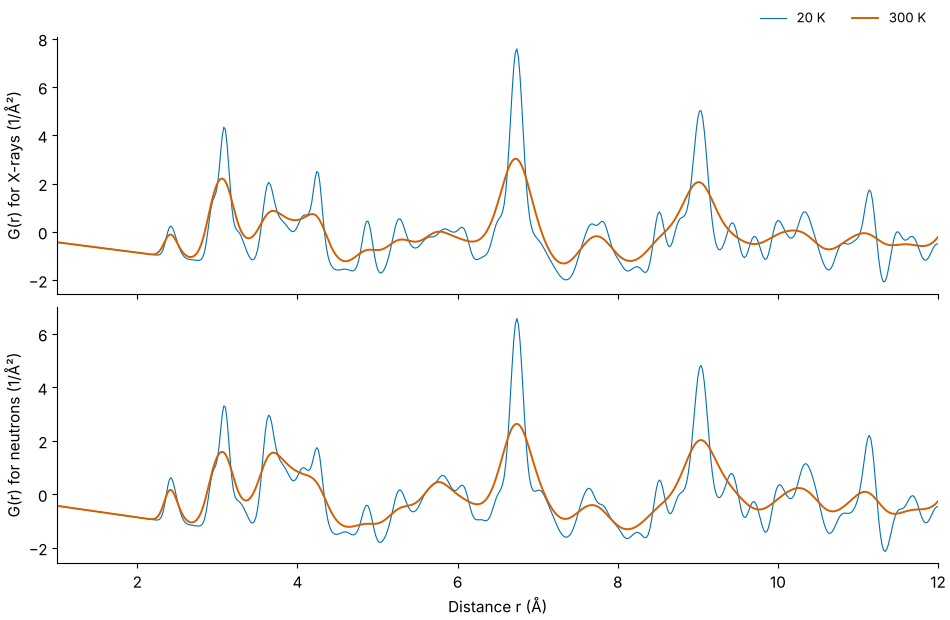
The reduced pair distribution function of ordering S5 at 20 and 300 K, weighted for X-rays and for neutrons. The peaks' widths come from harmonic vibration alone, with no instrument's blur.

#### Kinetic energies and isotopes

An atom's kinetic energy K is half of its share of every mode's energy, and its mean force constant is its mass times its mean square angular frequency. K exceeds the classical 3kT/2 by an amount that, when hot, goes as the force constant over the mass, so among one element's sites the stiffest draws the heavy isotopes most. Modes too soft to count elsewhere are given their classical energy here. For a nominal isotope one unit heavier than the element's mean mass m, whether or not it has one, ln β = (K/kT − 3/2)/(m + 1), to first order in the mass. For the first site below at 300 K that is (40.711/25.852 − 1.5)/(65.38 + 1) = 1.13×10⁻³. Between two phases at equilibrium the difference of their 1000 ln β is the vibrational part of the fractionation, per thousand. In the heaviest elements the nucleus's size matters more.

| Element | Atoms | Nearest neighbour (Å) | K at 20 K (meV) | K at 300 K | K at 600 K | Force constant (N/m) | 1000 ln β at 300 K | At 600 K |
| --- | --- | --- | --- | --- | --- | --- | --- | --- |
| Zn | 1 | 2.387 | 13.412 | 40.711 | 78.535 | 102 | 1.13 | 0.29 |
| Zn | 1 | 2.387 | 13.414 | 40.713 | 78.536 | 102 | 1.13 | 0.29 |
| Zn | 1 | 2.387 | 13.448 | 40.720 | 78.539 | 102 | 1.13 | 0.29 |
| Zn | 1 | 2.387 | 13.423 | 40.713 | 78.536 | 102 | 1.13 | 0.29 |
| Zn | 1 | 2.387 | 13.462 | 40.724 | 78.541 | 103 | 1.13 | 0.29 |
| Zn | 1 | 2.387 | 13.412 | 40.710 | 78.534 | 102 | 1.13 | 0.28 |
| Br | 1 | 2.494 | 10.788 | 39.910 | 78.126 | 72 | 0.54 | 0.14 |
| Br | 1 | 2.387 | 10.305 | 39.929 | 78.137 | 74 | 0.55 | 0.14 |
| Br | 1 | 2.930 | 10.131 | 39.729 | 78.034 | 61 | 0.45 | 0.11 |
| Br | 1 | 2.433 | 9.635 | 39.738 | 78.039 | 61 | 0.46 | 0.12 |
| Br | 1 | 2.417 | 9.473 | 39.714 | 78.028 | 60 | 0.45 | 0.11 |
| Br | 1 | 2.918 | 9.915 | 39.735 | 78.037 | 61 | 0.46 | 0.12 |
| Br | 1 | 3.058 | 9.985 | 39.702 | 78.020 | 59 | 0.44 | 0.11 |
| Br | 1 | 2.493 | 10.779 | 39.907 | 78.124 | 72 | 0.54 | 0.14 |
| Br | 1 | 2.387 | 10.309 | 39.929 | 78.137 | 74 | 0.55 | 0.14 |
| Br | 1 | 2.927 | 10.108 | 39.725 | 78.032 | 60 | 0.45 | 0.11 |
| Br | 1 | 2.433 | 9.640 | 39.739 | 78.040 | 61 | 0.46 | 0.12 |
| Br | 1 | 2.416 | 9.477 | 39.716 | 78.028 | 60 | 0.45 | 0.11 |
| Br | 1 | 2.914 | 9.984 | 39.751 | 78.045 | 62 | 0.46 | 0.12 |
| Br | 1 | 3.054 | 9.997 | 39.705 | 78.022 | 59 | 0.44 | 0.11 |
| Br | 1 | 2.494 | 10.774 | 39.908 | 78.125 | 72 | 0.54 | 0.14 |
| Br | 1 | 2.387 | 10.299 | 39.928 | 78.136 | 74 | 0.55 | 0.14 |
| Br | 1 | 2.927 | 10.124 | 39.728 | 78.033 | 61 | 0.45 | 0.11 |
| Br | 1 | 2.434 | 9.673 | 39.742 | 78.042 | 62 | 0.46 | 0.12 |
| Br | 1 | 2.416 | 9.469 | 39.714 | 78.027 | 60 | 0.45 | 0.11 |
| Br | 1 | 2.951 | 9.886 | 39.731 | 78.035 | 61 | 0.46 | 0.11 |
| Br | 1 | 3.070 | 9.977 | 39.701 | 78.019 | 59 | 0.44 | 0.11 |
| Br | 1 | 2.492 | 10.783 | 39.908 | 78.125 | 72 | 0.54 | 0.14 |
| Br | 1 | 2.387 | 10.299 | 39.927 | 78.136 | 74 | 0.55 | 0.14 |
| Br | 1 | 2.929 | 10.125 | 39.726 | 78.032 | 60 | 0.45 | 0.11 |
| Br | 1 | 2.435 | 9.678 | 39.743 | 78.042 | 62 | 0.46 | 0.12 |
| Br | 1 | 2.416 | 9.502 | 39.721 | 78.031 | 60 | 0.45 | 0.11 |
| Br | 1 | 2.918 | 9.919 | 39.737 | 78.038 | 61 | 0.46 | 0.12 |
| Br | 1 | 3.071 | 9.979 | 39.701 | 78.020 | 59 | 0.44 | 0.11 |
| Br | 1 | 2.494 | 10.793 | 39.908 | 78.125 | 72 | 0.54 | 0.14 |
| Br | 1 | 2.387 | 10.303 | 39.929 | 78.137 | 74 | 0.55 | 0.14 |
| Br | 1 | 2.929 | 10.122 | 39.727 | 78.033 | 61 | 0.45 | 0.11 |
| Br | 1 | 2.435 | 9.656 | 39.739 | 78.040 | 61 | 0.46 | 0.12 |
| Br | 1 | 2.415 | 9.496 | 39.721 | 78.031 | 60 | 0.45 | 0.11 |
| Br | 1 | 2.951 | 9.884 | 39.731 | 78.035 | 61 | 0.46 | 0.11 |
| Br | 1 | 3.058 | 9.975 | 39.700 | 78.019 | 59 | 0.44 | 0.11 |
| Br | 1 | 2.494 | 10.780 | 39.907 | 78.124 | 72 | 0.54 | 0.14 |
| Br | 1 | 2.387 | 10.318 | 39.932 | 78.138 | 74 | 0.55 | 0.14 |
| Br | 1 | 2.928 | 10.132 | 39.728 | 78.033 | 61 | 0.45 | 0.11 |
| Br | 1 | 2.435 | 9.646 | 39.737 | 78.039 | 61 | 0.46 | 0.12 |
| Br | 1 | 2.417 | 9.478 | 39.715 | 78.028 | 60 | 0.45 | 0.11 |
| Br | 1 | 2.914 | 9.994 | 39.752 | 78.046 | 62 | 0.47 | 0.12 |
| Br | 1 | 3.054 | 10.001 | 39.705 | 78.022 | 59 | 0.44 | 0.11 |
| La | 1 | 2.950 | 10.359 | 39.869 | 78.105 | 121 | 0.30 | 0.08 |
| La | 1 | 2.951 | 10.352 | 39.867 | 78.104 | 121 | 0.30 | 0.08 |
| La | 1 | 2.949 | 10.358 | 39.869 | 78.105 | 121 | 0.30 | 0.08 |
| La | 1 | 2.951 | 10.354 | 39.868 | 78.104 | 121 | 0.30 | 0.08 |
| Ce | 1 | 2.914 | 10.274 | 39.850 | 78.096 | 120 | 0.29 | 0.07 |
| Ce | 1 | 2.914 | 10.275 | 39.850 | 78.096 | 120 | 0.29 | 0.07 |
| Pb | 1 | 2.927 | 5.483 | 39.080 | 77.708 | 50 | 0.06 | 0.01 |
| Pb | 1 | 2.928 | 5.517 | 39.084 | 77.710 | 50 | 0.06 | 0.01 |
| Pb | 1 | 2.930 | 5.497 | 39.081 | 77.708 | 50 | 0.06 | 0.01 |
| Pb | 1 | 2.929 | 5.502 | 39.082 | 77.709 | 50 | 0.06 | 0.01 |
| Pb | 1 | 2.927 | 5.488 | 39.081 | 77.708 | 50 | 0.06 | 0.01 |
| Pb | 1 | 2.929 | 5.507 | 39.083 | 77.709 | 50 | 0.06 | 0.01 |

### Ordering F2-20

The phonons are the learned potential's, from a supercell of 1320 atoms and a mesh of 6×6×6 wave vectors. Distances are those of its static structure, with no thermal expansion.

#### Near contacts

Each row is a set of contacts that symmetry makes equal, in the first shell of its two elements. Two elements are listed if their shortest distance is within 1.25 times the larger of their nearest-neighbour distances. A shell ends at the widest gap in their distances that begins within 1.35 times the shortest. σ² is in Å². The last column is the share of the two atoms' separate motion at 300 K that their moving together removes.

| Pair | Length (Å) | In the primitive cell | σ² at 20 K | σ² at 100 K | σ² at 200 K | σ² at 300 K | σ² at 450 K | σ² at 600 K | Correlation |
| --- | --- | --- | --- | --- | --- | --- | --- | --- | --- |
| Zn–Br | 2.387 | 1 | 0.0021 | 0.0024 | 0.0035 | 0.0048 | 0.0068 | 0.0090 | 90% |
| Zn–Br | 2.393 | 1 | 0.0022 | 0.0025 | 0.0036 | 0.0049 | 0.0071 | 0.0093 | 90% |
| Zn–Br | 2.393 | 1 | 0.0021 | 0.0024 | 0.0035 | 0.0048 | 0.0068 | 0.0090 | 85% |
| Zn–Br | 2.393 | 1 | 0.0022 | 0.0025 | 0.0035 | 0.0049 | 0.0070 | 0.0092 | 90% |
| Zn–Br | 2.402 | 1 | 0.0022 | 0.0025 | 0.0035 | 0.0049 | 0.0070 | 0.0092 | 86% |
| Zn–Br | 2.403 | 1 | 0.0022 | 0.0025 | 0.0036 | 0.0050 | 0.0072 | 0.0094 | 85% |
| Zn–Br | 2.403 | 1 | 0.0023 | 0.0028 | 0.0041 | 0.0058 | 0.0083 | 0.0110 | 87% |
| Zn–Br | 2.406 | 1 | 0.0022 | 0.0025 | 0.0037 | 0.0050 | 0.0072 | 0.0095 | 84% |
| Zn–Br | 2.411 | 1 | 0.0022 | 0.0026 | 0.0037 | 0.0051 | 0.0074 | 0.0097 | 84% |
| Zn–Br | 2.412 | 1 | 0.0023 | 0.0026 | 0.0038 | 0.0053 | 0.0077 | 0.0101 | 83% |
| Zn–Br | 2.415 | 1 | 0.0023 | 0.0026 | 0.0038 | 0.0052 | 0.0075 | 0.0099 | 83% |
| Zn–Br | 2.419 | 1 | 0.0023 | 0.0027 | 0.0040 | 0.0055 | 0.0080 | 0.0105 | 88% |
| Zn–Br | 2.425 | 1 | 0.0025 | 0.0030 | 0.0045 | 0.0064 | 0.0093 | 0.0122 | 84% |
| Zn–Br | 2.437 | 1 | 0.0026 | 0.0032 | 0.0050 | 0.0070 | 0.0103 | 0.0135 | 84% |
| Zn–Br | 2.446 | 1 | 0.0024 | 0.0029 | 0.0043 | 0.0060 | 0.0087 | 0.0115 | 79% |
| Zn–Br | 2.447 | 1 | 0.0025 | 0.0030 | 0.0045 | 0.0062 | 0.0091 | 0.0119 | 85% |
| Zn–Br | 2.460 | 1 | 0.0025 | 0.0031 | 0.0047 | 0.0065 | 0.0095 | 0.0125 | 82% |
| Zn–Br | 2.469 | 1 | 0.0026 | 0.0032 | 0.0049 | 0.0069 | 0.0100 | 0.0132 | 78% |
| Zn–Br | 2.478 | 1 | 0.0027 | 0.0034 | 0.0053 | 0.0074 | 0.0109 | 0.0143 | 84% |
| Zn–Br | 2.479 | 1 | 0.0027 | 0.0033 | 0.0052 | 0.0073 | 0.0107 | 0.0141 | 83% |
| Zn–Br | 2.490 | 1 | 0.0030 | 0.0039 | 0.0063 | 0.0090 | 0.0133 | 0.0175 | 79% |
| Zn–Br | 2.491 | 1 | 0.0027 | 0.0035 | 0.0055 | 0.0079 | 0.0115 | 0.0151 | 76% |
| Zn–Br | 2.494 | 1 | 0.0027 | 0.0034 | 0.0054 | 0.0076 | 0.0111 | 0.0146 | 75% |
| Zn–Br | 2.497 | 1 | 0.0028 | 0.0036 | 0.0058 | 0.0082 | 0.0121 | 0.0159 | 81% |
| La–Br | 2.915 | 1 | 0.0022 | 0.0029 | 0.0047 | 0.0068 | 0.0099 | 0.0131 | 81% |
| La–Br | 2.927 | 1 | 0.0022 | 0.0029 | 0.0048 | 0.0068 | 0.0100 | 0.0133 | 80% |
| La–Br | 2.940 | 1 | 0.0023 | 0.0031 | 0.0051 | 0.0073 | 0.0107 | 0.0142 | 79% |
| La–Br | 2.951 | 1 | 0.0022 | 0.0029 | 0.0047 | 0.0068 | 0.0100 | 0.0132 | 79% |
| La–Br | 2.953 | 1 | 0.0023 | 0.0030 | 0.0049 | 0.0071 | 0.0104 | 0.0137 | 81% |
| La–Br | 2.962 | 1 | 0.0023 | 0.0031 | 0.0050 | 0.0072 | 0.0106 | 0.0141 | 78% |
| La–Br | 2.987 | 1 | 0.0024 | 0.0033 | 0.0056 | 0.0080 | 0.0119 | 0.0157 | 74% |
| La–Br | 3.004 | 1 | 0.0025 | 0.0036 | 0.0061 | 0.0088 | 0.0129 | 0.0171 | 70% |
| La–Br | 3.008 | 1 | 0.0024 | 0.0035 | 0.0058 | 0.0084 | 0.0124 | 0.0164 | 70% |
| La–Br | 3.020 | 1 | 0.0025 | 0.0036 | 0.0060 | 0.0087 | 0.0128 | 0.0170 | 71% |
| La–Br | 3.029 | 1 | 0.0026 | 0.0038 | 0.0065 | 0.0094 | 0.0139 | 0.0185 | 68% |
| La–Br | 3.032 | 1 | 0.0025 | 0.0035 | 0.0060 | 0.0087 | 0.0128 | 0.0169 | 69% |
| La–Br | 3.045 | 1 | 0.0025 | 0.0037 | 0.0063 | 0.0091 | 0.0135 | 0.0178 | 75% |
| La–Br | 3.058 | 1 | 0.0027 | 0.0041 | 0.0071 | 0.0103 | 0.0152 | 0.0202 | 67% |
| La–Br | 3.067 | 1 | 0.0025 | 0.0037 | 0.0064 | 0.0092 | 0.0136 | 0.0181 | 69% |
| La–Br | 3.077 | 1 | 0.0026 | 0.0037 | 0.0064 | 0.0093 | 0.0137 | 0.0181 | 71% |
| La–Br | 3.078 | 1 | 0.0026 | 0.0039 | 0.0067 | 0.0098 | 0.0144 | 0.0192 | 65% |
| La–Br | 3.083 | 1 | 0.0026 | 0.0039 | 0.0067 | 0.0097 | 0.0143 | 0.0190 | 69% |
| La–Br | 3.097 | 1 | 0.0027 | 0.0042 | 0.0073 | 0.0106 | 0.0158 | 0.0209 | 64% |
| La–Br | 3.100 | 1 | 0.0028 | 0.0042 | 0.0074 | 0.0107 | 0.0159 | 0.0211 | 71% |
| La–Br | 3.105 | 1 | 0.0026 | 0.0041 | 0.0071 | 0.0103 | 0.0152 | 0.0201 | 66% |
| La–Br | 3.116 | 1 | 0.0028 | 0.0043 | 0.0076 | 0.0110 | 0.0163 | 0.0216 | 62% |
| La–Br | 3.119 | 1 | 0.0029 | 0.0046 | 0.0081 | 0.0119 | 0.0176 | 0.0234 | 61% |
| La–Br | 3.125 | 1 | 0.0030 | 0.0050 | 0.0088 | 0.0129 | 0.0191 | 0.0254 | 57% |
| La–Br | 3.141 | 1 | 0.0028 | 0.0044 | 0.0077 | 0.0112 | 0.0166 | 0.0220 | 65% |
| La–Br | 3.141 | 1 | 0.0029 | 0.0048 | 0.0085 | 0.0124 | 0.0184 | 0.0244 | 59% |
| La–Br | 3.144 | 1 | 0.0029 | 0.0046 | 0.0081 | 0.0118 | 0.0175 | 0.0232 | 63% |
| La–Br | 3.148 | 1 | 0.0031 | 0.0053 | 0.0095 | 0.0140 | 0.0208 | 0.0276 | 52% |
| La–Br | 3.168 | 1 | 0.0031 | 0.0053 | 0.0094 | 0.0138 | 0.0205 | 0.0272 | 57% |
| La–Br | 3.183 | 1 | 0.0030 | 0.0049 | 0.0087 | 0.0128 | 0.0189 | 0.0251 | 61% |
| La–Br | 3.230 | 1 | 0.0037 | 0.0075 | 0.0139 | 0.0205 | 0.0305 | 0.0406 | 30% |
| La–Br | 3.265 | 1 | 0.0035 | 0.0066 | 0.0121 | 0.0178 | 0.0265 | 0.0352 | 41% |
| Ce–Br | 2.891 | 1 | 0.0022 | 0.0030 | 0.0048 | 0.0069 | 0.0102 | 0.0135 | 81% |
| Ce–Br | 2.900 | 1 | 0.0023 | 0.0032 | 0.0053 | 0.0077 | 0.0113 | 0.0150 | 75% |
| Ce–Br | 2.916 | 1 | 0.0022 | 0.0029 | 0.0048 | 0.0068 | 0.0101 | 0.0133 | 80% |
| Ce–Br | 2.965 | 1 | 0.0024 | 0.0033 | 0.0056 | 0.0081 | 0.0119 | 0.0158 | 72% |
| Ce–Br | 3.004 | 1 | 0.0026 | 0.0039 | 0.0066 | 0.0096 | 0.0142 | 0.0188 | 70% |
| Ce–Br | 3.031 | 1 | 0.0026 | 0.0039 | 0.0067 | 0.0097 | 0.0144 | 0.0191 | 65% |
| Ce–Br | 3.039 | 1 | 0.0026 | 0.0039 | 0.0066 | 0.0096 | 0.0141 | 0.0188 | 71% |
| Ce–Br | 3.051 | 1 | 0.0026 | 0.0039 | 0.0067 | 0.0097 | 0.0144 | 0.0191 | 65% |
| Ce–Br | 3.062 | 1 | 0.0028 | 0.0044 | 0.0077 | 0.0112 | 0.0166 | 0.0220 | 64% |
| Ce–Br | 3.068 | 1 | 0.0028 | 0.0042 | 0.0073 | 0.0106 | 0.0157 | 0.0208 | 68% |
| Ce–Br | 3.083 | 1 | 0.0029 | 0.0048 | 0.0086 | 0.0125 | 0.0186 | 0.0247 | 54% |
| Ce–Br | 3.085 | 1 | 0.0029 | 0.0047 | 0.0083 | 0.0121 | 0.0179 | 0.0238 | 63% |
| Ce–Br | 3.118 | 1 | 0.0028 | 0.0045 | 0.0080 | 0.0117 | 0.0173 | 0.0229 | 64% |
| Ce–Br | 3.128 | 1 | 0.0031 | 0.0053 | 0.0095 | 0.0139 | 0.0207 | 0.0275 | 56% |
| Ce–Br | 3.147 | 1 | 0.0030 | 0.0050 | 0.0089 | 0.0131 | 0.0194 | 0.0257 | 58% |
| Ce–Br | 3.256 | 1 | 0.0040 | 0.0085 | 0.0159 | 0.0235 | 0.0351 | 0.0466 | 22% |
| Pb–Br | 2.888 | 1 | 0.0025 | 0.0042 | 0.0074 | 0.0109 | 0.0161 | 0.0214 | 73% |
| Pb–Br | 2.889 | 1 | 0.0025 | 0.0040 | 0.0070 | 0.0102 | 0.0150 | 0.0200 | 77% |
| Pb–Br | 2.890 | 1 | 0.0025 | 0.0039 | 0.0068 | 0.0100 | 0.0148 | 0.0196 | 76% |
| Pb–Br | 2.906 | 1 | 0.0026 | 0.0043 | 0.0076 | 0.0111 | 0.0165 | 0.0219 | 76% |
| Pb–Br | 2.911 | 1 | 0.0026 | 0.0043 | 0.0077 | 0.0112 | 0.0166 | 0.0221 | 71% |
| Pb–Br | 2.916 | 1 | 0.0026 | 0.0046 | 0.0081 | 0.0119 | 0.0177 | 0.0235 | 68% |
| Pb–Br | 2.932 | 1 | 0.0028 | 0.0050 | 0.0090 | 0.0132 | 0.0195 | 0.0260 | 67% |
| Pb–Br | 2.933 | 1 | 0.0028 | 0.0051 | 0.0093 | 0.0136 | 0.0202 | 0.0269 | 66% |
| Pb–Br | 2.940 | 1 | 0.0027 | 0.0048 | 0.0087 | 0.0127 | 0.0188 | 0.0250 | 69% |
| Pb–Br | 2.946 | 1 | 0.0029 | 0.0053 | 0.0096 | 0.0141 | 0.0210 | 0.0279 | 68% |
| Pb–Br | 2.952 | 1 | 0.0028 | 0.0049 | 0.0089 | 0.0130 | 0.0193 | 0.0257 | 71% |
| Pb–Br | 2.972 | 1 | 0.0028 | 0.0051 | 0.0093 | 0.0137 | 0.0203 | 0.0270 | 64% |
| Pb–Br | 2.984 | 1 | 0.0030 | 0.0056 | 0.0102 | 0.0149 | 0.0222 | 0.0295 | 64% |
| Pb–Br | 2.986 | 1 | 0.0030 | 0.0055 | 0.0101 | 0.0148 | 0.0221 | 0.0293 | 61% |
| Pb–Br | 3.002 | 1 | 0.0031 | 0.0058 | 0.0106 | 0.0156 | 0.0233 | 0.0309 | 62% |
| Pb–Br | 3.032 | 1 | 0.0032 | 0.0064 | 0.0117 | 0.0173 | 0.0258 | 0.0343 | 61% |
| Pb–Br | 3.046 | 1 | 0.0037 | 0.0081 | 0.0152 | 0.0226 | 0.0337 | 0.0448 | 51% |
| Pb–Br | 3.059 | 1 | 0.0038 | 0.0088 | 0.0167 | 0.0247 | 0.0369 | 0.0491 | 51% |
| Pb–Br | 3.072 | 1 | 0.0034 | 0.0069 | 0.0127 | 0.0188 | 0.0280 | 0.0373 | 54% |
| Pb–Br | 3.080 | 1 | 0.0034 | 0.0067 | 0.0124 | 0.0183 | 0.0272 | 0.0362 | 53% |
| Pb–Br | 3.085 | 1 | 0.0034 | 0.0069 | 0.0128 | 0.0190 | 0.0283 | 0.0376 | 61% |
| Pb–Br | 3.106 | 1 | 0.0035 | 0.0071 | 0.0132 | 0.0195 | 0.0291 | 0.0387 | 59% |
| Pb–Br | 3.123 | 1 | 0.0037 | 0.0076 | 0.0142 | 0.0211 | 0.0314 | 0.0418 | 57% |
| Pb–Br | 3.144 | 1 | 0.0039 | 0.0085 | 0.0159 | 0.0236 | 0.0351 | 0.0468 | 47% |
| Pb–Br | 3.170 | 1 | 0.0039 | 0.0084 | 0.0158 | 0.0235 | 0.0350 | 0.0466 | 51% |
| Pb–Br | 3.181 | 1 | 0.0036 | 0.0074 | 0.0138 | 0.0204 | 0.0305 | 0.0405 | 45% |
| Pb–Br | 3.188 | 1 | 0.0038 | 0.0083 | 0.0155 | 0.0230 | 0.0343 | 0.0456 | 45% |
| Pb–Br | 3.190 | 1 | 0.0039 | 0.0084 | 0.0157 | 0.0233 | 0.0347 | 0.0462 | 53% |
| Pb–Br | 3.206 | 1 | 0.0042 | 0.0096 | 0.0181 | 0.0269 | 0.0402 | 0.0535 | 40% |
| Pb–Br | 3.213 | 1 | 0.0041 | 0.0093 | 0.0176 | 0.0261 | 0.0390 | 0.0519 | 43% |
| Pb–Br | 3.227 | 1 | 0.0041 | 0.0090 | 0.0170 | 0.0252 | 0.0376 | 0.0501 | 44% |
| Pb–Br | 3.279 | 1 | 0.0043 | 0.0097 | 0.0184 | 0.0273 | 0.0408 | 0.0543 | 47% |
| Pb–Br | 3.281 | 1 | 0.0045 | 0.0107 | 0.0203 | 0.0301 | 0.0450 | 0.0599 | 41% |
| Pb–Br | 3.318 | 1 | 0.0046 | 0.0109 | 0.0208 | 0.0309 | 0.0462 | 0.0615 | 42% |
| Pb–Br | 3.325 | 1 | 0.0038 | 0.0087 | 0.0165 | 0.0245 | 0.0365 | 0.0486 | 35% |
| Pb–Br | 3.326 | 1 | 0.0038 | 0.0092 | 0.0174 | 0.0257 | 0.0384 | 0.0511 | 34% |
| Pb–Br | 3.327 | 1 | 0.0037 | 0.0087 | 0.0165 | 0.0244 | 0.0364 | 0.0484 | 37% |
| Pb–Br | 3.327 | 1 | 0.0036 | 0.0077 | 0.0144 | 0.0213 | 0.0318 | 0.0423 | 44% |
| Pb–Br | 3.333 | 1 | 0.0042 | 0.0093 | 0.0176 | 0.0262 | 0.0390 | 0.0520 | 39% |
| Pb–Br | 3.337 | 1 | 0.0041 | 0.0091 | 0.0172 | 0.0255 | 0.0380 | 0.0506 | 41% |
| Pb–Br | 3.380 | 1 | 0.0040 | 0.0095 | 0.0180 | 0.0267 | 0.0398 | 0.0530 | 31% |
| Pb–Br | 3.419 | 1 | 0.0047 | 0.0117 | 0.0223 | 0.0332 | 0.0496 | 0.0660 | 21% |
| Pb–Br | 3.443 | 1 | 0.0044 | 0.0101 | 0.0191 | 0.0284 | 0.0424 | 0.0564 | 32% |
| Pb–Br | 3.460 | 1 | 0.0049 | 0.0134 | 0.0258 | 0.0383 | 0.0573 | 0.0763 | 6% |
| Pb–Br | 3.509 | 1 | 0.0050 | 0.0139 | 0.0267 | 0.0398 | 0.0594 | 0.0792 | 7% |

Where a shell is narrow, a measurement sees its thermal σ² and the static variance of its lengths added together. By kind, and split at any gap of over 0.2 Å, these are:

| Pair | Contacts in the primitive cell | Mean length (Å) | Static variance (Å²) | Thermal σ² at 20 K (Å²) | At 300 K | Range of lengths (Å) | Range of σ² at 300 K |
| --- | --- | --- | --- | --- | --- | --- | --- |
| Zn–Br | 24 | 2.435 | 0.0014 | 0.0024 | 0.0062 | 2.387 to 2.497 | 0.0048 to 0.0090 |
| La–Br | 32 | 3.069 | 0.0075 | 0.0027 | 0.0104 | 2.915 to 3.265 | 0.0068 to 0.0205 |
| Ce–Br | 16 | 3.046 | 0.0088 | 0.0027 | 0.0111 | 2.891 to 3.256 | 0.0068 to 0.0235 |
| Pb–Br | 45 | 3.139 | 0.0324 | 0.0036 | 0.0210 | 2.888 to 3.509 | 0.0100 to 0.0398 |

#### Pair distribution

Every pair within 13.5 Å adds a Gaussian of variance σ² at its distance. With ρᵢⱼ(r) the pairs of two elements per Å and per atom, each counted from both of its atoms, ρ the atoms per Å³ and w an element's weight, G(r) = Σ wᵢ·wⱼ·ρᵢⱼ(r)/(⟨w⟩²·r) − 4πr·ρ. Here ρ = 1/29.326. For X-rays w is taken as the atomic number, and for neutrons it is the natural element's scattering length in pymatgen's table. At 300 K, in 1/Å²:

| r (Å) | X-rays | neutrons |
| --- | --- | --- |
| 1.20 | −0.51 | −0.51 |
| 1.30 | −0.56 | −0.56 |
| 1.40 | −0.60 | −0.60 |
| 1.50 | −0.64 | −0.64 |
| 1.60 | −0.69 | −0.69 |
| 1.70 | −0.73 | −0.73 |
| 1.80 | −0.77 | −0.77 |
| 1.90 | −0.81 | −0.81 |
| 2.00 | −0.86 | −0.86 |
| 2.10 | −0.90 | −0.90 |
| 2.20 | −0.93 | −0.92 |
| 2.30 | −0.70 | −0.61 |
| 2.40 | −0.11 | 0.16 |
| 2.50 | −0.44 | −0.26 |
| 2.60 | −0.95 | −0.91 |
| 2.70 | −0.96 | −1.00 |
| 2.80 | −0.30 | −0.49 |
| 2.90 | 1.05 | 0.60 |
| 3.00 | 1.86 | 1.30 |
| 3.10 | 1.57 | 1.08 |
| 3.20 | 0.73 | 0.40 |
| 3.30 | 0.11 | −0.05 |
| 3.40 | −0.02 | 0.03 |
| 3.50 | 0.23 | 0.54 |
| 3.60 | 0.66 | 1.23 |
| 3.70 | 0.86 | 1.56 |
| 3.80 | 0.71 | 1.38 |
| 3.90 | 0.47 | 1.01 |
| 4.00 | 0.39 | 0.75 |
| 4.10 | 0.51 | 0.60 |
| 4.20 | 0.58 | 0.43 |
| 4.30 | 0.27 | 0.07 |
| 4.40 | −0.32 | −0.42 |
| 4.50 | −0.75 | −0.79 |
| 4.60 | −0.89 | −0.98 |
| 4.70 | −0.90 | −1.08 |
| 4.80 | −0.91 | −1.15 |
| 4.90 | −0.93 | −1.18 |
| 5.00 | −0.86 | −1.11 |
| 5.10 | −0.70 | −0.94 |
| 5.20 | −0.51 | −0.71 |
| 5.30 | −0.37 | −0.52 |
| 5.40 | −0.37 | −0.42 |
| 5.50 | −0.40 | −0.30 |
| 5.60 | −0.28 | 0.00 |
| 5.70 | −0.08 | 0.35 |
| 5.80 | 0.00 | 0.47 |
| 5.90 | −0.10 | 0.28 |
| 6.00 | −0.24 | 0.01 |
| 6.10 | −0.33 | −0.21 |
| 6.20 | −0.34 | −0.34 |
| 6.30 | −0.20 | −0.33 |
| 6.40 | 0.21 | −0.04 |
| 6.50 | 0.96 | 0.60 |
| 6.60 | 1.87 | 1.48 |
| 6.70 | 2.49 | 2.16 |
| 6.80 | 2.47 | 2.29 |
| 6.90 | 1.82 | 1.81 |
| 7.00 | 0.86 | 1.02 |
| 7.10 | −0.04 | 0.24 |
| 7.20 | −0.65 | −0.31 |
| 7.30 | −0.94 | −0.60 |
| 7.40 | −0.97 | −0.69 |
| 7.50 | −0.83 | −0.68 |
| 7.60 | −0.65 | −0.65 |
| 7.70 | −0.55 | −0.68 |
| 7.80 | −0.59 | −0.80 |
| 7.90 | −0.75 | −0.98 |
| 8.00 | −0.92 | −1.14 |

#### Kinetic energies and isotopes

An atom's kinetic energy K is half of its share of every mode's energy, and its mean force constant is its mass times its mean square angular frequency. K exceeds the classical 3kT/2 by an amount that, when hot, goes as the force constant over the mass, so among one element's sites the stiffest draws the heavy isotopes most. Modes too soft to count elsewhere are given their classical energy here. For a nominal isotope one unit heavier than the element's mean mass m, whether or not it has one, ln β = (K/kT − 3/2)/(m + 1), to first order in the mass. For the first site below at 300 K that is (40.693/25.852 − 1.5)/(65.38 + 1) = 1.12×10⁻³. Between two phases at equilibrium the difference of their 1000 ln β is the vibrational part of the fractionation, per thousand. In the heaviest elements the nucleus's size matters more.

| Element | Atoms | Nearest neighbour (Å) | K at 20 K (meV) | K at 300 K | K at 600 K | Force constant (N/m) | 1000 ln β at 300 K | At 600 K |
| --- | --- | --- | --- | --- | --- | --- | --- | --- |
| Zn | 1 | 2.393 | 13.399 | 40.693 | 78.525 | 101 | 1.12 | 0.28 |
| Zn | 1 | 2.387 | 13.378 | 40.733 | 78.546 | 103 | 1.14 | 0.29 |
| Zn | 1 | 2.393 | 13.388 | 40.740 | 78.550 | 104 | 1.14 | 0.29 |
| Zn | 1 | 2.403 | 13.275 | 40.679 | 78.519 | 100 | 1.11 | 0.28 |
| Zn | 1 | 2.393 | 13.465 | 40.701 | 78.529 | 101 | 1.12 | 0.28 |
| Zn | 1 | 2.403 | 13.492 | 40.731 | 78.545 | 103 | 1.14 | 0.29 |
| Br | 1 | 2.460 | 10.699 | 39.902 | 78.122 | 72 | 0.54 | 0.14 |
| Br | 1 | 2.447 | 10.930 | 40.028 | 78.186 | 80 | 0.60 | 0.15 |
| Br | 1 | 2.888 | 10.267 | 39.758 | 78.048 | 62 | 0.47 | 0.12 |
| Br | 1 | 2.425 | 9.546 | 39.726 | 78.033 | 61 | 0.45 | 0.11 |
| Br | 1 | 2.491 | 10.083 | 39.762 | 78.051 | 63 | 0.47 | 0.12 |
| Br | 1 | 2.890 | 9.482 | 39.665 | 78.002 | 57 | 0.42 | 0.11 |
| Br | 1 | 2.916 | 9.741 | 39.676 | 78.007 | 57 | 0.43 | 0.11 |
| Br | 1 | 2.402 | 10.451 | 39.919 | 78.131 | 73 | 0.55 | 0.14 |
| Br | 1 | 2.387 | 10.164 | 39.903 | 78.124 | 72 | 0.54 | 0.14 |
| Br | 1 | 2.932 | 10.199 | 39.742 | 78.040 | 61 | 0.46 | 0.12 |
| Br | 1 | 2.900 | 9.496 | 39.661 | 78.000 | 56 | 0.42 | 0.11 |
| Br | 1 | 2.406 | 9.827 | 39.780 | 78.061 | 64 | 0.48 | 0.12 |
| Br | 1 | 2.951 | 10.029 | 39.756 | 78.048 | 62 | 0.47 | 0.12 |
| Br | 1 | 2.933 | 9.473 | 39.618 | 77.978 | 54 | 0.40 | 0.10 |
| Br | 1 | 2.415 | 10.491 | 39.911 | 78.127 | 73 | 0.54 | 0.14 |
| Br | 1 | 2.479 | 11.131 | 40.026 | 78.185 | 80 | 0.60 | 0.15 |
| Br | 1 | 2.911 | 10.550 | 39.819 | 78.079 | 66 | 0.50 | 0.13 |
| Br | 1 | 2.437 | 9.473 | 39.712 | 78.026 | 60 | 0.45 | 0.11 |
| Br | 1 | 2.393 | 9.609 | 39.767 | 78.055 | 63 | 0.47 | 0.12 |
| Br | 1 | 2.915 | 9.528 | 39.660 | 77.999 | 56 | 0.42 | 0.11 |
| Br | 1 | 2.986 | 9.910 | 39.686 | 78.012 | 58 | 0.43 | 0.11 |
| Br | 1 | 2.469 | 10.659 | 39.894 | 78.118 | 71 | 0.53 | 0.13 |
| Br | 1 | 2.393 | 10.410 | 39.947 | 78.146 | 75 | 0.56 | 0.14 |
| Br | 1 | 3.004 | 10.058 | 39.720 | 78.029 | 60 | 0.45 | 0.11 |
| Br | 1 | 2.965 | 10.075 | 39.759 | 78.049 | 63 | 0.47 | 0.12 |
| Br | 1 | 2.412 | 9.369 | 39.708 | 78.025 | 60 | 0.44 | 0.11 |
| Br | 1 | 2.889 | 9.355 | 39.637 | 77.988 | 55 | 0.41 | 0.10 |
| Br | 1 | 3.008 | 9.731 | 39.662 | 78.000 | 56 | 0.42 | 0.11 |
| Br | 1 | 2.411 | 10.692 | 39.958 | 78.151 | 76 | 0.56 | 0.14 |
| Br | 1 | 2.393 | 10.147 | 39.893 | 78.119 | 71 | 0.53 | 0.13 |
| Br | 1 | 3.032 | 10.760 | 39.868 | 78.104 | 70 | 0.52 | 0.13 |
| Br | 1 | 2.403 | 9.559 | 39.762 | 78.052 | 63 | 0.47 | 0.12 |
| Br | 1 | 2.446 | 10.046 | 39.808 | 78.075 | 66 | 0.49 | 0.12 |
| Br | 1 | 2.916 | 9.826 | 39.722 | 78.031 | 60 | 0.45 | 0.11 |
| Br | 1 | 3.029 | 9.620 | 39.633 | 77.985 | 54 | 0.41 | 0.10 |
| Br | 1 | 2.403 | 10.432 | 39.914 | 78.129 | 73 | 0.54 | 0.14 |
| Br | 1 | 2.419 | 10.140 | 39.867 | 78.105 | 70 | 0.52 | 0.13 |
| Br | 1 | 2.940 | 10.020 | 39.709 | 78.024 | 59 | 0.45 | 0.11 |
| Br | 1 | 2.490 | 10.082 | 39.786 | 78.063 | 64 | 0.48 | 0.12 |
| Br | 1 | 2.494 | 10.541 | 39.844 | 78.092 | 68 | 0.51 | 0.13 |
| Br | 1 | 2.891 | 9.447 | 39.655 | 77.997 | 56 | 0.42 | 0.11 |
| Br | 1 | 3.078 | 10.036 | 39.708 | 78.023 | 59 | 0.44 | 0.11 |
| La | 1 | 2.915 | 10.432 | 39.896 | 78.119 | 124 | 0.31 | 0.08 |
| La | 1 | 2.940 | 10.255 | 39.848 | 78.095 | 119 | 0.30 | 0.07 |
| La | 1 | 2.927 | 10.281 | 39.859 | 78.100 | 120 | 0.30 | 0.08 |
| La | 1 | 2.987 | 10.142 | 39.829 | 78.085 | 117 | 0.29 | 0.07 |
| Ce | 1 | 2.891 | 10.041 | 39.820 | 78.080 | 117 | 0.29 | 0.07 |
| Ce | 1 | 2.900 | 10.272 | 39.845 | 78.093 | 120 | 0.29 | 0.07 |
| Pb | 1 | 2.889 | 5.921 | 39.144 | 77.740 | 60 | 0.07 | 0.02 |
| Pb | 1 | 2.890 | 5.934 | 39.140 | 77.737 | 60 | 0.07 | 0.02 |
| Pb | 1 | 2.916 | 5.787 | 39.118 | 77.727 | 56 | 0.06 | 0.02 |
| Pb | 1 | 2.933 | 5.678 | 39.104 | 77.720 | 54 | 0.06 | 0.02 |
| Pb | 1 | 2.888 | 5.803 | 39.121 | 77.728 | 57 | 0.06 | 0.02 |
| Pb | 1 | 2.911 | 5.480 | 39.084 | 77.710 | 51 | 0.06 | 0.01 |

### Limits

As a test, six supercells were drawn from the harmonic phonons' own distribution of displacements, with zero-point motion. This is the rms force that the harmonic constants miss in them, as a share of the whole, at the first of 100, 300 and 600 K where it passes 40%. A large share need not shift an element's mean frequency much.

| T (K) | All atoms of ordering S5 | Zn | Br | La | Ce | Pb |
| --- | --- | --- | --- | --- | --- | --- |
| 300 | 32% | 34% | 30% | 25% | 27% | 43% |
| 600 | 42% | 43% | 39% | 39% | 47% | 51% |

| T (K) | All atoms of ordering F2-20 | Zn | Br | La | Ce | Pb |
| --- | --- | --- | --- | --- | --- | --- |
| 300 | 32% | 35% | 30% | 28% | 30% | 40% |
| 600 | 41% | 47% | 40% | 39% | 39% | 45% |

The motion is harmonic, so the peaks are symmetric. These values have no error bar of their own. With the force constants interpolated between the supercell's own wave vectors, ordering S5 has imaginary modes down to 0.29i THz, which are left out of any sum that meets them. At q = (0, 0, 2/5) in the conventional cell's reciprocal axes, interpolation gives 0.29i THz, and a supercell that holds that wave vector gives 0.35 THz. So that mode is an artefact of the interpolation. The potential has no spins, so magnetic order, its heat capacity and its coupling to the lattice are left out. In ordering S5 42% of the rms force at 600 K isn't harmonic, so its values at that temperature and above are rough. For Pb in ordering S5 43% of the rms force isn't harmonic at 300 K, so that element's motion is rough from there. In ordering F2-20 41% of the rms force at 600 K isn't harmonic, so its values at that temperature and above are rough. For Pb in ordering F2-20 40% of the rms force isn't harmonic at 300 K, so that element's motion is rough from there. No separate long-range electric term is added to the phonons, so the splitting of longitudinal from transverse optical modes is missing at Γ and rough near it.

## Optical properties of La2CeZn3Pb3Br21 in polymorph F2

Values are weighted means over 2 orderings of this polymorph, ordering S5 (P1) (53%) and ordering F2-20 (P1) (44%), which together stand for 97% of its weight at 300 K. Each one's share includes the orderings that it stands for, which have no DFT of their own.

### Ordering S5 (P1)

#### Set-up

The cell has 60 atoms, and these vectors in Å, which fix the axes x, y and z and all fractional coordinates: a₁ = (12.3323, -0.0070, -0.0021); a₂ = (-4.4770, 12.0380, 0.0030); a₃ = (-4.4132, -1.7475, 11.9897). The ground state is that of r²SCAN+rVV10 in VASP, at 600 eV on a 2×2×2 mesh, with 530 valence electrons. A Hubbard U − J of 7.1 eV on the f shell of Ce is added, as calculated in VASP for this composition, from linear response, and the structure is kept as it was relaxed, without a U and with the relaxation's own spins. The spins are in the lowest collinear order that was found for a cell of 60 atoms, with all parallel.

```
       N       E                     dE             d eps       ncg     rms          rms(c)
DAV:   1     0.748409018474E+04    0.74841E+04   -0.21766E+05 15810   0.329E+03
DAV:   2     0.211939014317E+04   -0.53647E+04   -0.47649E+04 13455   0.884E+02
DAV:   3    -0.301955583926E+03   -0.24213E+04   -0.22379E+04 15975   0.476E+02
DAV:   4    -0.111287094730E+04   -0.81092E+03   -0.72600E+03 20175   0.299E+02
DAV:   5    -0.127696854482E+04   -0.16410E+03   -0.15642E+03 20580   0.155E+02
DAV:   6    -0.130550962179E+04   -0.28541E+02   -0.27871E+02 21120   0.585E+01    0.590E+01
DAV:   7    -0.119355992556E+04    0.11195E+03   -0.99420E+01 18315   0.814E+01    0.407E+01
DAV:   8    -0.119673752141E+04   -0.31776E+01   -0.46362E+01 20940   0.287E+01    0.372E+01
DAV:   9    -0.119667760632E+04    0.59915E-01   -0.13055E+01 20895   0.152E+01    0.239E+01
DAV:  10    -0.119844926170E+04   -0.17717E+01   -0.46509E+00 21090   0.940E+00    0.146E+01
DAV:  11    -0.119942555688E+04   -0.97630E+00   -0.18439E+00 20865   0.671E+00    0.730E+00
DAV:  12    -0.119983035155E+04   -0.40479E+00   -0.79360E-01 20175   0.442E+00    0.364E+00
DAV:  13    -0.119988765483E+04   -0.57303E-01   -0.21000E-01 21090   0.226E+00    0.254E+00
DAV:  14    -0.119989396002E+04   -0.63052E-02   -0.13224E-01 20055   0.166E+00    0.143E+00
DAV:  15    -0.119991299483E+04   -0.19035E-01   -0.69459E-02 20775   0.117E+00    0.162E+00
DAV:  16    -0.119991738566E+04   -0.43908E-02   -0.20260E-02 21000   0.646E-01    0.199E+00
DAV:  17    -0.119991792252E+04   -0.53685E-03   -0.56219E-03 21030   0.329E-01    0.255E+00
DAV:  18    -0.119992278429E+04   -0.48618E-02   -0.10983E-02 20430   0.566E-01    0.584E-01
DAV:  19    -0.119992711960E+04   -0.43353E-02   -0.19164E-02 20340   0.524E-01    0.391E-01
DAV:  20    -0.119993112450E+04   -0.40049E-02   -0.11659E-02 20940   0.390E-01    0.448E-01
DAV:  21    -0.119993365795E+04   -0.25335E-02   -0.33714E-03 20655   0.262E-01    0.251E-01
DAV:  22    -0.119993713547E+04   -0.34775E-02   -0.27359E-03 19515   0.259E-01    0.203E-01
DAV:  23    -0.119994116313E+04   -0.40277E-02   -0.33106E-03 19020   0.222E-01    0.198E-01
DAV:  24    -0.119994233272E+04   -0.11696E-02   -0.17164E-03 14895   0.117E-01    0.190E-01
DAV:  25    -0.119994119990E+04    0.11328E-02   -0.36355E-04 11190   0.944E-02    0.206E-01
DAV:  26    -0.119993825639E+04    0.29435E-02   -0.76165E-04 11970   0.126E-01    0.233E-01
DAV:  27    -0.119993329111E+04    0.49653E-02   -0.29900E-03 15315   0.210E-01    0.285E-01
DAV:  28    -0.119992733674E+04    0.59544E-02   -0.48588E-03 17625   0.260E-01    0.219E-01
DAV:  29    -0.119991439640E+04    0.12940E-01   -0.23589E-02 17700   0.625E-01    0.369E-01
DAV:  30    -0.119990976374E+04    0.46327E-02   -0.30284E-02 19845   0.444E-01    0.424E-01
DAV:  31    -0.119991011574E+04   -0.35200E-03   -0.37828E-03 14745   0.166E-01    0.445E-01
DAV:  32    -0.119991017769E+04   -0.61948E-04   -0.35432E-04 12075   0.622E-02    0.416E-01
DAV:  33    -0.119991015365E+04    0.24034E-04   -0.94726E-05 11295   0.663E-02    0.313E-01
DAV:  34    -0.119990946295E+04    0.69071E-03   -0.16255E-03 15945   0.173E-01    0.127E-01
DAV:  35    -0.119990833321E+04    0.11297E-02   -0.55837E-03 17070   0.296E-01    0.136E-01
DAV:  36    -0.119990849949E+04   -0.16628E-03   -0.20890E-03 13965   0.948E-02    0.137E-01
DAV:  37    -0.119990858433E+04   -0.84835E-04   -0.21920E-04 10305   0.687E-02    0.124E-01
DAV:  38    -0.119990857809E+04    0.62409E-05   -0.10528E-04  9720   0.612E-02
   1 F= -.11999086E+04 E0= -.11999086E+04  d E =-.707962E-18  mag=     2.0001
```

Its density was then held while many empty bands were found on other meshes. ε₂ is the sum of the squared dipoles of all the vertical transitions at each energy, broadened by Gaussians of 0.1 eV, since tetrahedra need too much memory in so large a cell. This treats electrons and holes as independent, so it has no excitons, no local fields and no transitions that need a phonon. These are the optical run's main settings.

```
ENCUT = 600
NBANDS = 749
ISMEAR = 0
SIGMA = 0.1
ISPIN = 2
LDAU = True
LDAUL = -1 -1 -1 3 -1
LDAUU = 0.0 0.0 0.0 7.1 0.0
METAGGA = R2SCAN
LUSE_VDW = True
BPARAM = 11.95
CPARAM = 0.0093
ICHARG = 11
LOPTICS = True
OMEGAMAX = 120
NEDOS = 12001
CSHIFT = 1e-06
```

#### Convergence

On the 1×1×1 mesh VASP's real part begins with the static tensor:

```
  frequency dependent      REAL DIELECTRIC FUNCTION (independent particle, no local field effects) density-density
     E(ev)        X           Y           Z
    0.000000    4.638182    4.914735    4.584858
```

On the 2×1×1 mesh VASP's real part begins with the static tensor:

```
  frequency dependent      REAL DIELECTRIC FUNCTION (independent particle, no local field effects) density-density
     E(ev)        X           Y           Z
    0.000000    4.872074    4.919255    4.588629
```

| Mesh | Distinct points | Bands | Complete to (eV) | Least direct gap (eV) | ε₁(0) along x | Along y | Along z | Mean |
| --- | --- | --- | --- | --- | --- | --- | --- | --- |
| 1×1×1 | 1 | 780 | 23.52 | 3.438 | 4.638 | 4.914 | 4.584 | 4.712 |
| 2×1×1 | 2 | 780 | 23.5 | 3.438 | 4.871 | 4.919 | 4.588 | 4.793 |

A run is complete up to its top band's lowest level, measured from the valence top. VASP rounds the number of bands up to suit its processors, so two meshes can have unlike numbers. The finer mesh is the one used from here on. As a check, the static limit was also summed directly from the dipoles at the mesh's points, as ε = 1 + (8π e²/V) Σ w r²/ΔE, where r² is the squared dipole as a mean over x, y and z, with e² = 14.400 eV Å, V = 1779.51 Å³ and w each point's weight with its spins. That gives 4.793, against 4.793 from VASP. Up to 21 eV, where both runs are complete, this sum is 4.623 on the coarser mesh and 4.704 on the finer. The table shows how this sum and the oscillator strengths build up with the transitions' energy.

| Up to (eV) | ε₁(0) so far | Electrons' worth of strength |
| --- | --- | --- |
| 4 | 1.126 | 2.37 |
| 5 | 1.776 | 19.93 |
| 6 | 2.569 | 50.57 |
| 7 | 3.061 | 77.06 |
| 8 | 3.376 | 99.72 |
| 9 | 3.610 | 121.50 |
| 10 | 3.827 | 146.76 |
| 11 | 4.051 | 178.60 |
| 12 | 4.251 | 212.58 |
| 14 | 4.468 | 258.92 |
| 16 | 4.573 | 289.20 |
| 18 | 4.632 | 310.77 |
| 20 | 4.677 | 331.89 |
| 22 | 4.737 | 366.46 |
| 24 | 4.766 | 385.47 |
| 26 | 4.774 | 392.44 |
| 28 | 4.779 | 396.46 |
| 30 | 4.781 | 399.56 |
| all | 4.793 | 417.73 |

A complete set of bands would give about the cell's 530 electrons, so 112 are missing, all in transitions above 23.5 eV. One electron's strength at the energy ΔE adds (4π e² ħ²/mV)/ΔE² = 0.77 eV²/ΔE² to the static permittivity. So the permittivity here is too low, by at most 112 × 0.77/23.5² = 0.16, and by less as far as those transitions lie higher.

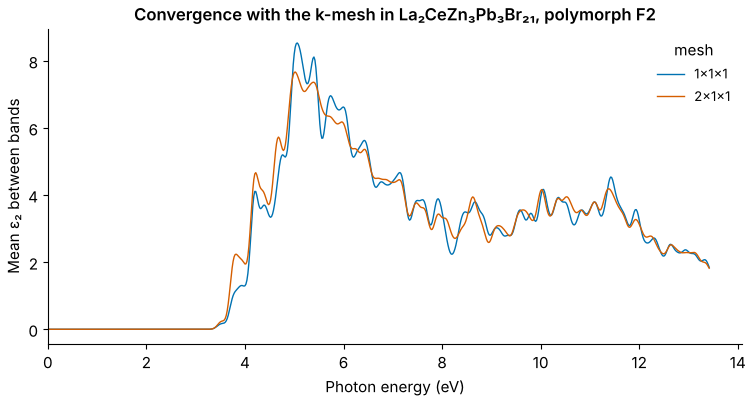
Ordering S5 (P1). The mean ε₂ of transitions between bands on each k-mesh, as calculated, with no shift and no further smoothing.

#### The gap

The band edges were sought on the finer mesh and in a further run at the held density, at Γ and at the points where the band edges lay without a U. These are VASP's levels in eV round the gap, where the edges and the least direct gap lie.

```
 spin component 1
 k-point     1 :       0.0000    0.0000    0.0000
  band No.  band energies     occupation
    265       0.9111      1.00000
    266       0.9117      1.00000
    267       4.3499      0.00000
    268       4.5096      0.00000
```

So r²SCAN+rVV10+U has the valence top at Γ, spin 1 and the conduction bottom at Γ, spin 1, and its gap is 4.3499 − 0.9117 = 3.438 eV. The least direct gap is 3.438 eV, at Γ, spin 1.

A semilocal functional tends to make gaps too narrow, so the levels were calculated again in the hybrid HSE06, with no U. A gap needs fewer k-points than a spectrum does. It was run at 500 eV on a 2×1×1 mesh, with the points where the band edges lay without a U added at no weight where the mesh lacks them. r²SCAN+U was run first with the same settings and no rVV10, to give the starting orbitals and a gap to compare with.

```
 spin component 1
 k-point     1 :       0.0000    0.0000    0.0000
  band No.  band energies     occupation
    265       0.9187      1.00000
    266       0.9210      1.00000
    267       4.3693      0.00000
    268       4.5072      0.00000
 k-point     2 :       0.5000    0.0000    0.0000
  band No.  band energies     occupation
    265       0.8794      1.00000
    266       0.9150      1.00000
    267       4.3976      0.00000
    268       4.4181      0.00000
 spin component 2
 k-point     1 :       0.0000    0.0000    0.0000
  band No.  band energies     occupation
    263       0.9182      1.00000
    264       0.9199      1.00000
    265       4.4411      0.00000
    266       4.5145      0.00000
 k-point     2 :       0.5000    0.0000    0.0000
  band No.  band energies     occupation
    263       0.8781      1.00000
    264       0.9142      1.00000
    265       4.4253      0.00000
    266       4.4668      0.00000
```

Its gap is 4.3693 − 0.9210 = 3.448 eV, and its least direct gap among these few points 3.448 eV. The hybrid then took these settings and cycles.

```
ENCUT = 500
NBANDS = 345
ISPIN = 2
GGA = PE
LHFCALC = True
HFSCREEN = 0.20787
PRECFOCK = Fast
```

```
       N       E                     dE             d eps       ncg     rms          rms(c)
DAV:   1    -0.253060794698E+03   -0.25306E+03   -0.20749E+01  4680   0.412E+01    0.432E+00
DAV:   2    -0.253192714064E+03   -0.13192E+00   -0.30177E+00  5520   0.933E+00    0.365E+00
DAV:   3    -0.253051526069E+03    0.14119E+00   -0.35861E-01  5160   0.345E+00    0.270E+00
DAV:   4    -0.253001552225E+03    0.49974E-01   -0.14489E-01  5220   0.204E+00    0.197E+00
DAV:   5    -0.252986075383E+03    0.15477E-01   -0.47550E-02  4755   0.107E+00    0.151E+00
DAV:   6    -0.252980534505E+03    0.55409E-02   -0.15836E-02  3570   0.650E-01    0.108E+00
DAV:   7    -0.252978519803E+03    0.20147E-02   -0.64411E-03  3090   0.415E-01    0.824E-01
DAV:   8    -0.252977706891E+03    0.81291E-03   -0.20100E-03  2655   0.363E-01    0.623E-01
DAV:   9    -0.252977419231E+03    0.28766E-03   -0.13562E-03  2460   0.297E-01
   1 F= -.25297742E+03 E0= -.25297742E+03  d E =-.185385-112  mag=     2.0000
```

These are its levels at every point that was run.

```
 spin component 1
 k-point     1 :       0.0000    0.0000    0.0000
  band No.  band energies     occupation
    265       0.4953      1.00000
    266       0.5020      1.00000
    267       4.5972      0.00000
    268       4.8890      0.00000
 k-point     2 :       0.5000    0.0000    0.0000
  band No.  band energies     occupation
    265       0.4649      1.00000
    266       0.5205      1.00000
    267       4.6200      0.00000
    268       4.6704      0.00000
 spin component 2
 k-point     1 :       0.0000    0.0000    0.0000
  band No.  band energies     occupation
    263       0.4941      1.00000
    264       0.4954      1.00000
    265       4.6452      0.00000
    266       4.9103      0.00000
 k-point     2 :       0.5000    0.0000    0.0000
  band No.  band energies     occupation
    263       0.4586      1.00000
    264       0.5182      1.00000
    265       4.6350      0.00000
    266       4.7223      0.00000
```

The valence top lies at (0.5, 0, 0) in spin 1 and the conduction bottom at Γ in spin 1, so the gap is 4.5972 − 0.5205 = 4.077 eV. Among these points the least direct gap is 4.095 eV, at Γ. At the same settings the hybrid thus changes the gap by +0.628 eV. Those settings, with no rVV10, a lower cutoff and fewer points, take the gap from r²SCAN+rVV10+U's 3.438 to 3.448 eV, which no error bar here covers. Against the gap of the spectrum's own bands, HSE06's lies 4.0767 − 3.4382 = 0.6385 eV higher. Moving all their empty levels up by that puts their least direct gap at 3.438 + 0.638 = 4.08 eV.

These are the gaps within each spin, from the levels of those two runs.

| Spin | r²SCAN+U (eV) | HSE06 (eV) | Change |
| --- | --- | --- | --- |
| 1 | 3.448 | 4.077 | +0.629 |
| 2 | 3.505 | 4.116 | +0.611 |

For an error bar both were run again on a 1×1×1 mesh. First r²SCAN+U, then HSE06:

```
 spin component 1
 k-point     1 :       0.0000    0.0000    0.0000
  band No.  band energies     occupation
    265       0.9204      1.00000
    266       0.9210      1.00000
    267       4.3631      0.00000
    268       4.5009      0.00000
```

```
 spin component 1
 k-point     1 :       0.0000    0.0000    0.0000
  band No.  band energies     occupation
    265       0.4990      1.00000
    266       0.5037      1.00000
    267       4.5933      0.00000
    268       4.8842      0.00000
```

Here the gaps are 4.3631 − 0.9210 = 3.442 eV and 4.5933 − 0.5037 = 4.090 eV, so the hybrid's change is +0.647 eV. HSE06's gaps on the two meshes differ by |4.0767 − 4.0896| = 0.0129 eV.

Heavy atoms' orbitals make up part of the band edges, so r²SCAN+U was also run with spinors and spin–orbit coupling, self-consistently on a 1×1×1 mesh with the points where the band edges lay without a U added, and with the spins along z. These are the edges without the coupling, and then with it, where each level holds one electron.

```
 spin component 1
 k-point     1 :       0.0000    0.0000    0.0000
  band No.  band energies     occupation
    264       0.9192      1.00000
    265       0.9201      1.00000
    266       4.3974      0.00000
    267       4.5017      0.00000
 spin component 2
 k-point     1 :       0.0000    0.0000    0.0000
  band No.  band energies     occupation
    264       0.9196      1.00000
    265       0.9198      1.00000
    266       4.3950      0.00000
    267       4.5012      0.00000
```

```
 k-point     1 :       0.0000    0.0000    0.0000
  band No.  band energies     occupation
    527       0.9694      1.00000
    528       0.9704      1.00000
    529       0.9871      1.00000
    530       0.9879      1.00000
    531       4.0652      0.00000
    532       4.0754      0.00000
    533       4.3151      0.00000
    534       4.3170      0.00000
```

The gap goes from 4.3950 − 0.9201 = 3.475 eV to 4.0652 − 0.9879 = 3.077 eV, a change of -0.398 eV. Added to HSE06's gap, that gives 3.68 eV. The spectrum below leaves the coupling out.

#### Which transitions are allowed

A transition's oscillator strength along an axis is f = ΔE |r|² / (ħ²/2m), with r the dipole between its two states, read from VASP's file WAVEDER. It is added up over degenerate levels, for one spin. ħ²/2m is 3.810 eV Å². Here and below, physical constants are CODATA's. V1 is the highest filled band and C1 the lowest empty one. Here a transition counts as allowed if f reaches 0.05 along some axis, as forbidden if it stays under 0.001, and as weak in between. These are the lowest at the points of the further run, among those from at most the 11 highest filled bands to at most the 7 lowest empty ones, with r²SCAN+rVV10+U's own energies.

At Γ:

| ΔE (eV) | Spin | From | To | r² along x, y, z (Å²) | f along x | f along y | f along z | Kind |
| --- | --- | --- | --- | --- | --- | --- | --- | --- |
| 3.438 | 1 | V1+2 (Br p 91%) | C1 (Ce d 26%, La d 25% and La f 23%) | 0.0001, 0.0000, 0.0001 | 0.0001 | 0.0000 | 0.0001 | forbidden |
| 3.486 | 1 | V3 (Br p 95%) | C1 (Ce d 26%, La d 25% and La f 23%) | 0.0489, 0.0034, 0.0929 | 0.0447 | 0.0031 | 0.0850 | allowed |
| 3.492 | 1 | V4 (Br p 94%) | C1 (Ce d 26%, La d 25% and La f 23%) | 0.0000, 0.0000, 0.0000 | 0.0000 | 0.0000 | 0.0000 | forbidden |
| 3.515 | 2 | V1+2 (Br p 91%) | C1 (La d 30%, La f 30% and Ce d 14%) | 0.0000, 0.0000, 0.0001 | 0.0000 | 0.0000 | 0.0001 | forbidden |
| 3.533 | 1 | V5 (Br p 94%) | C1 (Ce d 26%, La d 25% and La f 23%) | 0.0000, 0.0000, 0.0000 | 0.0000 | 0.0000 | 0.0000 | forbidden |
| 3.563 | 2 | V3 (Br p 95%) | C1 (La d 30%, La f 30% and Ce d 14%) | 0.0506, 0.0042, 0.1050 | 0.0473 | 0.0039 | 0.0982 | allowed |
| 3.569 | 2 | V4 (Br p 94%) | C1 (La d 30%, La f 30% and Ce d 14%) | 0.0000, 0.0000, 0.0001 | 0.0000 | 0.0000 | 0.0001 | forbidden |
| 3.598 | 1 | V1+2 (Br p 91%) | C2 (La f 93%) | 0.0003, 0.0004, 0.0003 | 0.0003 | 0.0004 | 0.0003 | forbidden |
| 3.609 | 2 | V5 (Br p 94%) | C1 (La d 30%, La f 30% and Ce d 14%) | 0.0000, 0.0000, 0.0000 | 0.0000 | 0.0000 | 0.0000 | forbidden |
| 3.611 | 2 | V1+2 (Br p 91%) | C2 (La f 94%) | 0.0003, 0.0003, 0.0003 | 0.0003 | 0.0003 | 0.0002 | forbidden |
| 3.621 | 1 | V1+2 (Br p 91%) | C3 (La f 95%) | 0.0014, 0.0017, 0.0011 | 0.0013 | 0.0016 | 0.0010 | weak |
| 3.622 | 1 | V6+7 (Br p 93%) | C1 (Ce d 26%, La d 25% and La f 23%) | 0.0002, 0.0001, 0.0000 | 0.0001 | 0.0001 | 0.0000 | forbidden |

The lowest transition, at Γ, goes from Br p 91% to Ce d 26%, La d 25% and La f 23%. It is forbidden. The lowest allowed one at the points listed lies 0.048 eV higher, at Γ.

#### The spectrum

These are rows of VASP's imaginary part, every 0.1 eV and then every 0.5, on the 2×1×1 mesh, from just under the gap, before any shift.

```
  frequency dependent IMAGINARY DIELECTRIC FUNCTION (independent particle, no local field effects) density-density
     E(ev)      X         Y         Z
    3.200000    0.000033    0.000002    0.000028
    3.300000    0.004620    0.000192    0.003724
    3.400000    0.098557    0.003750    0.078266
    3.500000    0.338798    0.015175    0.302469
    3.600000    0.589714    0.086012    0.322584
    3.700000    2.734005    0.558560    0.690991
    3.800000    3.786696    1.368733    1.423205
    3.900000    2.840782    1.710562    1.751844
    4.000000    2.638513    1.648389    1.564579
    4.100000    3.050682    3.466097    1.950369
    4.200000    4.318767    6.419189    3.136200
    4.300000    4.686056    4.990558    3.279931
    4.400000    4.113935    3.782415    4.149929
    4.500000    2.996932    4.401169    3.817426
    4.600000    5.101159    5.547943    4.258617
    4.700000    6.219905    5.503037    5.316506
    4.800000    5.793167    5.508136    4.742024
    4.900000    7.574098    7.466006    4.945746
    5.000000    7.800967    9.518436    5.726356
    5.100000    7.893591    8.765925    5.564367
    5.200000    7.137641    8.445377    5.589820
    5.300000    7.211246    9.124059    5.505784
    5.400000    7.466441    8.655985    5.940812
    5.500000    6.879703    7.899619    6.123070
    5.600000    6.516101    7.060676    5.739272
    5.700000    6.294701    6.707987    6.107495
    5.800000    6.271152    6.379635    5.994305
    5.900000    6.523535    6.027468    5.732893
    6.000000    5.898294    5.723680    6.790008
    6.100000    4.993895    5.571361    6.410070
    6.200000    5.117022    5.548761    5.448659
    6.300000    5.406982    5.033823    5.490163
    6.400000    5.401079    4.980759    5.643889
    6.500000    4.924736    5.249072    5.136871
    6.600000    4.491209    4.659551    4.444627
    6.700000    4.732466    4.699670    4.077124
    6.800000    4.706076    4.657922    4.026244
    6.900000    4.485054    4.708645    4.149364
    7.000000    4.078081    5.166224    3.859681
    7.100000    3.959623    5.014092    4.342511
    7.200000    3.644197    4.585160    4.575102
    7.300000    2.990997    3.834826    3.544362
    7.400000    3.270235    3.580476    3.776026
    7.500000    3.890238    3.285768    4.152761
    7.600000    3.552675    3.262948    4.094675
    7.700000    3.138870    3.448901    3.438885
    7.800000    2.768653    3.298397    2.813981
    7.900000    3.224887    3.816323    3.088787
    8.000000    3.100484    4.113039    2.815873
    8.100000    3.273683    3.648711    2.873885
    8.200000    3.076438    2.953790    2.463378
    8.300000    3.087803    2.596985    2.524780
    8.400000    3.478342    2.567023    2.999895
    8.500000    3.467739    2.814427    3.631365
    8.600000    3.719738    3.796827    4.221397
    8.700000    3.206475    3.840790    3.942587
    8.800000    2.937619    3.085334    3.573741
    8.900000    2.655785    2.632274    2.745960
    9.000000    2.447177    3.005511    2.693348
    9.100000    2.464051    3.377567    3.365500
    9.200000    2.715667    3.075499    3.392572
    9.300000    2.717063    2.543524    3.394927
    9.400000    2.820048    2.336024    3.270529
    9.500000    3.229677    3.182350    3.419887
    9.600000    3.282875    3.451235    3.880435
    9.700000    3.193616    3.480461    3.844474
    9.800000    2.970223    3.405310    3.468449
    9.900000    3.328901    3.184883    3.810376
   10.000000    4.676522    3.522858    4.252374
   10.100000    3.809927    3.538770    3.939864
   10.200000    3.257146    3.255099    3.588893
   10.300000    3.737763    3.641101    3.884989
   10.400000    4.025625    3.804173    3.748703
   10.500000    4.422446    3.509273    3.838124
   10.600000    4.076615    3.014694    4.360354
   10.700000    3.465128    3.134213    3.874582
   10.800000    3.425668    3.673553    3.485485
   10.900000    3.145171    3.696488    3.443284
   11.000000    3.417741    3.459889    3.733702
   11.100000    3.821214    3.618250    3.959931
   11.200000    3.439845    3.470421    3.750554
   11.300000    3.857901    3.425735    4.553894
   11.400000    4.532446    3.722504    4.299325
   11.500000    4.208221    3.903917    3.596878
   11.600000    3.718281    3.557000    3.528384
   11.700000    3.282136    3.194807    3.545654
   11.800000    3.070738    3.027213    3.019061
   11.900000    3.799713    3.213507    2.730859
   12.000000    3.406870    3.155091    2.812303
   12.100000    2.697052    2.886753    2.821653
   12.200000    2.863122    2.593960    2.830712
   12.300000    3.124299    2.300345    2.624797
   12.400000    2.469680    2.057725    2.645500
   12.500000    2.295084    2.091173    2.350265
   12.600000    2.368076    2.386052    2.616217
   12.700000    2.355654    2.430026    2.600829
   12.800000    2.333630    2.286822    2.389650
   12.900000    2.263645    2.163321    2.428434
   13.000000    2.263326    2.109489    2.460682
   13.100000    2.197210    2.212175    2.469801
   13.200000    1.927761    2.206534    2.373746
   13.300000    1.822675    1.964675    2.202171
   13.400000    1.676432    1.929473    2.009215
   13.500000    1.468821    1.862373    1.763941
   14.000000    1.739577    1.674183    1.476662
   14.500000    1.541207    1.416662    1.593789
   15.000000    1.344745    1.341814    1.099511
   15.500000    0.813793    0.955607    1.002741
   16.000000    0.882169    0.960606    0.959420
   16.500000    0.905357    0.912770    0.814365
   17.000000    0.728367    0.792302    0.757798
   17.500000    0.696736    0.594620    0.660556
   18.000000    0.615524    0.772467    0.567160
   18.500000    0.563868    0.643340    0.683435
   19.000000    0.582876    0.692492    0.618162
   19.500000    0.677577    0.656974    0.759540
   20.000000    0.644363    0.624675    0.891395
   20.500000    0.845272    0.767131    1.051895
   21.000000    0.854360    0.987930    1.091045
   21.500000    1.091831    1.013596    0.788401
   22.000000    0.893404    0.966613    1.201117
   22.500000    0.618940    0.952278    0.622071
   23.000000    0.570057    0.399784    0.690037
   23.500000    0.331619    0.463264    0.284561
```

Every transition under 30 eV was moved up by the 0.638 eV that brings the gap to HSE06's, with its dipole kept, and ε₁ was found again. That takes the mean static permittivity from 4.79 to 4.47, with principal values from 4.24 to 4.60.

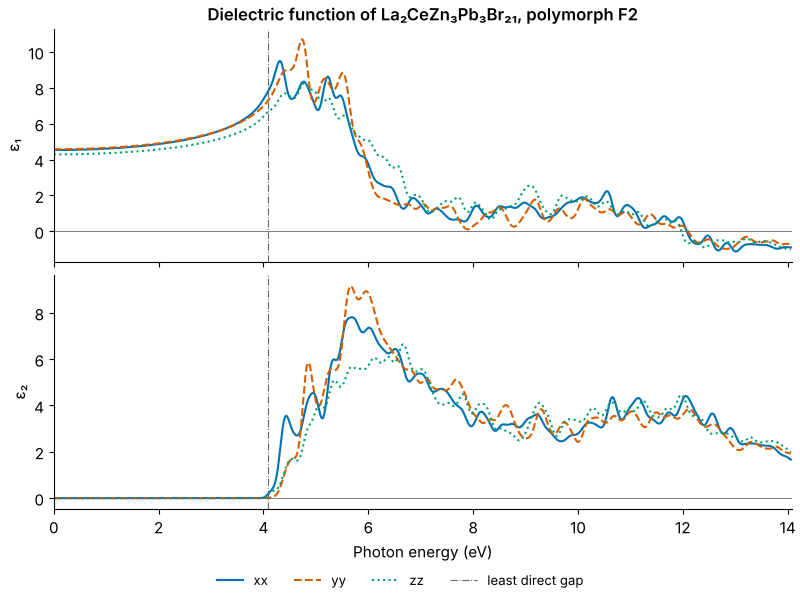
Ordering S5 (P1). The real (top) and imaginary (bottom) diagonal parts of the dielectric tensor from independent transitions in r²SCAN+rVV10+U, moved up by 0.64 eV to HSE06's gap, smoothed by 0.05 eV.

The table gives the tensor that results, in the axes above, each value as a mean over 0.02 eV. The complex index is n + ik = √ε, the absorption coefficient is α = 4πk/λ, and the reflectance face on is |(√ε − 1)/(√ε + 1)|². In the table n, k and α are those of the mean of the tensor's diagonal, and R is the mean over its three principal polarisations.

| Energy (eV) | ε₁ xx | ε₁ yy | ε₁ zz | ε₁ xy | ε₁ xz | ε₁ yz | ε₂ xx | ε₂ yy | ε₂ zz | ε₂ xy | ε₂ xz | ε₂ yz | n | k | α (1/µm) | R (%) |
| --- | --- | --- | --- | --- | --- | --- | --- | --- | --- | --- | --- | --- | --- | --- | --- | --- |
| 0.0 | 4.53 | 4.58 | 4.29 | 0.00 | 0.10 | 0.06 | 0.00 | 0.00 | 0.00 | 0.00 | 0.00 | 0.00 | 2.114 | 0.000 | 0.00 | 12.8 |
| 0.5 | 4.55 | 4.60 | 4.31 | 0.00 | 0.10 | 0.07 | 0.00 | 0.00 | 0.00 | 0.00 | 0.00 | 0.00 | 2.118 | 0.000 | 0.00 | 12.8 |
| 1.0 | 4.61 | 4.65 | 4.35 | 0.00 | 0.11 | 0.07 | 0.00 | 0.00 | 0.00 | 0.00 | 0.00 | 0.00 | 2.130 | 0.000 | 0.00 | 13.0 |
| 1.5 | 4.71 | 4.75 | 4.44 | -0.01 | 0.11 | 0.07 | 0.00 | 0.00 | 0.00 | 0.00 | 0.00 | 0.00 | 2.153 | 0.000 | 0.00 | 13.4 |
| 2.0 | 4.87 | 4.91 | 4.57 | -0.01 | 0.12 | 0.08 | 0.00 | 0.00 | 0.00 | 0.00 | 0.00 | 0.00 | 2.186 | 0.000 | 0.00 | 13.9 |
| 2.5 | 5.10 | 5.13 | 4.76 | -0.01 | 0.13 | 0.09 | 0.00 | 0.00 | 0.00 | 0.00 | 0.00 | 0.00 | 2.235 | 0.000 | 0.00 | 14.6 |
| 3.0 | 5.45 | 5.47 | 5.04 | -0.02 | 0.16 | 0.11 | 0.00 | 0.00 | 0.00 | 0.00 | 0.00 | 0.00 | 2.306 | 0.000 | 0.00 | 15.6 |
| 3.1 | 5.54 | 5.55 | 5.11 | -0.02 | 0.16 | 0.12 | 0.00 | 0.00 | 0.00 | 0.00 | 0.00 | 0.00 | 2.324 | 0.000 | 0.00 | 15.8 |
| 3.2 | 5.64 | 5.65 | 5.19 | -0.02 | 0.17 | 0.12 | 0.00 | 0.00 | 0.00 | 0.00 | 0.00 | 0.00 | 2.343 | 0.000 | 0.00 | 16.1 |
| 3.3 | 5.76 | 5.75 | 5.27 | -0.02 | 0.18 | 0.13 | 0.00 | 0.00 | 0.00 | 0.00 | 0.00 | 0.00 | 2.365 | 0.000 | 0.00 | 16.4 |
| 3.4 | 5.88 | 5.86 | 5.37 | -0.02 | 0.19 | 0.14 | 0.00 | 0.00 | 0.00 | 0.00 | 0.00 | 0.00 | 2.389 | 0.000 | 0.00 | 16.8 |
| 3.5 | 6.03 | 5.99 | 5.48 | -0.03 | 0.20 | 0.15 | 0.00 | 0.00 | 0.00 | 0.00 | 0.00 | 0.00 | 2.415 | 0.000 | 0.00 | 17.2 |
| 3.6 | 6.20 | 6.14 | 5.60 | -0.03 | 0.21 | 0.16 | 0.00 | 0.00 | 0.00 | 0.00 | 0.00 | 0.00 | 2.445 | 0.000 | 0.00 | 17.6 |
| 3.7 | 6.39 | 6.30 | 5.74 | -0.03 | 0.23 | 0.17 | 0.00 | 0.00 | 0.00 | 0.00 | 0.00 | 0.00 | 2.479 | 0.000 | 0.00 | 18.0 |
| 3.8 | 6.63 | 6.49 | 5.91 | -0.03 | 0.25 | 0.19 | 0.00 | 0.00 | 0.00 | 0.00 | 0.00 | 0.00 | 2.518 | 0.000 | 0.00 | 18.6 |
| 3.9 | 6.93 | 6.71 | 6.12 | -0.03 | 0.28 | 0.22 | 0.00 | 0.00 | 0.00 | 0.00 | 0.00 | 0.00 | 2.566 | 0.000 | 0.00 | 19.3 |
| 4.0 | 7.36 | 6.98 | 6.41 | -0.02 | 0.32 | 0.25 | 0.00 | 0.00 | 0.00 | 0.00 | 0.00 | 0.00 | 2.630 | 0.000 | 0.00 | 20.1 |
| 4.1 | 7.87 | 7.32 | 6.71 | -0.01 | 0.37 | 0.30 | 0.26 | 0.01 | 0.22 | 0.05 | -0.01 | 0.01 | 2.702 | 0.030 | 1.25 | 21.1 |
| 4.2 | 8.50 | 7.79 | 6.87 | -0.01 | 0.56 | 0.38 | 0.40 | 0.04 | 0.33 | 0.07 | 0.02 | 0.02 | 2.779 | 0.046 | 1.96 | 22.1 |
| 4.3 | 9.81 | 8.50 | 7.42 | 0.04 | 0.73 | 0.51 | 1.58 | 0.30 | 0.43 | 0.26 | 0.40 | 0.15 | 2.932 | 0.132 | 5.74 | 24.1 |
| 4.4 | 8.71 | 9.02 | 7.77 | -0.43 | 0.19 | 0.45 | 3.86 | 1.06 | 1.19 | 0.52 | 0.75 | 0.37 | 2.936 | 0.347 | 15.46 | 25.1 |
| 4.5 | 7.24 | 8.96 | 7.54 | -0.77 | 0.12 | 0.35 | 3.18 | 1.69 | 1.68 | 0.09 | 0.30 | 0.44 | 2.839 | 0.385 | 17.56 | 23.8 |
| 4.6 | 7.47 | 9.19 | 7.34 | -0.89 | 0.03 | 0.20 | 2.73 | 1.65 | 1.69 | -0.10 | 0.64 | 0.50 | 2.850 | 0.355 | 16.53 | 23.8 |
| 4.7 | 8.15 | 10.75 | 8.00 | -1.28 | -0.43 | 0.26 | 2.68 | 2.37 | 1.58 | -0.71 | 0.16 | 0.44 | 3.017 | 0.366 | 17.44 | 25.6 |
| 4.8 | 8.43 | 10.43 | 8.36 | -0.54 | 0.09 | 0.11 | 3.98 | 5.73 | 2.84 | -2.04 | -0.43 | 0.79 | 3.088 | 0.678 | 32.96 | 28.0 |
| 4.9 | 7.65 | 7.18 | 7.81 | 1.14 | 0.87 | -0.26 | 4.48 | 5.78 | 3.17 | -1.41 | 0.08 | 0.59 | 2.857 | 0.784 | 38.92 | 26.8 |
| 5.0 | 6.75 | 7.19 | 7.88 | 0.80 | 0.46 | -0.34 | 4.60 | 3.93 | 3.86 | -0.26 | 1.01 | 0.47 | 2.796 | 0.738 | 37.42 | 25.3 |
| 5.1 | 6.90 | 8.33 | 7.01 | 0.35 | -0.59 | -0.44 | 3.19 | 3.99 | 4.06 | -0.59 | 0.83 | 0.25 | 2.804 | 0.668 | 34.55 | 25.0 |
| 5.2 | 8.93 | 8.62 | 7.45 | 1.06 | -0.78 | -0.47 | 4.01 | 5.22 | 3.82 | -0.77 | -0.28 | -0.08 | 2.978 | 0.730 | 38.50 | 27.3 |
| 5.3 | 8.04 | 7.83 | 7.31 | 1.28 | 0.32 | 0.02 | 6.27 | 5.68 | 5.10 | 0.37 | -0.80 | -0.47 | 2.943 | 0.965 | 51.86 | 28.5 |
| 5.4 | 7.26 | 8.00 | 6.18 | 0.24 | 0.96 | 0.57 | 5.67 | 5.41 | 5.02 | 0.57 | -0.01 | 0.01 | 2.835 | 0.946 | 51.80 | 27.3 |
| 5.5 | 7.76 | 9.10 | 6.45 | -0.15 | 0.69 | 0.25 | 6.95 | 6.44 | 4.70 | -0.04 | 0.79 | 0.40 | 2.967 | 1.016 | 56.63 | 29.0 |
| 5.6 | 6.24 | 8.15 | 6.44 | 0.35 | -0.26 | 0.33 | 7.81 | 9.07 | 5.47 | -0.96 | 0.75 | 0.23 | 2.926 | 1.273 | 72.26 | 31.1 |
| 5.7 | 5.35 | 5.69 | 5.59 | 1.80 | -0.08 | 0.47 | 7.86 | 9.14 | 5.73 | -0.39 | -0.18 | 0.71 | 2.732 | 1.386 | 80.09 | 31.2 |
| 5.8 | 4.24 | 5.07 | 5.38 | 1.40 | 0.61 | 0.07 | 7.50 | 8.45 | 5.53 | 1.31 | 0.23 | 1.13 | 2.605 | 1.374 | 80.79 | 29.9 |
| 5.9 | 4.23 | 4.69 | 5.05 | 0.08 | 0.22 | -0.64 | 7.04 | 8.86 | 5.59 | 1.20 | 0.67 | 1.18 | 2.569 | 1.393 | 83.33 | 29.8 |
| 6.0 | 3.82 | 3.29 | 5.18 | 0.00 | -0.05 | -1.19 | 7.44 | 8.95 | 5.65 | 0.74 | 0.39 | 0.55 | 2.501 | 1.469 | 89.32 | 30.9 |
| 6.1 | 2.90 | 2.26 | 4.64 | -0.23 | 0.00 | -0.97 | 7.15 | 8.23 | 6.16 | 0.65 | 0.22 | -0.13 | 2.362 | 1.520 | 93.99 | 31.0 |
| 6.2 | 2.69 | 1.88 | 4.11 | -0.30 | 0.30 | -0.69 | 6.60 | 7.30 | 5.87 | 0.37 | -0.05 | -0.29 | 2.247 | 1.467 | 92.20 | 29.6 |
| 6.3 | 2.51 | 1.83 | 4.25 | -0.29 | 0.77 | -0.44 | 6.40 | 6.83 | 5.85 | 0.04 | 0.32 | -0.56 | 2.218 | 1.434 | 91.58 | 29.0 |
| 6.4 | 2.53 | 1.70 | 3.66 | 0.08 | 0.72 | 0.11 | 6.16 | 6.52 | 6.22 | -0.06 | 0.87 | -0.51 | 2.174 | 1.449 | 93.97 | 28.7 |
| 6.5 | 2.26 | 1.55 | 3.52 | 0.26 | 0.36 | 0.29 | 6.53 | 6.18 | 5.67 | 0.06 | 1.21 | -0.06 | 2.126 | 1.441 | 94.92 | 28.3 |
| 6.6 | 1.39 | 1.43 | 3.74 | 0.38 | -0.09 | 0.10 | 6.24 | 5.87 | 6.43 | 0.35 | 1.35 | 0.21 | 2.091 | 1.478 | 98.85 | 28.9 |
| 6.7 | 1.17 | 1.51 | 2.35 | 0.19 | -0.57 | -0.04 | 5.28 | 5.53 | 6.74 | 0.59 | 1.03 | 0.12 | 1.970 | 1.485 | 100.81 | 28.3 |
| 6.8 | 1.85 | 1.51 | 1.79 | -0.01 | -0.44 | 0.07 | 4.93 | 5.58 | 5.69 | 0.67 | 0.75 | 0.22 | 1.922 | 1.405 | 96.84 | 26.7 |
| 6.9 | 1.82 | 1.16 | 2.11 | -0.35 | -0.50 | -0.11 | 5.40 | 5.29 | 5.41 | 0.72 | 0.77 | 0.41 | 1.913 | 1.402 | 98.04 | 26.7 |
| 7.0 | 1.53 | 1.48 | 1.93 | -0.60 | -0.51 | -0.39 | 5.38 | 4.86 | 5.59 | 0.26 | 0.75 | 0.33 | 1.894 | 1.393 | 98.83 | 26.6 |
| 7.1 | 0.98 | 1.51 | 1.25 | -0.24 | -0.72 | -0.47 | 5.23 | 5.24 | 5.45 | 0.08 | 0.75 | 0.02 | 1.830 | 1.450 | 104.31 | 27.7 |
| 7.2 | 1.06 | 1.06 | 1.02 | -0.24 | -0.78 | -0.09 | 4.54 | 4.90 | 4.67 | 0.34 | 0.59 | -0.13 | 1.712 | 1.374 | 100.25 | 26.0 |
| 7.3 | 1.33 | 1.35 | 1.23 | -0.52 | -0.94 | -0.06 | 4.64 | 4.65 | 4.20 | 0.34 | 0.54 | 0.33 | 1.730 | 1.300 | 96.15 | 24.7 |
| 7.4 | 1.11 | 1.29 | 1.58 | -0.71 | -1.02 | -0.51 | 4.74 | 4.73 | 3.97 | 0.03 | 0.23 | 0.29 | 1.733 | 1.293 | 96.98 | 25.0 |
| 7.5 | 0.80 | 1.36 | 1.72 | -0.56 | -0.90 | -0.56 | 4.62 | 4.61 | 4.16 | -0.31 | 0.11 | -0.09 | 1.724 | 1.295 | 98.42 | 25.2 |
| 7.6 | 0.62 | 1.47 | 1.59 | -0.32 | -0.94 | -0.29 | 4.22 | 4.94 | 3.99 | -0.35 | -0.02 | -0.24 | 1.699 | 1.290 | 99.34 | 24.9 |
| 7.7 | 0.70 | 0.77 | 2.03 | -0.26 | -0.78 | -0.16 | 3.97 | 5.21 | 4.02 | -0.39 | -0.19 | -0.04 | 1.690 | 1.301 | 101.54 | 25.0 |
| 7.8 | 0.55 | 0.30 | 1.56 | -0.09 | -0.67 | -0.32 | 3.84 | 4.73 | 4.71 | -0.54 | -0.17 | -0.04 | 1.628 | 1.359 | 107.46 | 26.2 |
| 7.9 | 0.60 | 0.02 | 0.89 | 0.29 | -0.68 | -0.27 | 3.19 | 4.16 | 3.90 | -0.43 | -0.09 | -0.13 | 1.464 | 1.280 | 102.51 | 24.4 |
| 8.0 | 1.33 | 0.33 | 1.61 | 0.35 | -0.87 | -0.23 | 3.05 | 3.61 | 3.55 | -0.06 | -0.19 | -0.14 | 1.528 | 1.114 | 90.34 | 21.1 |
| 8.1 | 1.48 | 0.47 | 1.56 | 0.07 | -0.89 | -0.20 | 3.72 | 3.43 | 4.12 | 0.16 | -0.52 | -0.15 | 1.597 | 1.176 | 96.54 | 22.3 |
| 8.2 | 0.90 | 0.89 | 1.16 | -0.20 | -0.63 | -0.16 | 3.70 | 3.16 | 4.08 | -0.15 | -0.86 | -0.07 | 1.543 | 1.181 | 98.18 | 21.9 |
| 8.3 | 0.76 | 1.08 | 0.62 | 0.19 | -0.08 | -0.28 | 3.34 | 3.45 | 3.82 | -0.46 | -0.90 | -0.07 | 1.492 | 1.186 | 99.74 | 21.4 |
| 8.4 | 0.99 | 1.10 | 0.78 | 0.53 | 0.16 | -0.29 | 2.81 | 3.31 | 2.92 | -0.14 | -0.43 | -0.14 | 1.435 | 1.050 | 89.41 | 18.6 |
| 8.5 | 1.52 | 1.45 | 1.32 | 0.49 | -0.12 | -0.33 | 3.09 | 3.60 | 3.03 | 0.25 | -0.23 | -0.20 | 1.576 | 1.028 | 88.59 | 18.3 |
| 8.6 | 1.27 | 1.05 | 1.18 | 0.16 | -0.18 | -0.37 | 3.19 | 4.08 | 2.92 | 0.43 | -0.45 | -0.39 | 1.542 | 1.101 | 95.98 | 19.5 |
| 8.7 | 1.43 | 0.38 | 1.45 | -0.01 | 0.15 | -0.06 | 3.19 | 3.91 | 2.83 | 0.29 | -0.49 | -0.63 | 1.511 | 1.095 | 96.55 | 19.3 |
| 8.8 | 1.24 | 0.22 | 1.42 | -0.13 | 0.26 | 0.29 | 3.18 | 3.16 | 2.62 | 0.21 | -0.09 | -0.32 | 1.431 | 1.044 | 93.11 | 18.7 |
| 8.9 | 1.49 | 0.55 | 1.99 | 0.02 | -0.03 | 0.07 | 2.98 | 2.71 | 2.43 | 0.01 | 0.16 | 0.00 | 1.478 | 0.916 | 82.67 | 16.0 |
| 9.0 | 1.65 | 1.02 | 2.45 | 0.06 | -0.47 | -0.14 | 3.37 | 2.58 | 2.80 | 0.26 | 0.05 | -0.13 | 1.595 | 0.915 | 83.42 | 16.3 |
| 9.1 | 1.38 | 1.53 | 2.62 | -0.10 | -0.57 | -0.05 | 3.48 | 2.61 | 3.37 | 0.19 | -0.43 | -0.24 | 1.658 | 0.951 | 87.72 | 17.0 |
| 9.2 | 1.25 | 1.92 | 2.29 | -0.08 | -0.33 | -0.07 | 3.66 | 3.42 | 4.06 | 0.21 | -0.89 | -0.18 | 1.725 | 1.076 | 100.33 | 19.5 |
| 9.3 | 0.67 | 1.06 | 1.46 | -0.26 | 0.50 | -0.08 | 3.45 | 4.00 | 4.12 | 0.12 | -1.03 | -0.38 | 1.591 | 1.213 | 114.29 | 21.9 |
| 9.4 | 0.77 | 0.43 | 1.10 | -0.12 | 0.91 | 0.24 | 2.96 | 3.35 | 3.73 | -0.08 | -0.15 | -0.32 | 1.450 | 1.155 | 110.06 | 21.7 |
| 9.5 | 0.80 | 0.71 | 0.85 | 0.01 | 0.31 | 0.07 | 2.81 | 2.74 | 3.10 | 0.01 | 0.32 | -0.01 | 1.374 | 1.049 | 100.99 | 18.5 |
| 9.6 | 1.01 | 1.30 | 1.60 | 0.09 | -0.01 | -0.20 | 2.49 | 2.79 | 2.51 | 0.03 | 0.02 | -0.29 | 1.451 | 0.895 | 87.07 | 14.8 |
| 9.7 | 1.35 | 1.23 | 2.10 | 0.15 | 0.19 | 0.20 | 2.42 | 3.32 | 3.17 | 0.34 | -0.16 | -0.70 | 1.568 | 0.948 | 93.18 | 16.3 |
| 9.8 | 1.63 | 0.78 | 1.79 | -0.28 | 0.20 | 0.62 | 2.62 | 3.21 | 3.43 | 0.43 | 0.15 | -0.19 | 1.548 | 0.997 | 99.00 | 17.9 |
| 9.9 | 1.62 | 0.69 | 1.70 | -0.40 | -0.02 | 0.29 | 2.75 | 2.76 | 3.39 | 0.17 | -0.07 | -0.07 | 1.515 | 0.978 | 98.18 | 17.3 |
| 10.0 | 1.81 | 1.19 | 1.64 | -0.43 | 0.37 | 0.57 | 2.73 | 2.30 | 3.33 | 0.03 | -0.05 | -0.14 | 1.538 | 0.906 | 91.83 | 15.9 |
| 10.1 | 1.94 | 1.95 | 1.88 | -0.46 | 0.15 | 0.52 | 3.10 | 2.81 | 3.29 | -0.17 | 0.40 | 0.41 | 1.665 | 0.921 | 94.25 | 16.4 |
| 10.2 | 1.70 | 1.59 | 2.00 | -0.19 | -0.17 | 0.05 | 3.29 | 3.47 | 3.69 | -0.49 | 0.21 | 0.38 | 1.683 | 1.035 | 107.00 | 18.5 |
| 10.3 | 1.57 | 1.34 | 1.53 | 0.27 | -0.10 | -0.05 | 3.23 | 3.45 | 3.99 | -0.28 | 0.02 | 0.17 | 1.633 | 1.088 | 113.60 | 19.5 |
| 10.4 | 1.58 | 1.08 | 1.32 | 0.22 | -0.03 | 0.09 | 3.08 | 3.50 | 3.57 | 0.16 | 0.09 | -0.05 | 1.575 | 1.074 | 113.21 | 19.1 |
| 10.5 | 2.11 | 1.04 | 1.71 | -0.15 | -0.15 | 0.33 | 3.01 | 3.21 | 3.58 | 0.24 | 0.10 | 0.17 | 1.623 | 1.007 | 107.15 | 18.1 |
| 10.6 | 2.33 | 1.32 | 1.58 | -0.26 | -0.15 | 0.12 | 4.22 | 3.34 | 4.14 | -0.06 | -0.09 | 0.49 | 1.735 | 1.125 | 120.86 | 20.7 |
| 10.7 | 0.80 | 1.00 | 1.00 | 0.05 | 0.07 | -0.23 | 4.37 | 3.64 | 4.10 | -0.09 | 0.00 | 0.35 | 1.594 | 1.266 | 137.30 | 23.4 |
| 10.8 | 0.95 | 0.88 | 0.92 | -0.08 | -0.14 | -0.19 | 3.27 | 3.30 | 3.69 | 0.28 | 0.18 | 0.20 | 1.493 | 1.146 | 125.41 | 20.6 |
| 10.9 | 1.53 | 1.16 | 1.23 | -0.43 | -0.28 | -0.28 | 3.52 | 3.46 | 3.73 | 0.06 | -0.12 | 0.14 | 1.598 | 1.117 | 123.43 | 20.4 |
| 11.0 | 1.38 | 0.87 | 0.89 | -0.33 | 0.07 | -0.30 | 3.98 | 3.80 | 3.92 | -0.24 | -0.16 | 0.00 | 1.594 | 1.223 | 136.39 | 22.7 |
| 11.1 | 1.16 | 0.45 | 1.08 | -0.14 | -0.02 | -0.11 | 4.27 | 3.66 | 3.67 | -0.21 | 0.16 | -0.11 | 1.559 | 1.240 | 139.47 | 23.0 |
| 11.2 | 0.36 | 0.33 | 1.04 | -0.18 | -0.26 | -0.17 | 4.33 | 3.19 | 4.22 | -0.27 | 0.02 | 0.15 | 1.505 | 1.300 | 147.53 | 24.5 |
| 11.3 | 0.14 | 0.82 | 0.30 | 0.07 | -0.23 | -0.42 | 3.62 | 3.00 | 4.15 | -0.34 | -0.17 | -0.19 | 1.420 | 1.263 | 144.69 | 23.7 |
| 11.4 | 0.39 | 1.04 | 0.31 | 0.19 | -0.04 | -0.06 | 3.44 | 3.49 | 3.56 | -0.06 | -0.25 | -0.35 | 1.436 | 1.218 | 140.71 | 22.6 |
| 11.5 | 0.39 | 0.56 | 0.52 | -0.05 | 0.02 | 0.02 | 3.25 | 3.78 | 3.47 | 0.15 | -0.13 | -0.16 | 1.419 | 1.234 | 143.79 | 23.0 |
| 11.6 | 0.85 | 0.37 | 0.81 | -0.32 | -0.02 | 0.02 | 3.22 | 3.50 | 3.56 | -0.07 | -0.08 | -0.22 | 1.443 | 1.187 | 139.53 | 21.9 |
| 11.7 | 0.81 | 0.47 | 0.61 | -0.24 | -0.08 | 0.19 | 3.75 | 3.53 | 3.99 | -0.31 | -0.19 | -0.10 | 1.490 | 1.261 | 149.50 | 23.6 |
| 11.8 | 0.41 | 0.19 | 0.44 | -0.08 | 0.08 | 0.07 | 3.60 | 3.59 | 3.72 | -0.44 | -0.23 | 0.07 | 1.414 | 1.286 | 153.79 | 24.4 |
| 11.9 | 0.85 | 0.27 | 0.69 | 0.14 | 0.11 | -0.04 | 3.57 | 3.37 | 4.24 | -0.49 | -0.21 | 0.03 | 1.479 | 1.260 | 151.92 | 23.4 |
| 12.0 | 0.65 | 0.36 | -0.32 | 0.38 | 0.35 | -0.11 | 4.38 | 3.58 | 4.57 | -0.33 | -0.14 | 0.01 | 1.485 | 1.406 | 170.98 | 27.1 |
| 12.1 | -0.26 | 0.04 | -0.74 | 0.39 | 0.21 | -0.20 | 4.41 | 3.91 | 3.78 | -0.04 | 0.15 | -0.12 | 1.365 | 1.478 | 181.27 | 30.1 |
| 12.2 | -0.65 | -0.50 | -0.52 | 0.17 | 0.15 | -0.06 | 3.88 | 3.72 | 3.50 | 0.05 | 0.08 | -0.35 | 1.262 | 1.466 | 181.31 | 30.6 |
| 12.3 | -0.75 | -0.65 | -0.60 | 0.17 | 0.11 | 0.18 | 3.48 | 3.33 | 3.58 | -0.15 | 0.24 | -0.27 | 1.196 | 1.448 | 180.52 | 30.8 |
| 12.4 | -0.47 | -0.54 | -0.97 | 0.41 | -0.12 | 0.22 | 3.00 | 3.04 | 3.28 | 0.00 | 0.20 | -0.13 | 1.122 | 1.385 | 174.05 | 30.1 |
| 12.5 | -0.09 | -0.39 | -0.76 | 0.25 | -0.15 | 0.22 | 3.54 | 3.12 | 2.77 | 0.25 | -0.01 | -0.07 | 1.174 | 1.339 | 169.67 | 28.5 |
| 12.6 | -0.93 | -0.65 | -0.50 | 0.06 | 0.00 | 0.25 | 3.69 | 3.23 | 2.79 | 0.23 | -0.10 | 0.08 | 1.144 | 1.415 | 180.71 | 30.6 |
| 12.7 | -1.14 | -0.91 | -0.49 | -0.05 | 0.10 | 0.00 | 2.92 | 3.00 | 2.80 | 0.15 | 0.04 | 0.12 | 1.044 | 1.392 | 179.23 | 31.7 |
| 12.8 | -0.61 | -0.98 | -0.51 | -0.04 | -0.01 | 0.02 | 2.70 | 2.69 | 2.85 | -0.06 | 0.09 | -0.09 | 1.033 | 1.330 | 172.53 | 30.1 |
| 12.9 | -0.72 | -0.97 | -0.65 | 0.17 | 0.01 | 0.15 | 3.14 | 2.43 | 2.70 | -0.03 | 0.05 | -0.07 | 1.021 | 1.351 | 176.58 | 31.0 |
| 13.0 | -1.24 | -0.80 | -0.54 | 0.19 | -0.03 | 0.21 | 2.73 | 2.10 | 2.62 | 0.11 | 0.10 | 0.00 | 0.940 | 1.321 | 174.06 | 31.8 |
| 13.1 | -0.91 | -0.48 | -0.64 | 0.15 | -0.03 | 0.22 | 2.28 | 2.06 | 2.48 | 0.19 | 0.02 | 0.11 | 0.920 | 1.234 | 163.83 | 29.6 |
| 13.2 | -0.71 | -0.25 | -0.32 | 0.05 | 0.04 | 0.16 | 2.36 | 2.24 | 2.46 | 0.29 | 0.14 | 0.23 | 0.991 | 1.187 | 158.75 | 26.5 |
| 13.3 | -0.71 | -0.44 | -0.55 | -0.14 | -0.14 | -0.04 | 2.36 | 2.48 | 2.70 | 0.21 | 0.19 | 0.29 | 1.002 | 1.254 | 169.07 | 28.1 |
| 13.4 | -0.74 | -0.61 | -0.65 | -0.09 | -0.20 | -0.16 | 2.35 | 2.34 | 2.43 | 0.10 | 0.12 | 0.12 | 0.949 | 1.251 | 169.92 | 29.1 |
| 13.5 | -0.75 | -0.62 | -0.53 | -0.14 | -0.35 | -0.14 | 2.27 | 2.20 | 2.39 | 0.10 | -0.02 | 0.01 | 0.932 | 1.226 | 167.68 | 28.9 |
| 13.6 | -0.75 | -0.56 | -0.55 | -0.13 | -0.17 | -0.07 | 2.27 | 2.13 | 2.46 | 0.00 | -0.28 | -0.07 | 0.935 | 1.223 | 168.58 | 29.0 |
| 13.7 | -0.87 | -0.48 | -0.64 | -0.08 | 0.05 | 0.02 | 2.24 | 2.14 | 2.47 | 0.03 | -0.21 | -0.10 | 0.926 | 1.233 | 171.21 | 29.2 |
| 13.8 | -1.01 | -0.63 | -0.81 | -0.12 | 0.10 | 0.12 | 2.04 | 2.27 | 2.43 | -0.06 | -0.08 | -0.03 | 0.887 | 1.266 | 177.06 | 31.4 |
| 13.9 | -0.88 | -0.75 | -0.91 | 0.05 | 0.13 | 0.10 | 1.83 | 2.02 | 2.25 | -0.10 | 0.05 | 0.08 | 0.823 | 1.234 | 173.87 | 32.2 |
| 14.0 | -0.90 | -0.68 | -1.00 | 0.09 | -0.04 | -0.01 | 1.79 | 1.97 | 2.12 | 0.09 | 0.19 | 0.09 | 0.800 | 1.225 | 173.76 | 32.6 |
| 14.5 | -0.31 | -0.50 | -0.66 | -0.14 | 0.04 | 0.00 | 1.62 | 1.47 | 1.54 | -0.07 | -0.20 | 0.06 | 0.752 | 1.027 | 150.90 | 27.2 |
| 15.0 | -0.38 | -0.20 | -0.42 | 0.09 | 0.02 | 0.01 | 1.36 | 1.32 | 1.63 | 0.09 | -0.04 | 0.07 | 0.756 | 0.951 | 144.65 | 24.3 |
| 15.5 | -0.42 | -0.34 | -0.82 | -0.05 | 0.01 | 0.03 | 1.20 | 1.10 | 1.35 | -0.01 | 0.10 | 0.02 | 0.633 | 0.962 | 151.15 | 29.3 |
| 16.0 | -0.52 | -0.52 | -0.35 | 0.02 | -0.03 | -0.05 | 0.92 | 1.24 | 1.08 | -0.06 | -0.04 | -0.11 | 0.596 | 0.905 | 146.74 | 29.6 |
| 16.5 | -0.20 | -0.21 | -0.28 | -0.04 | -0.02 | 0.02 | 1.00 | 0.93 | 1.07 | 0.04 | -0.02 | -0.02 | 0.630 | 0.793 | 132.57 | 23.3 |
| 17.0 | -0.16 | -0.16 | -0.20 | -0.02 | -0.03 | 0.01 | 0.86 | 0.94 | 0.84 | -0.02 | 0.01 | -0.07 | 0.603 | 0.732 | 126.07 | 22.4 |
| 17.5 | -0.13 | -0.08 | -0.09 | -0.16 | -0.08 | 0.02 | 0.72 | 0.79 | 0.80 | -0.01 | 0.03 | -0.04 | 0.581 | 0.661 | 117.25 | 21.1 |
| 18.0 | -0.04 | -0.01 | -0.05 | 0.00 | -0.02 | -0.03 | 0.74 | 0.65 | 0.79 | -0.02 | -0.08 | -0.02 | 0.589 | 0.618 | 112.78 | 19.1 |
| 18.5 | 0.10 | 0.20 | 0.11 | 0.06 | -0.03 | -0.01 | 0.62 | 0.75 | 0.63 | -0.06 | -0.08 | -0.01 | 0.640 | 0.523 | 98.11 | 13.8 |
| 19.0 | 0.19 | 0.17 | 0.27 | 0.02 | 0.04 | 0.00 | 0.63 | 0.60 | 0.71 | 0.03 | -0.03 | -0.01 | 0.667 | 0.484 | 93.26 | 11.6 |
| 19.5 | 0.23 | 0.31 | 0.25 | -0.05 | 0.03 | 0.00 | 0.70 | 0.71 | 0.66 | -0.02 | -0.01 | 0.01 | 0.706 | 0.488 | 96.36 | 10.4 |
| 20.0 | 0.28 | 0.19 | 0.52 | 0.02 | 0.02 | -0.03 | 0.69 | 0.81 | 0.58 | -0.04 | -0.01 | 0.02 | 0.742 | 0.467 | 94.72 | 9.0 |
| 20.5 | 0.38 | 0.32 | 0.59 | 0.02 | -0.02 | 0.00 | 0.59 | 0.70 | 0.74 | -0.03 | -0.05 | -0.01 | 0.785 | 0.430 | 89.42 | 7.2 |
| 21.0 | 0.63 | 0.42 | 0.70 | 0.05 | -0.07 | -0.03 | 0.74 | 0.73 | 0.84 | 0.01 | -0.01 | -0.06 | 0.881 | 0.437 | 92.99 | 5.8 |
| 21.5 | 0.41 | 0.45 | -0.01 | -0.05 | 0.10 | 0.08 | 0.89 | 0.98 | 1.27 | -0.05 | -0.08 | -0.06 | 0.826 | 0.633 | 137.88 | 11.7 |
| 22.0 | 0.47 | 0.27 | 0.19 | 0.08 | 0.10 | 0.02 | 1.10 | 1.13 | 0.80 | 0.00 | 0.10 | 0.03 | 0.826 | 0.612 | 136.46 | 11.5 |
| 22.5 | -0.70 | 0.11 | -0.08 | -0.34 | -0.06 | -0.04 | 1.56 | 1.04 | 1.34 | 0.29 | 0.19 | 0.01 | 0.745 | 0.883 | 201.43 | 21.2 |
| 23.0 | -0.24 | -0.06 | -0.22 | -0.06 | -0.01 | -0.02 | 0.64 | 0.84 | 0.63 | -0.09 | -0.02 | -0.01 | 0.524 | 0.670 | 156.25 | 25.4 |
| 23.5 | -0.12 | -0.30 | -0.02 | 0.08 | 0.00 | -0.01 | 0.62 | 0.51 | 0.62 | 0.01 | -0.02 | -0.02 | 0.476 | 0.613 | 146.03 | 26.1 |
| 24.0 | -0.09 | -0.01 | -0.15 | -0.05 | 0.00 | -0.01 | 0.32 | 0.43 | 0.38 | -0.05 | -0.02 | 0.00 | 0.388 | 0.486 | 118.18 | 29.2 |

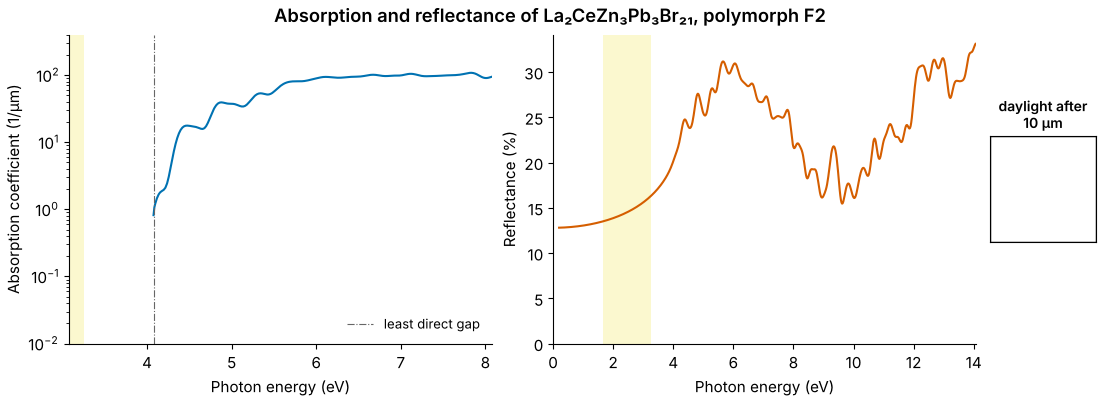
Ordering S5 (P1). The absorption coefficient of the mean permittivity (left), and the reflectance face on as a mean over polarisations, smoothed by 0.05 eV (middle), moved up by 0.64 eV to HSE06's gap. Yellow marks the visible range. The square is the colour of daylight after 10 µm of the crystal, with no loss to reflection.

Daylight that has passed 10 µm of the crystal has the CIELAB coordinates L* 100, a* 0, b* 0, which is colourless. With no shift it has L* 100, a* 0, b* 0, which is colourless. Daylight and the eye are the CIE's standards, D65 and the observer of 1931. Excitons, which are left out, absorb below the gap, and so could colour it.

These are the most prominent peaks of the mean ε₂ between bands below 14 eV, after smoothing by 0.1 eV. The shares are those of the transitions within 0.25 eV of each, by the shells on which they start and end.

| Energy (eV) | ε₂ | Largest shares |
| --- | --- | --- |
| 5.72 | 7.34 | Br p → Pb p 25%, Br p → Br p 15% and Br p → La f 14% |
| 9.26 | 3.62 | Br p → Br p 19%, Br p → Br d 16% and Br p → Zn p 16% |
| 12.04 | 3.99 | Br p → Br d 32% and Br p → Br p 20% |

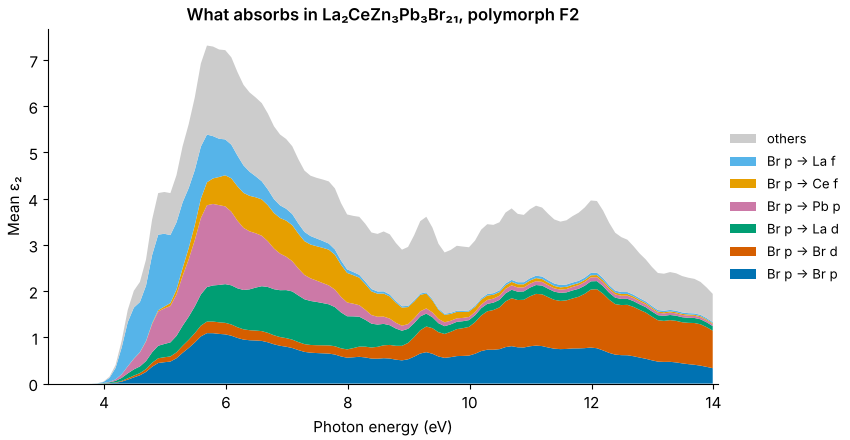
Ordering S5 (P1). The mean ε₂, moved up by 0.64 eV to HSE06's gap, smoothed by 0.1 eV and split by the shells on which its transitions start and end. The shares are those at the coarser mesh's points, by the states' weights in the atoms' spheres.

#### Energy loss and films

A fast electron loses energy in proportion to −Im(1/ε), which peaks at a plasmon, where ε₁ passes through zero. A peak at which ε₁ stays far from zero comes from transitions between bands, and the main plasmon can lie above the range shown. Local fields, which are left out, move such peaks, and transitions above 30 eV count here only by their static part. The curve is highest near the end of its range, and isn't reliable there, since local fields can damp such a rise strongly and the calculated bands are running out.

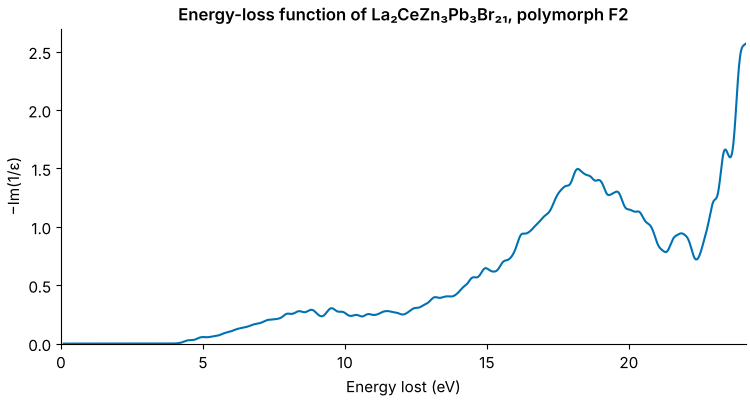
Ordering S5 (P1). The loss function of the mean permittivity, as fast electrons would see it at small angles, moved up by 0.64 eV to HSE06's gap, smoothed by 0.1 eV.

| Peak (eV) | −Im(1/ε) | ε₁ there | ε₂ there |
| --- | --- | --- | --- |
| 18.20 | 1.50 | 0.06 | 0.65 |

A free-standing film of thickness d passes the share |(1 − r²) e^(iδ) / (1 − r² e^(2iδ))|² of the light, with r = (√ε − 1)/(√ε + 1) and δ = 2π √ε d/λ. The table gives it in %, for the mean permittivity.

| Wavelength (nm) | 50 nm | 200 nm | 1000 nm |
| --- | --- | --- | --- |
| 193 | 0.7 | 0.0 | 0.0 |
| 248 | 9.5 | 0.0 | 0.0 |
| 355 | 58.4 | 62.7 | 52.3 |
| 405 | 54.2 | 64.5 | 53.8 |
| 486 | 55.8 | 84.9 | 75.0 |
| 589 | 60.9 | 57.0 | 57.5 |
| 656 | 64.5 | 64.8 | 62.3 |
| 1064 | 80.5 | 81.1 | 99.8 |
| 1550 | 89.4 | 59.9 | 73.5 |
| 2500 | 95.5 | 65.9 | 68.7 |

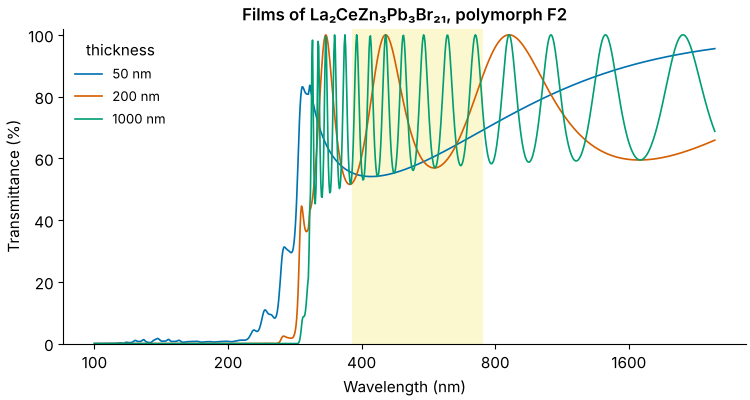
Ordering S5 (P1). The transmittance of free-standing films of fine grains, with their interference fringes, moved up by 0.64 eV to HSE06's gap. Yellow marks the visible range.

#### Refractive index

Under the gap the principal indices are the roots of the tensor's eigenvalues, and the birefringence is the greatest less the least. The lattice's part, which lowers the index in the infrared, is left out.

| Wavelength (nm) | Least | Middle | Greatest | Mean | Birefringence |
| --- | --- | --- | --- | --- | --- |
| 355 | 2.317 | 2.452 | 2.467 | 2.412 | 0.150 |
| 405 | 2.236 | 2.351 | 2.360 | 2.316 | 0.124 |
| 486 | 2.171 | 2.271 | 2.279 | 2.240 | 0.108 |
| 589 | 2.131 | 2.222 | 2.231 | 2.195 | 0.100 |
| 656 | 2.116 | 2.203 | 2.212 | 2.177 | 0.096 |
| 1064 | 2.080 | 2.160 | 2.169 | 2.136 | 0.089 |
| 1550 | 2.069 | 2.147 | 2.156 | 2.124 | 0.087 |
| 2500 | 2.063 | 2.140 | 2.149 | 2.117 | 0.086 |
| 5000 | 2.061 | 2.136 | 2.146 | 2.114 | 0.086 |

The Abbe number is (n₅₈₉ − 1)/(n₄₈₆ − n₆₅₆) = 1.1946/0.06323 = 19. Infrared phonons and excitons, which are missing, would both lower it.

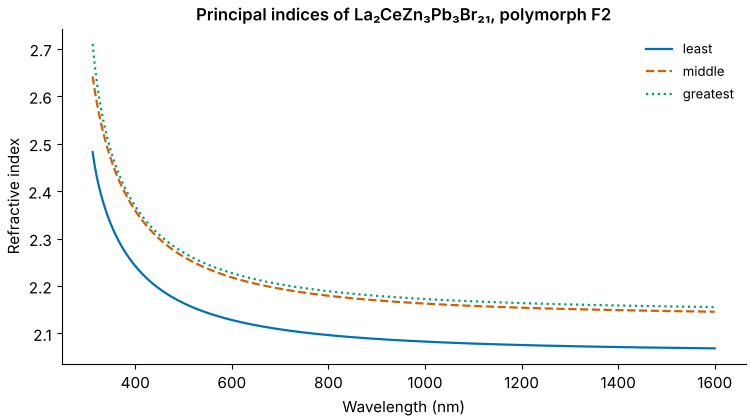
Ordering S5 (P1). The three principal refractive indices where the crystal doesn't absorb by direct transitions, moved up by 0.64 eV to HSE06's gap. The lattice's part is left out.

Up to 3.06 eV the mean permittivity fits Sellmeier's form n² = 2.2542 + 2.2144 λ²/(λ² − 0.04729), with λ in µm, and misses by 4.7e-04 as a root mean square. From it come the group index, n − λ dn/dλ, and the dispersion of the group velocity, λ³/(2πc²) d²n/dλ². The lattice's part, which turns the dispersion negative in the infrared, is left out.

| Wavelength (nm) | Index | Group index | Dispersion (fs²/mm) |
| --- | --- | --- | --- |
| 486 | 2.241 | 2.550 | 1028 |
| 589 | 2.195 | 2.379 | 682 |
| 656 | 2.178 | 2.319 | 562 |
| 1064 | 2.137 | 2.184 | 280 |
| 1550 | 2.124 | 2.146 | 180 |
| 2500 | 2.118 | 2.126 | 108 |

#### Error bars

Each value was found again from the coarser mesh's spectrum, and with the gap raised by its own error bar. Its error bar is the root of the sum of the two changes' squares. That covers the sampling of the Brillouin zone alone, and not along a₂ and a₃, where both meshes have the same count. The last column has each value with r²SCAN+rVV10+U's own gap, and so shows how much it hangs on the functional. Neither covers excitons, local fields or the lattice's motion.

|  | Finer mesh | Coarser mesh | Gap raised by its error bar | ± | With no shift |
| --- | --- | --- | --- | --- | --- |
| Mean electronic permittivity after the shift | 4.468 | 4.399 | 4.462 | 0.069 | 4.793 |
| Least principal permittivity | 4.243 | 4.197 | 4.237 | 0.046 | 4.533 |
| Greatest principal permittivity | 4.602 | 4.590 | 4.596 | 0.013 | 4.945 |
| Mean index at 589 nm | 2.1946 | 2.1741 | 2.1927 | 0.0206 | 2.3034 |
| Birefringence at 589 nm without local fields | 0.0995 | 0.1095 | 0.0992 | 0.0100 | 0.1165 |
| Abbe number | 18.9 | 19.8 | 19.0 | 0.9 | 13.6 |
| Energy at which absorption first reaches 1 per µm (eV) | 4.081 | 4.104 | 4.098 | 0.028 | 3.457 |
| Absorption 0.5 eV above the least direct gap (1/µm) | 16.89 | 10.62 | 16.92 | 6.26 | 14.43 |
| Absorption 1 eV above the least direct gap (1/µm) | 35.48 | 33.03 | 35.57 | 2.44 | 30.80 |
| Reflectance at 589 nm (%) | 13.98 | 13.68 | 13.95 | 0.30 | 15.57 |

The error bar of HSE06's gaps is the 0.0129 eV between its two meshes, and covers the mesh alone.

### Ordering F2-20 (P1)

#### Set-up

The cell has 60 atoms, and these vectors in Å, which fix the axes x, y and z and all fractional coordinates: a₁ = (12.4027, 0.0029, 0.0173); a₂ = (-4.4684, 12.0295, -0.0068); a₃ = (-4.4662, -1.7202, 12.0334). The ground state is that of r²SCAN+rVV10 in VASP, at 600 eV on a 2×2×2 mesh, with 530 valence electrons. A Hubbard U − J of 7.1 eV on the f shell of Ce is added, as calculated in VASP for this composition, from linear response, and the structure is kept as it was relaxed, without a U and with the relaxation's own spins. The spins are parallel, as in the relaxation, which need not be the lowest order.

```
       N       E                     dE             d eps       ncg     rms          rms(c)
DAV:   1     0.755301740812E+04    0.75530E+04   -0.21535E+05 15660   0.327E+03
DAV:   2     0.205794954338E+04   -0.54951E+04   -0.48712E+04 13785   0.882E+02
DAV:   3    -0.325601698680E+03   -0.23836E+04   -0.22045E+04 16125   0.483E+02
DAV:   4    -0.112169888678E+04   -0.79610E+03   -0.71512E+03 20655   0.299E+02
DAV:   5    -0.127752986227E+04   -0.15583E+03   -0.14890E+03 20550   0.154E+02
DAV:   6    -0.130509842510E+04   -0.27569E+02   -0.26893E+02 21120   0.570E+01    0.580E+01
DAV:   7    -0.119353395954E+04    0.11156E+03   -0.97426E+01 18225   0.821E+01    0.411E+01
DAV:   8    -0.119719210691E+04   -0.36581E+01   -0.47249E+01 20745   0.285E+01    0.395E+01
DAV:   9    -0.119656676455E+04    0.62534E+00   -0.11690E+01 20865   0.158E+01    0.249E+01
DAV:  10    -0.119851559053E+04   -0.19488E+01   -0.48440E+00 21120   0.961E+00    0.152E+01
DAV:  11    -0.119960003021E+04   -0.10844E+01   -0.19234E+00 21075   0.750E+00    0.751E+00
DAV:  12    -0.119993902697E+04   -0.33900E+00   -0.75057E-01 21045   0.457E+00    0.476E+00
DAV:  13    -0.119995813501E+04   -0.19108E-01   -0.19331E-01 20970   0.237E+00    0.326E+00
DAV:  14    -0.119992675514E+04    0.31380E-01   -0.23457E-01 20295   0.231E+00    0.182E+00
DAV:  15    -0.119992653957E+04    0.21557E-03   -0.13647E-01 20295   0.141E+00    0.258E+00
DAV:  16    -0.119993118510E+04   -0.46455E-02   -0.36750E-02 20685   0.772E-01    0.302E+00
DAV:  17    -0.119993093076E+04    0.25434E-03   -0.68679E-03 21000   0.359E-01    0.339E+00
DAV:  18    -0.119993403694E+04   -0.31062E-02   -0.11644E-02 20040   0.442E-01    0.220E+00
DAV:  19    -0.119994229465E+04   -0.82577E-02   -0.52495E-02 20340   0.703E-01    0.144E+00
DAV:  20    -0.119995694851E+04   -0.14654E-01   -0.71478E-02 20505   0.918E-01    0.853E-01
DAV:  21    -0.119997252823E+04   -0.15580E-01   -0.61430E-02 20925   0.677E-01    0.864E-01
DAV:  22    -0.119997884266E+04   -0.63144E-02   -0.10564E-02 21075   0.390E-01    0.678E-01
DAV:  23    -0.119998687337E+04   -0.80307E-02   -0.60368E-03 20550   0.303E-01    0.547E-01
DAV:  24    -0.119999783352E+04   -0.10960E-01   -0.99844E-03 20430   0.330E-01    0.455E-01
DAV:  25    -0.120000262954E+04   -0.47960E-02   -0.51358E-03 20610   0.197E-01    0.361E-01
DAV:  26    -0.120000231510E+04    0.31444E-03   -0.10522E-03 12270   0.105E-01    0.369E-01
DAV:  27    -0.120000240414E+04   -0.89039E-04   -0.15588E-04 10920   0.411E-02    0.369E-01
DAV:  28    -0.120000435204E+04   -0.19479E-02   -0.15868E-04 11400   0.682E-02    0.338E-01
DAV:  29    -0.120000865458E+04   -0.43025E-02   -0.14330E-03 18345   0.165E-01    0.438E-01
DAV:  30    -0.120000883669E+04   -0.18211E-03   -0.67913E-04 18600   0.977E-02    0.537E-01
DAV:  31    -0.120000036222E+04    0.84745E-02   -0.39256E-03 17115   0.241E-01    0.668E-01
DAV:  32    -0.120000881504E+04   -0.84528E-02   -0.28387E-03 15825   0.246E-01    0.592E-01
DAV:  33    -0.120001792893E+04   -0.91139E-02   -0.58506E-03 18075   0.241E-01    0.688E-01
DAV:  34    -0.120003141545E+04   -0.13487E-01   -0.12360E-02 19845   0.368E-01    0.642E-01
DAV:  35    -0.120004904147E+04   -0.17626E-01   -0.32157E-02 19815   0.512E-01    0.704E-01
DAV:  36    -0.120005498783E+04   -0.59464E-02   -0.96202E-03 20100   0.225E-01    0.649E-01
DAV:  37    -0.120005875979E+04   -0.37720E-02   -0.24489E-03 14535   0.158E-01    0.609E-01
DAV:  38    -0.120006210190E+04   -0.33421E-02   -0.26716E-03 18075   0.145E-01    0.577E-01
DAV:  39    -0.120006624588E+04   -0.41440E-02   -0.39608E-03 19665   0.210E-01    0.611E-01
DAV:  40    -0.120008221532E+04   -0.15969E-01   -0.89247E-02 19140   0.101E+00    0.619E-01
DAV:  41    -0.120008747400E+04   -0.52587E-02   -0.35224E-02 19500   0.346E-01    0.508E-01
DAV:  42    -0.120009197673E+04   -0.45027E-02   -0.20147E-02 19035   0.402E-01    0.528E-01
DAV:  43    -0.120009305571E+04   -0.10790E-02   -0.46944E-03 18855   0.173E-01    0.502E-01
DAV:  44    -0.120009375602E+04   -0.70031E-03   -0.77463E-04 13305   0.862E-02    0.490E-01
DAV:  45    -0.120009290398E+04    0.85204E-03   -0.43360E-02 18885   0.688E-01    0.591E-01
DAV:  46    -0.120009670245E+04   -0.37985E-02   -0.13577E-02 19245   0.364E-01    0.453E-01
DAV:  47    -0.120009717380E+04   -0.47135E-03   -0.27517E-03 13185   0.116E-01    0.411E-01
DAV:  48    -0.120009716861E+04    0.51846E-05   -0.35128E-03 16740   0.153E-01    0.397E-01
DAV:  49    -0.120009735788E+04   -0.18926E-03   -0.92032E-04 13725   0.737E-02    0.371E-01
DAV:  50    -0.120009761179E+04   -0.25391E-03   -0.38084E-04 12000   0.632E-02    0.296E-01
DAV:  51    -0.120009757331E+04    0.38478E-04   -0.15128E-03 16950   0.114E-01    0.215E-01
DAV:  52    -0.120009757314E+04    0.17090E-06   -0.60667E-04 12525   0.580E-02    0.220E-01
DAV:  53    -0.120009781484E+04   -0.24171E-03   -0.15596E-04 10380   0.687E-02    0.140E-01
DAV:  54    -0.120009795586E+04   -0.14102E-03   -0.43174E-04 11415   0.491E-02    0.712E-02
DAV:  55    -0.120009799647E+04   -0.40604E-04   -0.17446E-04 10860   0.426E-02    0.392E-02
DAV:  56    -0.120009798249E+04    0.13982E-04   -0.11296E-04  9120   0.590E-02
   1 F= -.12000980E+04 E0= -.12000980E+04  d E =-.237716E-46  mag=     2.0000
```

Its density was then held while many empty bands were found on other meshes. ε₂ is the sum of the squared dipoles of all the vertical transitions at each energy, broadened by Gaussians of 0.1 eV, since tetrahedra need too much memory in so large a cell. This treats electrons and holes as independent, so it has no excitons, no local fields and no transitions that need a phonon. These are the optical run's main settings.

```
ENCUT = 600
NBANDS = 753
ISMEAR = 0
SIGMA = 0.1
ISPIN = 2
LDAU = True
LDAUL = -1 -1 -1 3 -1
LDAUU = 0.0 0.0 0.0 7.1 0.0
METAGGA = R2SCAN
LUSE_VDW = True
BPARAM = 11.95
CPARAM = 0.0093
ICHARG = 11
LOPTICS = True
OMEGAMAX = 120
NEDOS = 12001
CSHIFT = 1e-06
```

#### Convergence

On the 1×1×1 mesh VASP's real part begins with the static tensor:

```
  frequency dependent      REAL DIELECTRIC FUNCTION (independent particle, no local field effects) density-density
     E(ev)        X           Y           Z
    0.000000    4.601454    4.858463    4.523065
```

On the 2×1×1 mesh VASP's real part begins with the static tensor:

```
  frequency dependent      REAL DIELECTRIC FUNCTION (independent particle, no local field effects) density-density
     E(ev)        X           Y           Z
    0.000000    4.774887    4.856098    4.525584
```

| Mesh | Distinct points | Bands | Complete to (eV) | Least direct gap (eV) | ε₁(0) along x | Along y | Along z | Mean |
| --- | --- | --- | --- | --- | --- | --- | --- | --- |
| 1×1×1 | 1 | 780 | 23.34 | 3.418 | 4.601 | 4.858 | 4.523 | 4.661 |
| 2×1×1 | 2 | 780 | 23.32 | 3.390 | 4.774 | 4.856 | 4.525 | 4.718 |

A run is complete up to its top band's lowest level, measured from the valence top. VASP rounds the number of bands up to suit its processors, so two meshes can have unlike numbers. The finer mesh is the one used from here on. As a check, the static limit was also summed directly from the dipoles at the mesh's points, as ε = 1 + (8π e²/V) Σ w r²/ΔE, where r² is the squared dipole as a mean over x, y and z, with e² = 14.400 eV Å, V = 1796.44 Å³ and w each point's weight with its spins. That gives 4.718, against 4.719 from VASP. Up to 21 eV, where both runs are complete, this sum is 4.572 on the coarser mesh and 4.630 on the finer. The table shows how this sum and the oscillator strengths build up with the transitions' energy.

| Up to (eV) | ε₁(0) so far | Electrons' worth of strength |
| --- | --- | --- |
| 4 | 1.076 | 1.46 |
| 5 | 1.702 | 18.67 |
| 6 | 2.500 | 50.04 |
| 7 | 3.012 | 77.85 |
| 8 | 3.323 | 100.38 |
| 9 | 3.546 | 121.40 |
| 10 | 3.773 | 148.16 |
| 11 | 3.989 | 179.09 |
| 12 | 4.176 | 211.13 |
| 14 | 4.397 | 259.05 |
| 16 | 4.501 | 289.15 |
| 18 | 4.559 | 310.61 |
| 20 | 4.603 | 331.48 |
| 22 | 4.663 | 366.21 |
| 24 | 4.692 | 385.37 |
| 26 | 4.700 | 392.20 |
| 28 | 4.704 | 396.13 |
| 30 | 4.707 | 399.35 |
| all | 4.718 | 416.99 |

A complete set of bands would give about the cell's 530 electrons, so 113 are missing, all in transitions above 23.32 eV. One electron's strength at the energy ΔE adds (4π e² ħ²/mV)/ΔE² = 0.77 eV²/ΔE² to the static permittivity. So the permittivity here is too low, by at most 113 × 0.77/23.32² = 0.16, and by less as far as those transitions lie higher.

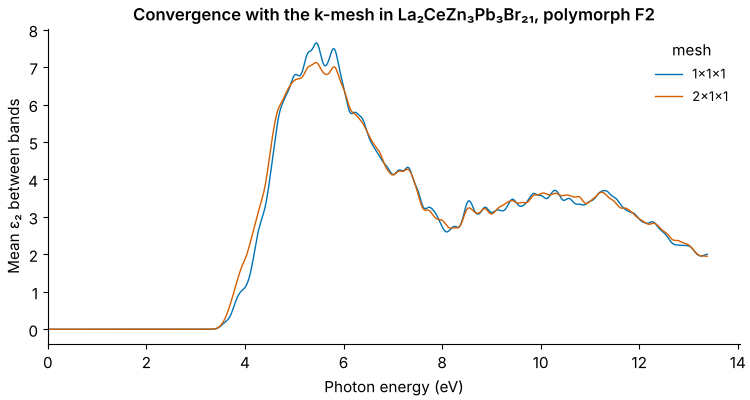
Ordering F2-20 (P1). The mean ε₂ of transitions between bands on each k-mesh, as calculated, with no shift and no further smoothing.

#### The gap

The band edges were sought on the finer mesh and in a further run at the held density, at Γ and at the points where the band edges lay without a U. These are VASP's levels in eV round the gap, where the edges and the least direct gap lie.

```
 spin component 1
 k-point     1 :       0.5000    0.0000    0.0000
  band No.  band energies     occupation
    265       0.8062      1.00000
    266       0.9299      1.00000
    267       4.3204      0.00000
    268       4.3574      0.00000
```

So r²SCAN+rVV10+U has the valence top at (0.5, 0, 0), spin 1 and the conduction bottom at (0.5, 0, 0), spin 1, and its gap is 4.3204 − 0.9299 = 3.391 eV. The least direct gap is 3.390 eV, at (0.5, 0, 0), spin 1.

A semilocal functional tends to make gaps too narrow, so the levels were calculated again in the hybrid HSE06, with no U. A gap needs fewer k-points than a spectrum does. It was run at 500 eV on a 2×1×1 mesh, with the points where the band edges lay without a U added at no weight where the mesh lacks them. r²SCAN+U was run first with the same settings and no rVV10, to give the starting orbitals and a gap to compare with.

```
 spin component 1
 k-point     1 :       0.0000    0.0000    0.0000
  band No.  band energies     occupation
    265       0.8305      1.00000
    266       0.9176      1.00000
    267       4.3265      0.00000
    268       4.3621      0.00000
 k-point     2 :       0.5000    0.0000    0.0000
  band No.  band energies     occupation
    265       0.8147      1.00000
    266       0.9387      1.00000
    267       4.3222      0.00000
    268       4.3561      0.00000
 spin component 2
 k-point     1 :       0.0000    0.0000    0.0000
  band No.  band energies     occupation
    263       0.8292      1.00000
    264       0.9151      1.00000
    265       4.3362      0.00000
    266       4.3626      0.00000
 k-point     2 :       0.5000    0.0000    0.0000
  band No.  band energies     occupation
    263       0.8133      1.00000
    264       0.9362      1.00000
    265       4.3321      0.00000
    266       4.3569      0.00000
```

Its gap is 4.3222 − 0.9387 = 3.383 eV, and its least direct gap among these few points 3.384 eV. The hybrid then took these settings and cycles.

```
ENCUT = 500
NBANDS = 345
ISPIN = 2
GGA = PE
LHFCALC = True
HFSCREEN = 0.20787
PRECFOCK = Fast
```

```
       N       E                     dE             d eps       ncg     rms          rms(c)
DAV:   1    -0.253018758984E+03   -0.25302E+03   -0.20289E+01  4680   0.426E+01    0.416E+00
DAV:   2    -0.253187850945E+03   -0.16909E+00   -0.33090E+00  5505   0.967E+00    0.365E+00
DAV:   3    -0.253047727293E+03    0.14012E+00   -0.36797E-01  5190   0.344E+00    0.269E+00
DAV:   4    -0.252996274812E+03    0.51452E-01   -0.14413E-01  5220   0.205E+00    0.195E+00
DAV:   5    -0.252980220856E+03    0.16054E-01   -0.50244E-02  4650   0.111E+00    0.151E+00
DAV:   6    -0.252974568095E+03    0.56528E-02   -0.17849E-02  3660   0.661E-01    0.105E+00
DAV:   7    -0.252972448270E+03    0.21198E-02   -0.62440E-03  2955   0.423E-01    0.795E-01
DAV:   8    -0.252971572224E+03    0.87605E-03   -0.23241E-03  2730   0.376E-01    0.601E-01
DAV:   9    -0.252971262866E+03    0.30936E-03   -0.15355E-03  2520   0.303E-01
   1 F= -.25297126E+03 E0= -.25297126E+03  d E =-.253544E-37  mag=     2.0000
```

These are its levels at every point that was run.

```
 spin component 1
 k-point     1 :       0.0000    0.0000    0.0000
  band No.  band energies     occupation
    265       0.4162      1.00000
    266       0.4668      1.00000
    267       4.8044      0.00000
    268       4.9084      0.00000
 k-point     2 :       0.5000    0.0000    0.0000
  band No.  band energies     occupation
    265       0.4179      1.00000
    266       0.4962      1.00000
    267       4.7011      0.00000
    268       4.8079      0.00000
 spin component 2
 k-point     1 :       0.0000    0.0000    0.0000
  band No.  band energies     occupation
    263       0.3884      1.00000
    264       0.4547      1.00000
    265       4.8286      0.00000
    266       4.9754      0.00000
 k-point     2 :       0.5000    0.0000    0.0000
  band No.  band energies     occupation
    263       0.3998      1.00000
    264       0.4897      1.00000
    265       4.7214      0.00000
    266       4.8461      0.00000
```

The valence top lies at (0.5, 0, 0) in spin 1 and the conduction bottom at (0.5, 0, 0) in spin 1, so the gap is 4.7011 − 0.4962 = 4.205 eV. Among these points the least direct gap is 4.205 eV, at (0.5, 0, 0). At the same settings the hybrid thus changes the gap by +0.821 eV. Those settings, with no rVV10, a lower cutoff and fewer points, take the gap from r²SCAN+rVV10+U's 3.391 to 3.384 eV, which no error bar here covers. Against the gap of the spectrum's own bands, HSE06's lies 4.2049 − 3.3905 = 0.8144 eV higher. Moving all their empty levels up by that puts their least direct gap at 3.390 + 0.814 = 4.20 eV.

These are the gaps within each spin, from the levels of those two runs.

| Spin | r²SCAN+U (eV) | HSE06 (eV) | Change |
| --- | --- | --- | --- |
| 1 | 3.383 | 4.205 | +0.822 |
| 2 | 3.395 | 4.231 | +0.836 |

For an error bar both were run again on a 1×1×1 mesh. First r²SCAN+U, then HSE06:

```
 spin component 1
 k-point     1 :       0.0000    0.0000    0.0000
  band No.  band energies     occupation
    265       0.8308      1.00000
    266       0.9180      1.00000
    267       4.3269      0.00000
    268       4.3623      0.00000
```

```
 spin component 1
 k-point     1 :       0.0000    0.0000    0.0000
  band No.  band energies     occupation
    265       0.4119      1.00000
    266       0.4672      1.00000
    267       4.8069      0.00000
    268       4.8990      0.00000
```

Here the gaps are 4.3269 − 0.9180 = 3.409 eV and 4.8069 − 0.4672 = 4.340 eV, so the hybrid's change is +0.931 eV. HSE06's gaps on the two meshes differ by |4.2049 − 4.3397| = 0.1348 eV.

Heavy atoms' orbitals make up part of the band edges, so r²SCAN+U was also run with spinors and spin–orbit coupling, self-consistently on a 1×1×1 mesh with the points where the band edges lay without a U added, and with the spins along z. These are the edges without the coupling, and then with it, where each level holds one electron.

```
 spin component 1
 k-point     1 :       0.0000    0.0000    0.0000
  band No.  band energies     occupation
    265       0.8308      1.00000
    266       0.9181      1.00000
    267       4.3274      0.00000
    268       4.3628      0.00000
```

```
 k-point     1 :       0.0000    0.0000    0.0000
  band No.  band energies     occupation
    527       0.9013      1.00000
    528       0.9031      1.00000
    529       0.9711      1.00000
    530       0.9729      1.00000
    531       4.0938      0.00000
    532       4.0950      0.00000
    533       4.1982      0.00000
    534       4.2012      0.00000
```

The gap goes from 4.3274 − 0.9181 = 3.409 eV to 4.0938 − 0.9729 = 3.121 eV, a change of -0.288 eV. Added to HSE06's gap, that gives 3.92 eV. The spectrum below leaves the coupling out.

#### Which transitions are allowed

A transition's oscillator strength along an axis is f = ΔE |r|² / (ħ²/2m), with r the dipole between its two states, read from VASP's file WAVEDER. It is added up over degenerate levels, for one spin. ħ²/2m is 3.810 eV Å². Here and below, physical constants are CODATA's. V1 is the highest filled band and C1 the lowest empty one. Here a transition counts as allowed if f reaches 0.05 along some axis, as forbidden if it stays under 0.001, and as weak in between. These are the lowest at the points of the further run, among those from at most the 11 highest filled bands to at most the 7 lowest empty ones, with r²SCAN+rVV10+U's own energies.

At (0.5, 0, 0):

| ΔE (eV) | Spin | From | To | r² along x, y, z (Å²) | f along x | f along y | f along z | Kind |
| --- | --- | --- | --- | --- | --- | --- | --- | --- |
| 3.391 | 1 | V1 (Br p 94%) | C1 (La f 90%) | 0.0019, 0.0002, 0.0001 | 0.0017 | 0.0002 | 0.0001 | weak |
| 3.404 | 2 | V1 (Br p 94%) | C1 (La f 93%) | 0.0025, 0.0002, 0.0000 | 0.0022 | 0.0002 | 0.0000 | weak |
| 3.428 | 1 | V1 (Br p 94%) | C2 (La f 94%) | 0.0001, 0.0004, 0.0006 | 0.0001 | 0.0004 | 0.0005 | forbidden |
| 3.431 | 2 | V1 (Br p 94%) | C2 (La f 95%) | 0.0001, 0.0003, 0.0003 | 0.0001 | 0.0003 | 0.0003 | forbidden |
| 3.439 | 1 | V1 (Br p 94%) | C3 (La f 97%) | 0.0008, 0.0001, 0.0002 | 0.0007 | 0.0001 | 0.0002 | forbidden |
| 3.442 | 2 | V1 (Br p 94%) | C3 (La f 97%) | 0.0008, 0.0000, 0.0003 | 0.0007 | 0.0000 | 0.0002 | forbidden |
| 3.460 | 1 | V1 (Br p 94%) | C4 (La f 94%) | 0.0002, 0.0009, 0.0032 | 0.0002 | 0.0008 | 0.0029 | weak |
| 3.463 | 1 | V1 (Br p 94%) | C5 (La f 95%) | 0.0000, 0.0000, 0.0001 | 0.0000 | 0.0000 | 0.0001 | forbidden |
| 3.464 | 2 | V1 (Br p 94%) | C4 (La f 94%) | 0.0002, 0.0008, 0.0026 | 0.0001 | 0.0008 | 0.0024 | weak |
| 3.466 | 2 | V1 (Br p 94%) | C5 (La f 95%) | 0.0000, 0.0000, 0.0000 | 0.0000 | 0.0000 | 0.0000 | forbidden |
| 3.467 | 1 | V1 (Br p 94%) | C6 (La f 94%) | 0.0009, 0.0006, 0.0043 | 0.0008 | 0.0005 | 0.0039 | weak |
| 3.474 | 2 | V1 (Br p 94%) | C6 (La f 95%) | 0.0004, 0.0006, 0.0038 | 0.0004 | 0.0005 | 0.0034 | weak |

At Γ:

| ΔE (eV) | Spin | From | To | r² along x, y, z (Å²) | f along x | f along y | f along z | Kind |
| --- | --- | --- | --- | --- | --- | --- | --- | --- |
| 3.418 | 1 | V1 (Br p 96%) | C1 (La f 93%) | 0.0000, 0.0000, 0.0001 | 0.0000 | 0.0000 | 0.0001 | forbidden |
| 3.431 | 2 | V1 (Br p 96%) | C1 (La f 95%) | 0.0001, 0.0000, 0.0003 | 0.0001 | 0.0000 | 0.0002 | forbidden |
| 3.457 | 1 | V1 (Br p 96%) | C2 (La f 98%) | 0.0001, 0.0004, 0.0011 | 0.0001 | 0.0004 | 0.0010 | weak |
| 3.461 | 2 | V1 (Br p 96%) | C2 (La f 98%) | 0.0001, 0.0004, 0.0009 | 0.0001 | 0.0004 | 0.0008 | forbidden |
| 3.465 | 1 | V1 (Br p 96%) | C3 (La f 97%) | 0.0003, 0.0001, 0.0008 | 0.0003 | 0.0001 | 0.0007 | forbidden |
| 3.468 | 2 | V1 (Br p 96%) | C3 (La f 97%) | 0.0003, 0.0001, 0.0010 | 0.0003 | 0.0001 | 0.0009 | forbidden |
| 3.483 | 1 | V1 (Br p 96%) | C4 (La f 95%) | 0.0002, 0.0000, 0.0005 | 0.0002 | 0.0000 | 0.0004 | forbidden |
| 3.486 | 2 | V1 (Br p 96%) | C4 (La f 95%) | 0.0002, 0.0000, 0.0002 | 0.0002 | 0.0000 | 0.0002 | forbidden |
| 3.488 | 1 | V1 (Br p 96%) | C5 (La f 96%) | 0.0001, 0.0000, 0.0015 | 0.0001 | 0.0000 | 0.0014 | weak |
| 3.493 | 2 | V1 (Br p 96%) | C5 (La f 96%) | 0.0000, 0.0000, 0.0007 | 0.0000 | 0.0000 | 0.0006 | forbidden |
| 3.496 | 1 | V1 (Br p 96%) | C6 (La f 96%) | 0.0001, 0.0005, 0.0029 | 0.0001 | 0.0005 | 0.0026 | weak |
| 3.500 | 2 | V1 (Br p 96%) | C6 (La f 96%) | 0.0001, 0.0006, 0.0036 | 0.0001 | 0.0005 | 0.0033 | weak |

The lowest transition, at (0.5, 0, 0), goes from Br p 94% to La f 90%. It is weak, with f = 0.002 along x. None of the transitions listed is allowed.

#### The spectrum

These are rows of VASP's imaginary part, every 0.1 eV and then every 0.5, on the 2×1×1 mesh, from just under the gap, before any shift.

```
  frequency dependent IMAGINARY DIELECTRIC FUNCTION (independent particle, no local field effects) density-density
     E(ev)      X         Y         Z
    3.100000    0.000001    0.000000    0.000000
    3.200000    0.000089    0.000016    0.000026
    3.300000    0.002240    0.000619    0.001673
    3.400000    0.019946    0.007963    0.021630
    3.500000    0.121244    0.058743    0.102039
    3.600000    0.389380    0.175798    0.341398
    3.700000    0.891462    0.317925    0.756824
    3.800000    1.587746    0.568499    1.153709
    3.900000    2.378307    1.007412    1.234312
    4.000000    2.822893    1.457845    1.315608
    4.100000    3.056037    1.946024    1.843185
    4.200000    3.335483    2.574319    2.466374
    4.300000    3.947880    3.122163    2.691966
    4.400000    4.614710    3.696392    2.963973
    4.500000    5.286440    5.041902    3.578880
    4.600000    5.716056    6.573528    4.144027
    4.700000    5.599557    7.339141    4.971868
    4.800000    6.031758    7.095894    5.526325
    4.900000    6.604135    7.551932    5.229772
    5.000000    6.775750    7.874029    5.203968
    5.100000    6.899008    7.736814    5.462864
    5.200000    7.208229    7.371785    5.854163
    5.300000    7.124553    7.718784    6.171836
    5.400000    6.794998    8.492034    6.049951
    5.500000    6.463994    8.670141    6.073510
    5.600000    5.984411    8.150982    6.343640
    5.700000    6.022242    7.705135    6.704997
    5.800000    6.354347    7.759433    6.910343
    5.900000    6.461624    7.366168    6.482513
    6.000000    6.093050    7.126297    6.069030
    6.100000    5.553483    6.676140    5.840810
    6.200000    5.771427    6.011100    5.528589
    6.300000    5.957472    5.773024    5.230649
    6.400000    5.890549    5.502731    5.058400
    6.500000    5.516585    5.312331    4.830211
    6.600000    5.106552    5.177241    4.641567
    6.700000    5.052368    4.961661    4.374060
    6.800000    5.040078    4.622308    3.890015
    6.900000    4.561137    4.490931    3.622408
    7.000000    4.102407    4.410436    3.836063
    7.100000    3.986344    4.442764    4.211237
    7.200000    3.863162    4.224032    4.554133
    7.300000    3.834237    4.215846    4.765181
    7.400000    3.690690    4.136001    4.427461
    7.500000    3.282681    4.017650    3.697806
    7.600000    2.808279    3.676590    3.285453
    7.700000    2.885993    3.412105    3.261221
    7.800000    2.991119    3.180118    3.064256
    7.900000    2.843214    3.125504    2.856207
    8.000000    2.798010    3.033223    2.886211
    8.100000    2.619186    2.893219    2.777186
    8.200000    2.548131    2.886627    2.659316
    8.300000    2.703929    2.733698    2.677000
    8.400000    3.035604    2.801398    2.746879
    8.500000    3.217364    3.255710    3.104137
    8.600000    3.102508    3.375563    3.087454
    8.700000    3.091277    3.322153    2.873182
    8.800000    3.211940    3.189288    3.100362
    8.900000    3.198878    3.004251    3.385088
    9.000000    3.136910    2.949076    3.187332
    9.100000    3.194194    3.068290    3.314308
    9.200000    3.238592    3.155452    3.468676
    9.300000    3.283093    3.155581    3.638996
    9.400000    3.406905    3.071496    3.791745
    9.500000    3.573574    3.137534    3.469203
    9.600000    3.568043    3.220951    3.374463
    9.700000    3.328024    3.404429    3.399177
    9.800000    3.452670    3.454250    3.557816
    9.900000    3.688440    3.280334    3.838935
   10.000000    3.794436    3.146544    3.907064
   10.100000    3.854865    3.098442    3.897079
   10.200000    3.622664    3.025868    4.112535
   10.300000    3.557677    3.121844    4.207139
   10.400000    3.583580    3.164030    3.981135
   10.500000    3.630355    3.279724    3.846899
   10.600000    3.555755    3.281600    3.850860
   10.700000    3.360988    3.249717    3.980113
   10.800000    3.315224    3.250993    4.011414
   10.900000    3.301793    3.234584    3.576211
   11.000000    3.534998    3.211901    3.495002
   11.100000    3.908787    3.131625    3.539115
   11.200000    3.876334    3.319464    3.725663
   11.300000    3.657566    3.522452    3.690866
   11.400000    3.420691    3.533535    3.530250
   11.500000    3.347463    3.505326    3.371796
   11.600000    3.269146    3.247518    3.285871
   11.700000    3.196015    3.145767    3.363039
   11.800000    3.115493    3.178952    3.237835
   11.900000    3.069992    3.065780    3.029862
   12.000000    3.066608    2.838731    2.956472
   12.100000    2.968377    2.747787    2.895966
   12.200000    2.807039    2.717355    2.881848
   12.300000    2.847870    2.688179    2.967988
   12.400000    2.750584    2.599919    2.865328
   12.500000    2.744547    2.484308    2.596117
   12.600000    2.635678    2.399743    2.475127
   12.700000    2.422598    2.287087    2.440896
   12.800000    2.393950    2.209494    2.483318
   12.900000    2.377842    2.160025    2.359627
   13.000000    2.349036    2.091721    2.315667
   13.100000    2.181030    1.958320    2.227132
   13.200000    2.002386    1.932988    2.026345
   13.300000    1.951417    1.842258    2.072735
   13.500000    1.899176    1.720262    1.939403
   14.000000    1.522077    1.716723    1.641147
   14.500000    1.398101    1.413073    1.503357
   15.000000    1.235279    1.241561    1.144702
   15.500000    0.990575    1.001146    1.026038
   16.000000    0.934197    0.895339    0.878764
   16.500000    0.809303    0.852337    0.842421
   17.000000    0.732532    0.782758    0.819113
   17.500000    0.682211    0.676923    0.733703
   18.000000    0.664033    0.713752    0.683743
   18.500000    0.694382    0.686175    0.672961
   19.000000    0.638630    0.618112    0.617701
   19.500000    0.606164    0.628090    0.601558
   20.000000    0.652044    0.755314    0.839048
   20.500000    0.841619    0.823038    1.031302
   21.000000    0.964648    0.876399    1.099642
   21.500000    1.447596    1.154862    1.137743
   22.000000    0.917520    0.882275    0.728971
   22.500000    0.627052    0.719662    0.691664
   23.000000    0.436438    0.467125    0.469991
```

Every transition under 30 eV was moved up by the 0.814 eV that brings the gap to HSE06's, with its dipole kept, and ε₁ was found again. That takes the mean static permittivity from 4.72 to 4.33, with principal values from 4.11 to 4.45.

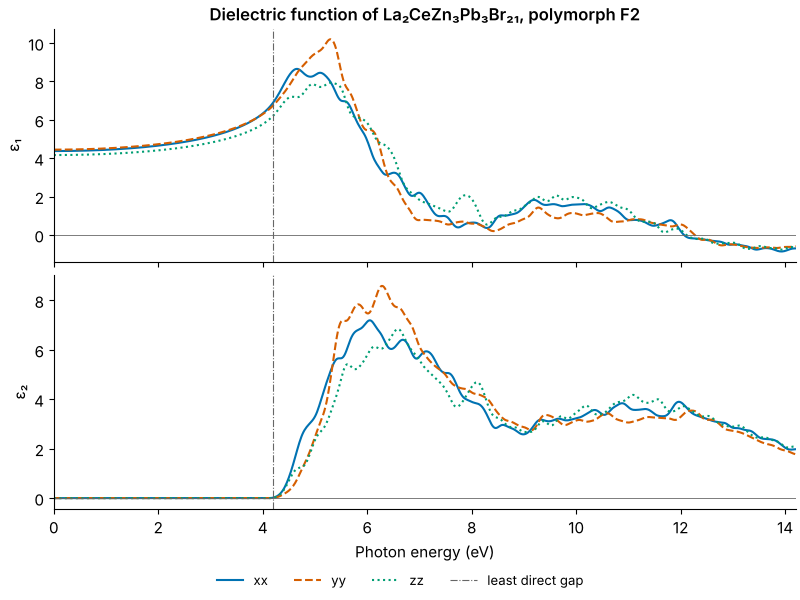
Ordering F2-20 (P1). The real (top) and imaginary (bottom) diagonal parts of the dielectric tensor from independent transitions in r²SCAN+rVV10+U, moved up by 0.81 eV to HSE06's gap, smoothed by 0.05 eV.

The table gives the tensor that results, in the axes above, each value as a mean over 0.02 eV. The complex index is n + ik = √ε, the absorption coefficient is α = 4πk/λ, and the reflectance face on is |(√ε − 1)/(√ε + 1)|². In the table n, k and α are those of the mean of the tensor's diagonal, and R is the mean over its three principal polarisations.

| Energy (eV) | ε₁ xx | ε₁ yy | ε₁ zz | ε₁ xy | ε₁ xz | ε₁ yz | ε₂ xx | ε₂ yy | ε₂ zz | ε₂ xy | ε₂ xz | ε₂ yz | n | k | α (1/µm) | R (%) |
| --- | --- | --- | --- | --- | --- | --- | --- | --- | --- | --- | --- | --- | --- | --- | --- | --- |
| 0.0 | 4.37 | 4.45 | 4.16 | -0.02 | 0.11 | 0.05 | 0.00 | 0.00 | 0.00 | 0.00 | 0.00 | 0.00 | 2.080 | 0.000 | 0.00 | 12.3 |
| 0.5 | 4.39 | 4.46 | 4.18 | -0.02 | 0.11 | 0.05 | 0.00 | 0.00 | 0.00 | 0.00 | 0.00 | 0.00 | 2.084 | 0.000 | 0.00 | 12.3 |
| 1.0 | 4.44 | 4.51 | 4.22 | -0.02 | 0.11 | 0.05 | 0.00 | 0.00 | 0.00 | 0.00 | 0.00 | 0.00 | 2.095 | 0.000 | 0.00 | 12.5 |
| 1.5 | 4.52 | 4.60 | 4.29 | -0.02 | 0.12 | 0.05 | 0.00 | 0.00 | 0.00 | 0.00 | 0.00 | 0.00 | 2.115 | 0.000 | 0.00 | 12.8 |
| 2.0 | 4.66 | 4.73 | 4.41 | -0.02 | 0.12 | 0.06 | 0.00 | 0.00 | 0.00 | 0.00 | 0.00 | 0.00 | 2.144 | 0.000 | 0.00 | 13.2 |
| 2.5 | 4.85 | 4.92 | 4.57 | -0.02 | 0.14 | 0.06 | 0.00 | 0.00 | 0.00 | 0.00 | 0.00 | 0.00 | 2.186 | 0.000 | 0.00 | 13.9 |
| 3.0 | 5.13 | 5.20 | 4.81 | -0.03 | 0.16 | 0.08 | 0.00 | 0.00 | 0.00 | 0.00 | 0.00 | 0.00 | 2.246 | 0.000 | 0.00 | 14.7 |
| 3.3 | 5.36 | 5.42 | 5.00 | -0.03 | 0.17 | 0.09 | 0.00 | 0.00 | 0.00 | 0.00 | 0.00 | 0.00 | 2.294 | 0.000 | 0.00 | 15.4 |
| 3.4 | 5.46 | 5.51 | 5.08 | -0.03 | 0.18 | 0.09 | 0.00 | 0.00 | 0.00 | 0.00 | 0.00 | 0.00 | 2.313 | 0.000 | 0.00 | 15.7 |
| 3.5 | 5.56 | 5.61 | 5.16 | -0.03 | 0.19 | 0.10 | 0.00 | 0.00 | 0.00 | 0.00 | 0.00 | 0.00 | 2.333 | 0.000 | 0.00 | 16.0 |
| 3.6 | 5.68 | 5.72 | 5.26 | -0.02 | 0.20 | 0.10 | 0.00 | 0.00 | 0.00 | 0.00 | 0.00 | 0.00 | 2.356 | 0.000 | 0.00 | 16.3 |
| 3.7 | 5.81 | 5.84 | 5.36 | -0.02 | 0.21 | 0.11 | 0.00 | 0.00 | 0.00 | 0.00 | 0.00 | 0.00 | 2.381 | 0.000 | 0.00 | 16.7 |
| 3.8 | 5.95 | 5.97 | 5.48 | -0.02 | 0.22 | 0.12 | 0.00 | 0.00 | 0.00 | 0.00 | 0.00 | 0.00 | 2.408 | 0.000 | 0.00 | 17.1 |
| 3.9 | 6.12 | 6.12 | 5.61 | -0.02 | 0.24 | 0.13 | 0.00 | 0.00 | 0.00 | 0.00 | 0.00 | 0.00 | 2.440 | 0.000 | 0.00 | 17.5 |
| 4.0 | 6.32 | 6.29 | 5.77 | -0.02 | 0.26 | 0.14 | 0.00 | 0.00 | 0.00 | 0.00 | 0.00 | 0.00 | 2.476 | 0.000 | 0.00 | 18.0 |
| 4.1 | 6.57 | 6.49 | 5.96 | -0.01 | 0.28 | 0.16 | 0.00 | 0.00 | 0.00 | 0.00 | 0.00 | 0.00 | 2.518 | 0.000 | 0.00 | 18.6 |
| 4.2 | 6.89 | 6.74 | 6.21 | 0.00 | 0.33 | 0.19 | 0.00 | 0.00 | 0.00 | 0.00 | 0.00 | 0.00 | 2.571 | 0.000 | 0.00 | 19.3 |
| 4.3 | 7.32 | 7.05 | 6.53 | 0.03 | 0.39 | 0.23 | 0.10 | 0.05 | 0.08 | 0.01 | 0.03 | 0.03 | 2.639 | 0.014 | 0.63 | 20.3 |
| 4.4 | 7.82 | 7.38 | 6.91 | 0.07 | 0.45 | 0.27 | 0.34 | 0.16 | 0.29 | 0.05 | 0.10 | 0.07 | 2.716 | 0.048 | 2.15 | 21.3 |
| 4.5 | 8.32 | 7.75 | 7.19 | 0.08 | 0.52 | 0.27 | 0.81 | 0.29 | 0.70 | 0.18 | 0.22 | 0.16 | 2.786 | 0.108 | 4.92 | 22.3 |
| 4.6 | 8.65 | 8.20 | 7.21 | -0.08 | 0.42 | 0.20 | 1.48 | 0.52 | 1.11 | 0.27 | 0.47 | 0.22 | 2.837 | 0.183 | 8.54 | 23.1 |
| 4.7 | 8.66 | 8.63 | 7.16 | -0.21 | 0.17 | 0.15 | 2.27 | 0.94 | 1.23 | 0.22 | 0.45 | 0.18 | 2.866 | 0.258 | 12.31 | 23.6 |
| 4.8 | 8.36 | 8.89 | 7.45 | -0.32 | 0.08 | 0.18 | 2.79 | 1.40 | 1.28 | 0.14 | 0.38 | 0.15 | 2.887 | 0.316 | 15.37 | 24.1 |
| 4.9 | 8.23 | 9.23 | 7.86 | -0.33 | -0.06 | 0.27 | 3.02 | 1.85 | 1.75 | 0.00 | 0.25 | 0.18 | 2.929 | 0.377 | 18.74 | 24.8 |
| 5.0 | 8.31 | 9.46 | 7.85 | -0.31 | 0.03 | 0.28 | 3.25 | 2.48 | 2.39 | -0.10 | -0.03 | 0.36 | 2.958 | 0.458 | 23.20 | 25.5 |
| 5.1 | 8.51 | 9.59 | 7.67 | -0.24 | 0.29 | 0.11 | 3.86 | 3.06 | 2.68 | -0.17 | -0.05 | 0.50 | 2.980 | 0.537 | 27.74 | 26.1 |
| 5.2 | 8.32 | 9.93 | 7.82 | -0.21 | 0.45 | -0.13 | 4.55 | 3.60 | 2.91 | -0.23 | 0.09 | 0.47 | 3.010 | 0.612 | 32.27 | 26.8 |
| 5.3 | 8.00 | 10.31 | 7.97 | -0.08 | 0.47 | -0.32 | 5.15 | 4.82 | 3.46 | -0.32 | 0.32 | 0.24 | 3.049 | 0.735 | 39.47 | 27.9 |
| 5.4 | 7.41 | 9.87 | 7.87 | 0.17 | 0.32 | -0.15 | 5.68 | 6.35 | 4.05 | -0.27 | 0.43 | -0.11 | 3.028 | 0.885 | 48.45 | 28.7 |
| 5.5 | 6.91 | 8.44 | 7.77 | 0.31 | 0.19 | 0.22 | 5.60 | 7.32 | 4.82 | 0.07 | 0.35 | -0.10 | 2.951 | 1.001 | 55.83 | 28.9 |
| 5.6 | 7.03 | 7.64 | 6.88 | -0.07 | 0.30 | 0.39 | 5.91 | 7.08 | 5.53 | 0.43 | 0.31 | 0.24 | 2.886 | 1.069 | 60.69 | 28.9 |
| 5.7 | 6.55 | 7.33 | 6.18 | -0.46 | 0.26 | 0.21 | 6.58 | 7.48 | 5.27 | 0.06 | 0.43 | 0.46 | 2.826 | 1.140 | 65.85 | 28.9 |
| 5.8 | 5.89 | 6.51 | 6.15 | -0.25 | 0.22 | 0.14 | 6.80 | 7.88 | 5.19 | -0.13 | 0.38 | 0.49 | 2.761 | 1.199 | 70.51 | 29.0 |
| 5.9 | 5.45 | 5.67 | 6.06 | -0.26 | 0.32 | 0.02 | 6.86 | 7.77 | 5.43 | -0.16 | 0.39 | 0.67 | 2.695 | 1.241 | 74.19 | 29.0 |
| 6.0 | 4.98 | 5.42 | 5.88 | -0.15 | 0.38 | -0.26 | 7.17 | 7.38 | 5.78 | -0.15 | 0.62 | 0.68 | 2.656 | 1.276 | 77.61 | 29.1 |
| 6.1 | 4.09 | 5.51 | 5.37 | -0.25 | 0.09 | -0.50 | 7.19 | 7.67 | 6.16 | -0.15 | 0.75 | 0.59 | 2.607 | 1.344 | 83.08 | 29.7 |
| 6.2 | 3.64 | 5.05 | 4.83 | -0.30 | 0.02 | -0.72 | 6.80 | 8.38 | 6.08 | -0.28 | 0.65 | 0.29 | 2.540 | 1.394 | 87.62 | 29.8 |
| 6.3 | 3.18 | 3.89 | 4.75 | -0.15 | -0.08 | -0.61 | 6.54 | 8.68 | 6.02 | -0.55 | 0.66 | -0.06 | 2.453 | 1.442 | 92.11 | 29.9 |
| 6.4 | 3.13 | 3.00 | 4.56 | 0.24 | -0.17 | -0.35 | 6.04 | 8.23 | 6.33 | -0.40 | 0.56 | -0.18 | 2.376 | 1.444 | 93.66 | 29.5 |
| 6.5 | 3.26 | 2.65 | 4.17 | 0.15 | -0.10 | -0.22 | 6.03 | 7.75 | 6.68 | -0.05 | 0.53 | -0.06 | 2.341 | 1.456 | 95.92 | 29.5 |
| 6.6 | 3.17 | 2.37 | 3.36 | -0.16 | -0.28 | -0.29 | 6.31 | 7.75 | 6.92 | -0.11 | 0.60 | -0.10 | 2.298 | 1.521 | 101.75 | 30.3 |
| 6.7 | 2.62 | 1.69 | 2.60 | -0.10 | -0.31 | -0.06 | 6.45 | 7.48 | 6.55 | -0.40 | 0.29 | -0.22 | 2.180 | 1.565 | 106.29 | 30.6 |
| 6.8 | 2.07 | 1.41 | 2.29 | 0.13 | -0.05 | -0.02 | 6.16 | 7.15 | 6.11 | -0.44 | 0.31 | 0.09 | 2.083 | 1.554 | 107.08 | 30.0 |
| 6.9 | 2.02 | 0.84 | 2.07 | 0.31 | -0.03 | -0.25 | 5.61 | 6.77 | 5.86 | -0.32 | 0.46 | -0.05 | 1.993 | 1.525 | 106.68 | 29.4 |
| 7.0 | 2.28 | 0.76 | 1.80 | 0.31 | -0.08 | -0.02 | 5.71 | 6.08 | 5.59 | -0.16 | 0.55 | -0.18 | 1.953 | 1.483 | 105.20 | 28.6 |
| 7.1 | 1.94 | 0.79 | 1.69 | 0.33 | -0.14 | 0.11 | 5.96 | 5.81 | 5.26 | -0.06 | 0.68 | 0.01 | 1.916 | 1.482 | 106.62 | 28.4 |
| 7.2 | 1.47 | 0.77 | 1.60 | 0.25 | -0.41 | 0.04 | 5.92 | 5.53 | 5.08 | 0.13 | 0.75 | 0.14 | 1.862 | 1.479 | 107.95 | 28.2 |
| 7.3 | 1.04 | 0.74 | 1.49 | 0.03 | -0.62 | -0.01 | 5.57 | 5.33 | 4.86 | 0.11 | 0.55 | 0.21 | 1.797 | 1.462 | 108.20 | 27.9 |
| 7.4 | 0.96 | 0.71 | 1.37 | -0.01 | -0.65 | -0.17 | 5.15 | 5.19 | 4.69 | -0.02 | 0.29 | 0.30 | 1.749 | 1.431 | 107.34 | 27.3 |
| 7.5 | 1.02 | 0.56 | 1.23 | 0.00 | -0.40 | -0.35 | 5.04 | 5.01 | 4.41 | -0.07 | 0.18 | 0.13 | 1.710 | 1.409 | 107.13 | 26.8 |
| 7.6 | 0.72 | 0.54 | 1.19 | 0.07 | -0.41 | -0.26 | 5.07 | 4.66 | 3.97 | -0.13 | 0.42 | -0.03 | 1.652 | 1.382 | 106.48 | 26.1 |
| 7.7 | 0.37 | 0.66 | 1.63 | 0.15 | -0.64 | -0.16 | 4.65 | 4.52 | 3.63 | -0.01 | 0.34 | -0.02 | 1.619 | 1.317 | 102.81 | 25.0 |
| 7.8 | 0.43 | 0.70 | 2.00 | -0.04 | -0.64 | -0.16 | 4.15 | 4.43 | 3.81 | 0.07 | 0.16 | 0.03 | 1.628 | 1.268 | 100.25 | 24.2 |
| 7.9 | 0.62 | 0.67 | 2.11 | -0.11 | -0.58 | -0.16 | 3.98 | 4.43 | 4.16 | -0.16 | 0.10 | 0.08 | 1.654 | 1.267 | 101.45 | 24.2 |
| 8.0 | 0.64 | 0.56 | 1.91 | 0.09 | -0.66 | -0.32 | 3.89 | 4.26 | 4.51 | -0.20 | 0.06 | 0.08 | 1.640 | 1.286 | 104.25 | 24.6 |
| 8.1 | 0.65 | 0.60 | 1.41 | 0.04 | -0.60 | -0.30 | 3.84 | 4.21 | 4.76 | -0.14 | -0.17 | -0.10 | 1.620 | 1.318 | 108.22 | 25.1 |
| 8.2 | 0.45 | 0.47 | 0.72 | 0.16 | -0.41 | -0.21 | 3.72 | 4.14 | 4.49 | -0.26 | -0.13 | -0.08 | 1.533 | 1.342 | 111.56 | 25.5 |
| 8.3 | 0.32 | 0.34 | 0.47 | 0.28 | -0.43 | -0.30 | 3.35 | 4.05 | 3.80 | -0.06 | -0.09 | -0.07 | 1.436 | 1.298 | 109.22 | 24.9 |
| 8.4 | 0.54 | 0.16 | 0.74 | 0.12 | -0.44 | -0.23 | 2.86 | 3.74 | 3.31 | 0.00 | -0.10 | -0.24 | 1.382 | 1.195 | 101.72 | 22.4 |
| 8.5 | 1.01 | 0.25 | 0.96 | 0.11 | -0.50 | -0.11 | 2.84 | 3.44 | 3.26 | -0.08 | -0.18 | -0.12 | 1.415 | 1.124 | 96.82 | 20.6 |
| 8.6 | 1.01 | 0.37 | 0.93 | 0.17 | -0.41 | -0.27 | 3.01 | 3.20 | 3.11 | -0.12 | -0.35 | -0.13 | 1.408 | 1.102 | 96.08 | 20.1 |
| 8.7 | 1.02 | 0.56 | 1.10 | 0.25 | -0.23 | -0.21 | 2.86 | 3.12 | 2.88 | -0.05 | -0.36 | -0.34 | 1.411 | 1.047 | 92.35 | 18.5 |
| 8.8 | 1.09 | 0.60 | 1.29 | 0.23 | -0.11 | 0.01 | 2.81 | 3.06 | 2.88 | 0.04 | -0.29 | -0.34 | 1.428 | 1.022 | 91.19 | 17.8 |
| 8.9 | 1.18 | 0.70 | 1.28 | 0.16 | -0.13 | 0.05 | 2.64 | 2.92 | 2.80 | 0.08 | -0.11 | -0.20 | 1.420 | 0.981 | 88.47 | 16.8 |
| 9.0 | 1.46 | 0.84 | 1.49 | 0.16 | -0.31 | 0.05 | 2.56 | 2.89 | 2.65 | 0.06 | -0.20 | -0.18 | 1.457 | 0.926 | 84.46 | 15.7 |
| 9.1 | 1.73 | 0.94 | 1.65 | 0.11 | -0.17 | 0.08 | 2.68 | 2.76 | 2.68 | 0.12 | -0.39 | -0.12 | 1.501 | 0.901 | 83.13 | 15.2 |
| 9.2 | 1.87 | 1.32 | 1.92 | 0.03 | 0.01 | 0.01 | 2.97 | 2.75 | 2.70 | 0.05 | -0.36 | -0.04 | 1.579 | 0.889 | 82.89 | 15.2 |
| 9.3 | 1.68 | 1.48 | 2.01 | 0.10 | 0.12 | -0.09 | 3.21 | 3.20 | 3.06 | 0.01 | -0.22 | -0.09 | 1.631 | 0.968 | 91.22 | 17.1 |
| 9.4 | 1.54 | 1.17 | 1.75 | 0.06 | 0.13 | -0.06 | 3.13 | 3.39 | 3.13 | 0.07 | -0.14 | -0.20 | 1.586 | 1.015 | 96.67 | 17.9 |
| 9.5 | 1.59 | 1.00 | 1.78 | 0.04 | 0.15 | 0.04 | 3.10 | 3.34 | 2.90 | -0.04 | 0.03 | -0.24 | 1.564 | 0.995 | 95.81 | 17.4 |
| 9.6 | 1.62 | 0.87 | 2.11 | 0.13 | -0.03 | 0.16 | 3.19 | 3.22 | 3.03 | -0.02 | 0.11 | -0.18 | 1.586 | 0.991 | 96.46 | 17.7 |
| 9.7 | 1.49 | 0.86 | 1.93 | 0.13 | -0.11 | 0.17 | 3.22 | 3.02 | 3.39 | -0.01 | 0.00 | -0.05 | 1.572 | 1.021 | 100.43 | 18.2 |
| 9.8 | 1.51 | 1.06 | 1.79 | 0.20 | -0.01 | 0.08 | 3.13 | 2.93 | 3.19 | 0.00 | -0.05 | 0.05 | 1.559 | 0.989 | 98.19 | 17.3 |
| 9.9 | 1.58 | 1.15 | 2.00 | 0.24 | -0.03 | -0.06 | 3.17 | 3.06 | 3.26 | 0.10 | 0.10 | -0.04 | 1.599 | 0.990 | 99.29 | 17.5 |
| 10.0 | 1.57 | 1.13 | 1.94 | 0.17 | -0.19 | -0.01 | 3.23 | 3.15 | 3.46 | 0.22 | 0.06 | -0.15 | 1.609 | 1.019 | 103.29 | 18.1 |
| 10.1 | 1.61 | 1.02 | 1.90 | 0.04 | -0.15 | 0.10 | 3.28 | 3.17 | 3.62 | 0.20 | -0.13 | -0.18 | 1.611 | 1.042 | 106.69 | 18.6 |
| 10.2 | 1.60 | 1.05 | 1.60 | 0.04 | 0.01 | 0.18 | 3.41 | 3.07 | 3.81 | 0.12 | 0.04 | -0.09 | 1.601 | 1.070 | 110.66 | 19.1 |
| 10.3 | 1.51 | 1.11 | 1.32 | 0.08 | -0.24 | 0.17 | 3.55 | 3.13 | 3.51 | 0.16 | 0.02 | -0.03 | 1.574 | 1.079 | 112.64 | 19.2 |
| 10.4 | 1.28 | 1.16 | 1.52 | -0.02 | -0.10 | 0.15 | 3.57 | 3.20 | 3.36 | 0.19 | -0.12 | 0.02 | 1.572 | 1.074 | 113.21 | 19.1 |
| 10.5 | 1.22 | 1.09 | 1.62 | -0.03 | -0.10 | 0.14 | 3.36 | 3.38 | 3.40 | 0.07 | -0.03 | 0.02 | 1.570 | 1.076 | 114.49 | 19.2 |
| 10.6 | 1.46 | 0.87 | 1.74 | 0.04 | -0.13 | 0.19 | 3.40 | 3.46 | 3.54 | 0.13 | -0.06 | 0.07 | 1.594 | 1.088 | 116.86 | 19.6 |
| 10.7 | 1.38 | 0.65 | 1.67 | -0.06 | -0.15 | 0.14 | 3.67 | 3.31 | 3.79 | 0.14 | -0.11 | 0.23 | 1.586 | 1.132 | 122.71 | 20.6 |
| 10.8 | 1.25 | 0.70 | 1.49 | -0.02 | -0.04 | -0.04 | 3.77 | 3.15 | 3.89 | 0.06 | -0.20 | 0.25 | 1.570 | 1.149 | 125.74 | 20.8 |
| 10.9 | 0.97 | 0.69 | 1.38 | 0.04 | 0.13 | -0.17 | 3.87 | 3.12 | 3.90 | 0.11 | -0.05 | 0.18 | 1.547 | 1.174 | 129.67 | 21.4 |
| 11.0 | 0.74 | 0.76 | 1.34 | -0.02 | -0.01 | -0.25 | 3.66 | 3.03 | 4.07 | 0.19 | 0.20 | -0.03 | 1.527 | 1.176 | 131.11 | 21.4 |
| 11.1 | 0.80 | 0.83 | 1.00 | -0.11 | -0.34 | -0.05 | 3.56 | 3.11 | 4.22 | 0.14 | 0.12 | -0.18 | 1.518 | 1.196 | 134.51 | 21.8 |
| 11.2 | 0.77 | 0.82 | 0.70 | -0.09 | -0.32 | 0.09 | 3.57 | 3.15 | 4.03 | 0.11 | -0.21 | -0.06 | 1.488 | 1.205 | 136.73 | 22.1 |
| 11.3 | 0.70 | 0.79 | 0.69 | -0.18 | -0.13 | 0.05 | 3.62 | 3.26 | 3.86 | 0.14 | -0.30 | 0.07 | 1.480 | 1.209 | 138.47 | 22.2 |
| 11.4 | 0.53 | 0.66 | 0.69 | -0.25 | 0.08 | -0.05 | 3.58 | 3.29 | 3.85 | 0.00 | -0.25 | 0.06 | 1.458 | 1.225 | 141.54 | 22.7 |
| 11.5 | 0.45 | 0.60 | 0.64 | -0.16 | 0.07 | -0.04 | 3.39 | 3.25 | 3.95 | -0.15 | -0.01 | 0.00 | 1.439 | 1.227 | 143.04 | 22.8 |
| 11.6 | 0.56 | 0.54 | 0.29 | 0.00 | -0.09 | -0.03 | 3.31 | 3.25 | 4.04 | -0.14 | -0.07 | 0.05 | 1.419 | 1.245 | 146.40 | 23.2 |
| 11.7 | 0.64 | 0.52 | 0.07 | 0.03 | 0.03 | -0.15 | 3.30 | 3.22 | 3.63 | 0.00 | -0.11 | 0.00 | 1.382 | 1.225 | 145.22 | 23.0 |
| 11.8 | 0.81 | 0.43 | 0.27 | -0.08 | -0.04 | -0.07 | 3.48 | 3.23 | 3.49 | 0.01 | 0.01 | -0.13 | 1.404 | 1.211 | 144.78 | 22.6 |
| 11.9 | 0.63 | 0.47 | 0.34 | -0.06 | -0.16 | 0.03 | 3.87 | 3.13 | 3.52 | -0.11 | -0.09 | -0.10 | 1.417 | 1.236 | 149.13 | 23.1 |
| 12.0 | 0.18 | 0.57 | 0.30 | 0.05 | -0.05 | 0.07 | 3.91 | 3.28 | 3.70 | -0.07 | -0.26 | 0.00 | 1.414 | 1.284 | 156.16 | 24.3 |
| 12.1 | -0.11 | 0.43 | 0.00 | -0.02 | 0.14 | -0.05 | 3.69 | 3.50 | 3.72 | 0.02 | -0.16 | 0.06 | 1.369 | 1.329 | 162.98 | 25.8 |
| 12.2 | -0.19 | 0.18 | -0.15 | -0.09 | 0.09 | -0.11 | 3.45 | 3.55 | 3.55 | -0.07 | -0.01 | -0.07 | 1.316 | 1.336 | 165.18 | 26.4 |
| 12.3 | -0.18 | -0.08 | -0.23 | -0.01 | 0.00 | -0.03 | 3.35 | 3.52 | 3.40 | -0.17 | -0.03 | -0.11 | 1.277 | 1.340 | 167.06 | 26.8 |
| 12.4 | -0.22 | -0.29 | -0.19 | 0.13 | 0.00 | -0.03 | 3.27 | 3.28 | 3.27 | -0.12 | -0.07 | -0.11 | 1.235 | 1.326 | 166.61 | 26.8 |
| 12.5 | -0.27 | -0.22 | -0.21 | 0.14 | 0.06 | 0.02 | 3.22 | 3.14 | 3.35 | -0.06 | -0.09 | -0.20 | 1.227 | 1.318 | 167.04 | 26.7 |
| 12.6 | -0.30 | -0.31 | -0.42 | 0.19 | 0.07 | 0.17 | 3.12 | 3.19 | 3.27 | 0.02 | -0.03 | -0.16 | 1.198 | 1.333 | 170.29 | 27.5 |
| 12.7 | -0.33 | -0.49 | -0.47 | 0.10 | 0.05 | 0.24 | 3.08 | 3.09 | 3.06 | 0.16 | -0.04 | -0.06 | 1.157 | 1.330 | 171.20 | 28.0 |
| 12.8 | -0.37 | -0.57 | -0.43 | -0.08 | 0.11 | 0.22 | 3.06 | 2.87 | 2.97 | 0.07 | -0.01 | 0.10 | 1.128 | 1.314 | 170.51 | 28.0 |
| 12.9 | -0.52 | -0.48 | -0.43 | 0.02 | 0.10 | 0.07 | 3.00 | 2.75 | 2.90 | -0.08 | 0.10 | 0.15 | 1.106 | 1.303 | 170.40 | 28.0 |
| 13.0 | -0.49 | -0.50 | -0.40 | 0.13 | -0.05 | 0.02 | 2.81 | 2.73 | 2.88 | -0.02 | 0.15 | 0.09 | 1.091 | 1.286 | 169.41 | 27.6 |
| 13.1 | -0.50 | -0.54 | -0.44 | 0.15 | -0.13 | 0.04 | 2.85 | 2.69 | 2.94 | 0.09 | 0.01 | 0.08 | 1.090 | 1.297 | 172.21 | 28.0 |
| 13.2 | -0.57 | -0.60 | -0.69 | 0.07 | -0.06 | -0.01 | 2.76 | 2.61 | 2.90 | 0.19 | -0.06 | 0.13 | 1.050 | 1.313 | 175.71 | 29.2 |
| 13.3 | -0.60 | -0.66 | -0.74 | -0.08 | 0.03 | -0.09 | 2.75 | 2.51 | 2.63 | 0.15 | -0.04 | 0.04 | 1.011 | 1.299 | 175.17 | 29.4 |
| 13.4 | -0.76 | -0.67 | -0.69 | -0.08 | 0.02 | -0.02 | 2.66 | 2.41 | 2.50 | 0.00 | 0.05 | -0.02 | 0.978 | 1.290 | 175.23 | 29.9 |
| 13.5 | -0.76 | -0.69 | -0.57 | 0.06 | -0.04 | 0.01 | 2.44 | 2.30 | 2.42 | 0.01 | 0.07 | 0.00 | 0.951 | 1.255 | 171.74 | 29.3 |
| 13.6 | -0.68 | -0.66 | -0.61 | 0.01 | -0.12 | 0.02 | 2.39 | 2.22 | 2.49 | 0.12 | 0.06 | 0.03 | 0.951 | 1.246 | 171.73 | 29.1 |
| 13.7 | -0.69 | -0.64 | -0.69 | -0.07 | -0.14 | 0.01 | 2.38 | 2.17 | 2.39 | 0.06 | -0.04 | 0.04 | 0.931 | 1.242 | 172.48 | 29.4 |
| 13.8 | -0.78 | -0.69 | -0.68 | -0.01 | -0.08 | 0.01 | 2.36 | 2.11 | 2.32 | 0.01 | -0.07 | 0.04 | 0.911 | 1.243 | 173.88 | 29.9 |
| 13.9 | -0.88 | -0.67 | -0.78 | 0.01 | -0.08 | 0.00 | 2.21 | 1.97 | 2.25 | 0.06 | -0.07 | 0.10 | 0.868 | 1.236 | 174.12 | 30.8 |
| 14.0 | -0.85 | -0.62 | -0.74 | -0.04 | -0.06 | -0.10 | 2.02 | 1.93 | 2.04 | 0.08 | -0.11 | 0.07 | 0.836 | 1.197 | 169.80 | 30.4 |
| 14.1 | -0.73 | -0.63 | -0.60 | -0.04 | -0.02 | -0.10 | 1.95 | 1.86 | 2.06 | 0.04 | -0.12 | -0.01 | 0.839 | 1.166 | 166.61 | 29.3 |
| 14.2 | -0.71 | -0.58 | -0.69 | -0.03 | 0.05 | -0.06 | 1.99 | 1.76 | 2.09 | 0.07 | -0.15 | -0.05 | 0.836 | 1.164 | 167.51 | 29.3 |
| 14.5 | -0.78 | -0.40 | -0.72 | -0.09 | -0.02 | -0.01 | 1.74 | 1.78 | 1.90 | -0.05 | 0.04 | 0.00 | 0.800 | 1.129 | 165.98 | 29.2 |
| 15.0 | -0.59 | -0.52 | -0.59 | -0.05 | 0.00 | -0.06 | 1.46 | 1.49 | 1.49 | 0.05 | -0.02 | 0.04 | 0.714 | 1.037 | 157.64 | 28.8 |
| 15.5 | -0.56 | -0.47 | -0.64 | -0.05 | -0.02 | -0.02 | 1.36 | 1.32 | 1.33 | -0.05 | 0.02 | 0.00 | 0.669 | 1.001 | 157.29 | 29.4 |
| 16.0 | -0.45 | -0.42 | -0.39 | -0.05 | 0.01 | -0.02 | 1.05 | 1.21 | 1.08 | -0.04 | -0.04 | 0.00 | 0.622 | 0.898 | 145.56 | 27.7 |
| 16.5 | -0.32 | -0.32 | -0.27 | -0.01 | -0.02 | -0.01 | 0.95 | 1.00 | 1.04 | -0.01 | 0.00 | -0.02 | 0.608 | 0.820 | 137.11 | 25.4 |
| 17.0 | -0.23 | -0.20 | -0.18 | 0.02 | -0.02 | 0.00 | 0.85 | 0.84 | 0.89 | -0.02 | -0.02 | 0.01 | 0.583 | 0.738 | 127.22 | 23.6 |
| 17.5 | -0.14 | -0.10 | -0.10 | -0.01 | -0.04 | -0.02 | 0.79 | 0.77 | 0.79 | 0.01 | -0.03 | -0.03 | 0.581 | 0.674 | 119.46 | 21.4 |
| 18.0 | -0.01 | -0.02 | 0.01 | -0.02 | -0.02 | -0.04 | 0.68 | 0.73 | 0.74 | 0.02 | -0.06 | -0.05 | 0.598 | 0.602 | 109.77 | 18.1 |
| 18.5 | 0.08 | 0.13 | 0.07 | 0.01 | 0.03 | 0.00 | 0.68 | 0.69 | 0.68 | -0.01 | -0.04 | 0.00 | 0.626 | 0.546 | 102.31 | 14.9 |
| 19.0 | 0.20 | 0.17 | 0.16 | 0.05 | 0.01 | 0.01 | 0.71 | 0.73 | 0.72 | -0.03 | -0.05 | -0.02 | 0.678 | 0.530 | 102.13 | 12.4 |
| 19.5 | 0.22 | 0.18 | 0.22 | 0.01 | 0.02 | -0.01 | 0.68 | 0.66 | 0.65 | 0.03 | 0.00 | 0.01 | 0.673 | 0.495 | 97.86 | 11.6 |
| 20.0 | 0.30 | 0.29 | 0.32 | -0.02 | -0.01 | 0.00 | 0.62 | 0.60 | 0.62 | -0.02 | -0.01 | 0.00 | 0.701 | 0.436 | 88.45 | 9.1 |
| 20.5 | 0.40 | 0.42 | 0.53 | 0.01 | -0.02 | 0.00 | 0.66 | 0.68 | 0.73 | 0.00 | 0.00 | 0.01 | 0.797 | 0.433 | 89.90 | 6.8 |
| 21.0 | 0.52 | 0.41 | 0.51 | 0.03 | 0.00 | -0.02 | 0.64 | 0.75 | 0.87 | -0.04 | -0.06 | -0.02 | 0.829 | 0.455 | 96.74 | 6.7 |
| 21.5 | 0.53 | 0.43 | 0.46 | 0.08 | 0.03 | 0.00 | 0.85 | 0.87 | 1.08 | 0.00 | -0.08 | -0.04 | 0.872 | 0.535 | 116.59 | 8.1 |
| 22.0 | 0.58 | 0.43 | 0.18 | 0.02 | 0.15 | 0.07 | 1.10 | 1.13 | 1.07 | 0.03 | 0.05 | -0.03 | 0.885 | 0.621 | 138.50 | 10.7 |
| 22.5 | -0.07 | 0.01 | -0.15 | -0.03 | -0.04 | -0.02 | 1.48 | 1.13 | 1.04 | 0.16 | 0.04 | 0.09 | 0.758 | 0.802 | 182.89 | 19.0 |
| 23.0 | -0.25 | 0.03 | 0.05 | -0.16 | 0.02 | -0.04 | 0.82 | 1.04 | 0.91 | -0.11 | -0.01 | -0.01 | 0.657 | 0.701 | 163.39 | 20.0 |
| 23.5 | -0.25 | -0.28 | -0.30 | 0.04 | 0.00 | -0.01 | 0.49 | 0.49 | 0.54 | 0.00 | 0.03 | 0.01 | 0.389 | 0.654 | 155.71 | 34.0 |
| 24.0 | -0.12 | -0.10 | -0.12 | -0.03 | -0.03 | 0.01 | 0.42 | 0.43 | 0.38 | -0.01 | 0.00 | 0.01 | 0.395 | 0.517 | 125.87 | 28.7 |

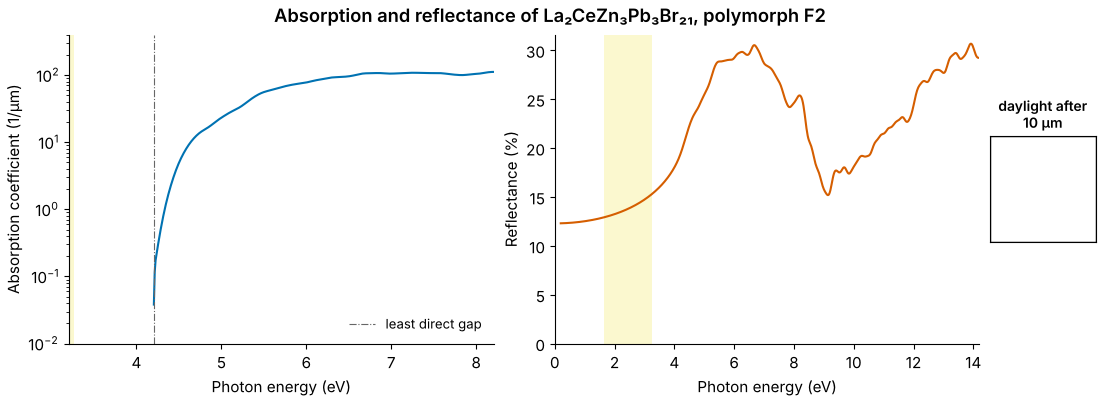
Ordering F2-20 (P1). The absorption coefficient of the mean permittivity (left), and the reflectance face on as a mean over polarisations, smoothed by 0.05 eV (middle), moved up by 0.81 eV to HSE06's gap. Yellow marks the visible range. The square is the colour of daylight after 10 µm of the crystal, with no loss to reflection.

Daylight that has passed 10 µm of the crystal has the CIELAB coordinates L* 100, a* 0, b* 0, which is colourless. With no shift it has L* 100, a* 0, b* 0, which is colourless. Daylight and the eye are the CIE's standards, D65 and the observer of 1931. Excitons, which are left out, absorb below the gap, and so could colour it.

These are the most prominent peaks of the mean ε₂ between bands below 14 eV, after smoothing by 0.1 eV. The shares are those of the transitions within 0.25 eV of each, by the shells on which they start and end.

| Energy (eV) | ε₂ | Largest shares |
| --- | --- | --- |
| 6.22 | 7.04 | Br p → Pb p 21%, Br p → Br p 16% and Br p → La d 14% |
| 10.92 | 3.61 | Br p → Br d 27%, Br p → Br p 22% and Br p → Zn p 10% |

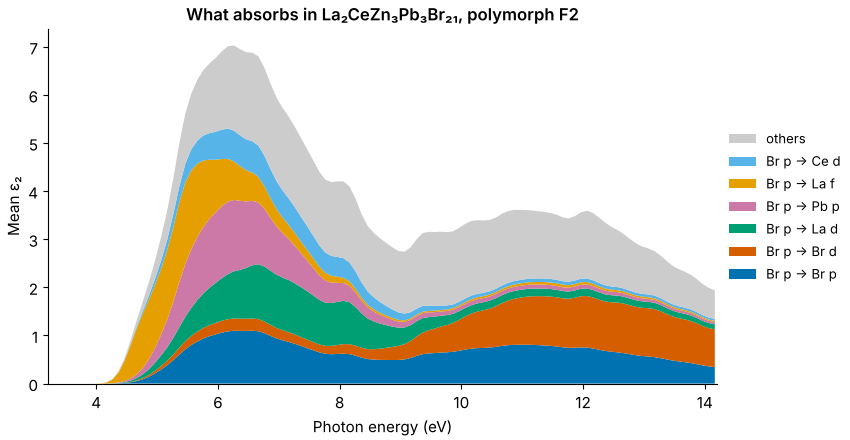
Ordering F2-20 (P1). The mean ε₂, moved up by 0.81 eV to HSE06's gap, smoothed by 0.1 eV and split by the shells on which its transitions start and end. The shares are those at the coarser mesh's points, by the states' weights in the atoms' spheres.

#### Energy loss and films

A fast electron loses energy in proportion to −Im(1/ε), which peaks at a plasmon, where ε₁ passes through zero. A peak at which ε₁ stays far from zero comes from transitions between bands, and the main plasmon can lie above the range shown. Local fields, which are left out, move such peaks, and transitions above 30 eV count here only by their static part. The curve is highest near the end of its range, and isn't reliable there, since local fields can damp such a rise strongly and the calculated bands are running out.

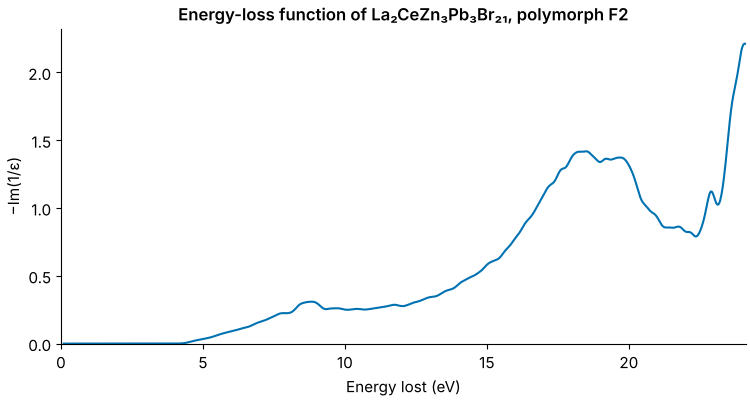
Ordering F2-20 (P1). The loss function of the mean permittivity, as fast electrons would see it at small angles, moved up by 0.81 eV to HSE06's gap, smoothed by 0.1 eV.

| Peak (eV) | −Im(1/ε) | ε₁ there | ε₂ there |
| --- | --- | --- | --- |
| 18.50 | 1.42 | 0.09 | 0.68 |

A free-standing film of thickness d passes the share |(1 − r²) e^(iδ) / (1 − r² e^(2iδ))|² of the light, with r = (√ε − 1)/(√ε + 1) and δ = 2π √ε d/λ. The table gives it in %, for the mean permittivity.

| Wavelength (nm) | 50 nm | 200 nm | 1000 nm |
| --- | --- | --- | --- |
| 193 | 0.6 | 0.0 | 0.0 |
| 248 | 18.1 | 0.6 | 0.0 |
| 355 | 58.7 | 56.6 | 86.4 |
| 405 | 55.7 | 74.0 | 87.7 |
| 486 | 57.6 | 79.9 | 99.7 |
| 589 | 62.8 | 58.8 | 67.6 |
| 656 | 66.3 | 68.4 | 59.0 |
| 1064 | 81.8 | 80.1 | 98.3 |
| 1550 | 90.1 | 61.0 | 69.8 |
| 2500 | 95.9 | 67.5 | 67.5 |

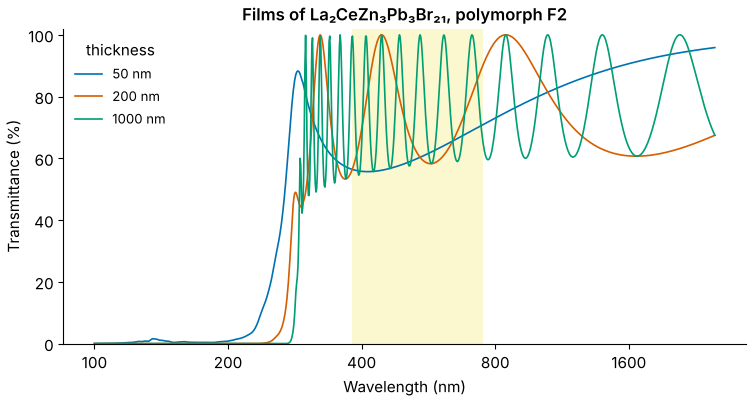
Ordering F2-20 (P1). The transmittance of free-standing films of fine grains, with their interference fringes, moved up by 0.81 eV to HSE06's gap. Yellow marks the visible range.

#### Refractive index

Under the gap the principal indices are the roots of the tensor's eigenvalues, and the birefringence is the greatest less the least. The lattice's part, which lowers the index in the infrared, is left out.

| Wavelength (nm) | Least | Middle | Greatest | Mean | Birefringence |
| --- | --- | --- | --- | --- | --- |
| 355 | 2.250 | 2.369 | 2.374 | 2.331 | 0.124 |
| 405 | 2.183 | 2.288 | 2.292 | 2.254 | 0.109 |
| 486 | 2.127 | 2.220 | 2.226 | 2.191 | 0.099 |
| 589 | 2.092 | 2.178 | 2.185 | 2.151 | 0.093 |
| 656 | 2.078 | 2.162 | 2.169 | 2.136 | 0.091 |
| 1064 | 2.046 | 2.123 | 2.132 | 2.100 | 0.086 |
| 1550 | 2.036 | 2.112 | 2.120 | 2.089 | 0.084 |
| 2500 | 2.031 | 2.105 | 2.114 | 2.083 | 0.083 |
| 5000 | 2.028 | 2.103 | 2.111 | 2.081 | 0.083 |

The Abbe number is (n₅₈₉ − 1)/(n₄₈₆ − n₆₅₆) = 1.1515/0.05471 = 21. Infrared phonons and excitons, which are missing, would both lower it.

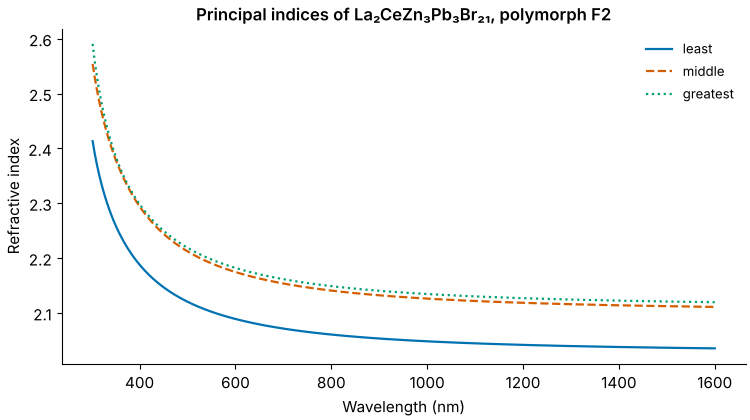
Ordering F2-20 (P1). The three principal refractive indices where the crystal doesn't absorb by direct transitions, moved up by 0.81 eV to HSE06's gap. The lattice's part is left out.

Up to 3.15 eV the mean permittivity fits Sellmeier's form n² = 2.1265 + 2.2009 λ²/(λ² − 0.04199), with λ in µm, and misses by 3.5e-04 as a root mean square. From it come the group index, n − λ dn/dλ, and the dispersion of the group velocity, λ³/(2πc²) d²n/dλ². The lattice's part, which turns the dispersion negative in the infrared, is left out.

| Wavelength (nm) | Index | Group index | Dispersion (fs²/mm) |
| --- | --- | --- | --- |
| 405 | 2.255 | 2.706 | 1352 |
| 486 | 2.192 | 2.456 | 851 |
| 589 | 2.152 | 2.312 | 581 |
| 656 | 2.137 | 2.260 | 484 |
| 1064 | 2.101 | 2.142 | 247 |
| 1550 | 2.090 | 2.109 | 160 |
| 2500 | 2.084 | 2.091 | 96 |

#### Error bars

Each value was found again from the coarser mesh's spectrum, and with the gap raised by its own error bar. Its error bar is the root of the sum of the two changes' squares. That covers the sampling of the Brillouin zone alone, and not along a₂ and a₃, where both meshes have the same count. The last column has each value with r²SCAN+rVV10+U's own gap, and so shows how much it hangs on the functional. Neither covers excitons, local fields or the lattice's motion.

|  | Finer mesh | Coarser mesh | Gap raised by its error bar | ± | With no shift |
| --- | --- | --- | --- | --- | --- |
| Mean electronic permittivity after the shift | 4.327 | 4.280 | 4.271 | 0.073 | 4.718 |
| Least principal permittivity | 4.111 | 4.074 | 4.060 | 0.063 | 4.462 |
| Greatest principal permittivity | 4.453 | 4.455 | 4.394 | 0.059 | 4.865 |
| Mean index at 589 nm | 2.1515 | 2.1373 | 2.1337 | 0.0227 | 2.2805 |
| Birefringence at 589 nm without local fields | 0.0935 | 0.1049 | 0.0913 | 0.0116 | 0.1102 |
| Abbe number | 21.0 | 21.7 | 22.2 | 1.4 | 14.3 |
| Energy at which absorption first reaches 1 per µm (eV) | 4.332 | 4.348 | 4.465 | 0.133 | 3.536 |
| Absorption 0.5 eV above the least direct gap (1/µm) | 12.48 | 8.21 | 12.86 | 4.29 | 10.23 |
| Absorption 1 eV above the least direct gap (1/µm) | 32.55 | 27.57 | 33.42 | 5.05 | 27.25 |
| Reflectance at 589 nm (%) | 13.35 | 13.14 | 13.09 | 0.33 | 15.23 |

The error bar of HSE06's gaps is the 0.1348 eV between its two meshes, and covers the mesh alone.

### Means over the orderings

The weights are scaled to add to one: 0.547 and 0.453. The spread is the weighted standard deviation, and the error bar is the weighted mean of the orderings' own.

|  | S5 (P1) | F2-20 (P1) | Weighted mean | Spread |
| --- | --- | --- | --- | --- |
| Gap in r²SCAN+rVV10+U (eV) | 3.44 | 3.39 | 3.42 | 0.02 |
| Least direct gap in r²SCAN+rVV10+U (eV) | 3.44 | 3.39 | 3.42 | 0.02 |
| Gap in HSE06 (eV) | 4.08 | 4.20 | 4.13 ± 0.07 | 0.06 |
| Least direct gap after the shift (eV) | 4.08 | 4.20 | 4.13 ± 0.07 | 0.06 |
| Change of the gap by spin–orbit coupling (eV) | -0.40 | -0.29 | -0.35 | 0.05 |
| Gap in HSE06 with r²SCAN+U's spin–orbit change (eV) | 3.68 | 3.92 | 3.79 ± 0.07 | 0.12 |
| Mean electronic permittivity after the shift | 4.47 | 4.33 | 4.40 ± 0.07 | 0.07 |
| Most that the missing bands could add to it, by the sum rule | 0.16 | 0.16 | 0.16 | 0.00 |
| Least principal permittivity | 4.24 | 4.11 | 4.18 ± 0.05 | 0.07 |
| Greatest principal permittivity | 4.60 | 4.45 | 4.53 ± 0.03 | 0.07 |
| Mean permittivity with no shift | 4.79 | 4.72 | 4.76 | 0.04 |
| Mean index at 589 nm | 2.195 | 2.151 | 2.175 ± 0.022 | 0.021 |
| Birefringence at 589 nm without local fields | 0.100 | 0.093 | 0.097 ± 0.011 | 0.003 |
| Abbe number | 19 | 21 | 20 ± 1 | 1 |
| Energy at which absorption first reaches 1 per µm (eV) | 4.08 | 4.33 | 4.20 ± 0.08 | 0.12 |
| Absorption 0.5 eV above the least direct gap (1/µm) | 16.9 | 12.5 | 14.9 ± 5.4 | 2.2 |
| Absorption 1 eV above the least direct gap (1/µm) | 35.5 | 32.5 | 34.1 ± 3.6 | 1.5 |
| Reflectance at 589 nm (%) | 14.0 | 13.3 | 13.7 ± 0.3 | 0.3 |

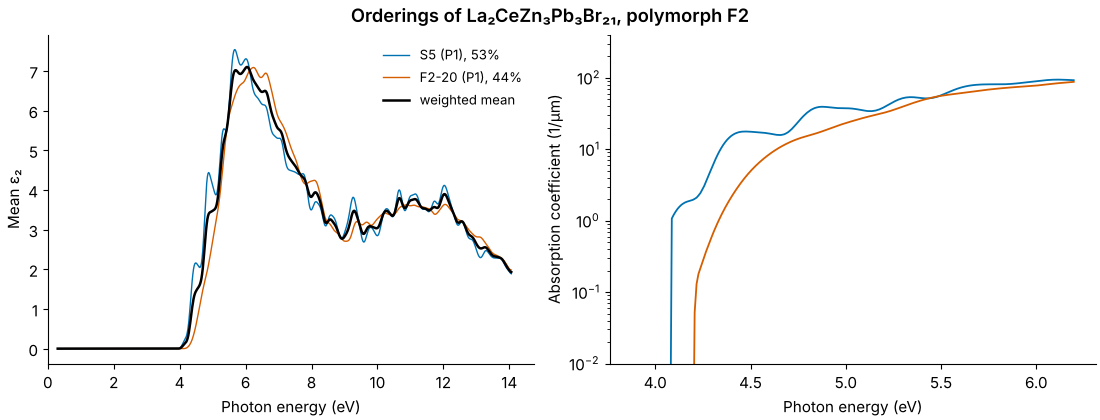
The mean ε₂ of each ordering, with the weight that it stands for at 300 K, and their weighted mean, smoothed by 0.05 eV (left), and each one's absorption near its edge (right). Any shift is each ordering's own.

### Limits

The filling of the f shell comes from one start, and other fillings weren't searched here.

The shift rests on HSE06. Another hybrid can give another gap, which the error bars don't cover.

Local fields differ between the axes, so they can change the birefringence by far more than its error bar here. A self-consistent response to a field includes them, and this spectrum doesn't.

Gaussians at a few k-points give the absorption just above the edge as separate bumps, and what they spill under the least direct gap is cut from ε₂ but kept in ε₁. So the onset and any thin film's efficiency are rough.

Transitions within an open shell (d–d or f–f), which are weak but can set a crystal's colour, aren't described by independent electrons. Nor are the multiplets and the pull of a hole left in such a shell, so an edge that starts on one is rough.

Not in the ±: the gap's change with spin–orbit coupling is uncertain, as the run without the coupling that it is measured from ended in another spin state, with a net moment of 0 μB in S5, against the spectrum's 2.





Not in the ±: with an open f shell, so large a change of the gap by spin–orbit coupling may partly be a change of that shell's filling, which wasn't tested.

Further known sources of error: the limited number of empty bands.

## Carrier masses of La2CeZn3Pb3Br21 (F2)

The bands are VASP's, in r²SCAN, with a Hubbard U where the polymorph has one.

The values are those of one ordering, F2-20, which stands for 44% of the polymorph at 300 K. The other orderings are left out, and so is the scattering by disorder.

### The bands

The cell, in Å, is the one relaxed in r²SCAN+rVV10, with 60 atoms. Tensors below are in its Cartesian frame, directions in square brackets are the nearest short multiples of its vectors, within 8°, and k-points are fractions of its reciprocal vectors.

```
   12.4027     0.0029     0.0173
   -4.4684    12.0295    -0.0068
   -4.4662    -1.7202    12.0334
```

The density was found in r²SCAN+U without spin–orbit coupling, in VASP 6.6.1 (patched build r8), with plane waves to 500 eV on a 3×3×2 mesh. rVV10, which serves the forces, is left out. U − J is 7.1 eV on Ce f, as fixed by linear response in polymorph F1. The moments were started parallel, as in the lowest of the calculated orders that fit this cell (by our DFT code's r²SCAN+U), though those were compared in another arrangement of the atoms, and the cell ended with 2.0 μB. That state is kept at every temperature. That parts the two spins' edges by 3 meV for holes and 10 meV for electrons. Once heat disorders the moments both spins would count alike, which can double a band's effective density of states and add up to (k/e) ln 2 to the size of its Seebeck coefficient.

VASP printed these iterations, with the energy, its change and the residuals:

```
       N       E                     dE             d eps       ncg     rms          rms(c)
DAV:   1     0.697001962286E+04    0.69700E+04   -0.19636E+05 19440   0.281E+03
DAV:   2     0.173973469761E+04   -0.52303E+04   -0.46633E+04 16755   0.762E+02
DAV:   3    -0.470999979833E+03   -0.22107E+04   -0.20572E+04 20115   0.442E+02
DAV:   4    -0.117092220604E+04   -0.69992E+03   -0.63004E+03 26145   0.262E+02
DAV:   5    -0.129843749730E+04   -0.12752E+03   -0.12273E+03 25740   0.133E+02
DAV:   6    -0.132175652874E+04   -0.23319E+02   -0.22750E+02 26400   0.488E+01    0.565E+01
DAV:   7    -0.120956341346E+04    0.11219E+03   -0.86775E+01 22440   0.742E+01    0.396E+01
DAV:   8    -0.121031956851E+04   -0.75616E+00   -0.29959E+01 26295   0.268E+01    0.307E+01
DAV:   9    -0.121348986584E+04   -0.31703E+01   -0.15228E+01 25755   0.156E+01    0.159E+01
DAV:  10    -0.121451974372E+04   -0.10299E+01   -0.35465E+00 25860   0.963E+00    0.920E+00
DAV:  11    -0.121513279686E+04   -0.61305E+00   -0.89638E-01 25590   0.475E+00    0.429E+00
DAV:  12    -0.121540942111E+04   -0.27662E+00   -0.35084E-01 25710   0.349E+00    0.194E+00
DAV:  13    -0.121546036980E+04   -0.50949E-01   -0.17043E-01 26340   0.179E+00    0.175E+00
DAV:  14    -0.121549045607E+04   -0.30086E-01   -0.59657E-02 26355   0.101E+00    0.145E+00
DAV:  15    -0.121554549433E+04   -0.55038E-01   -0.25498E-02 26310   0.924E-01    0.740E-01
DAV:  16    -0.121557132294E+04   -0.25829E-01   -0.25960E-02 25950   0.753E-01    0.439E-01
DAV:  17    -0.121558714546E+04   -0.15823E-01   -0.19768E-02 25530   0.573E-01    0.371E-01
DAV:  18    -0.121559746664E+04   -0.10321E-01   -0.87722E-03 21510   0.371E-01    0.356E-01
DAV:  19    -0.121560605539E+04   -0.85887E-02   -0.89137E-03 16155   0.276E-01    0.299E-01
DAV:  20    -0.121561255517E+04   -0.64998E-02   -0.47598E-03 16980   0.219E-01    0.278E-01
DAV:  21    -0.121561872610E+04   -0.61709E-02   -0.31127E-03 15285   0.214E-01    0.263E-01
DAV:  22    -0.121564082964E+04   -0.22104E-01   -0.22665E-02 24015   0.591E-01    0.260E-01
DAV:  23    -0.121565526796E+04   -0.14438E-01   -0.18474E-02 19425   0.419E-01    0.246E-01
DAV:  24    -0.121566754062E+04   -0.12273E-01   -0.12705E-02 19665   0.397E-01    0.245E-01
DAV:  25    -0.121567166262E+04   -0.41220E-02   -0.47962E-03 16500   0.212E-01    0.244E-01
DAV:  26    -0.121567802253E+04   -0.63599E-02   -0.48902E-03 16920   0.225E-01    0.234E-01
DAV:  27    -0.121569424144E+04   -0.16219E-01   -0.35645E-02 23085   0.640E-01    0.240E-01
DAV:  28    -0.121570595746E+04   -0.11716E-01   -0.80714E-02 24390   0.927E-01    0.335E-01
DAV:  29    -0.121570943545E+04   -0.34780E-02   -0.20222E-02 21945   0.441E-01    0.228E-01
DAV:  30    -0.121571269399E+04   -0.32585E-02   -0.60497E-03 14325   0.288E-01    0.177E-01
DAV:  31    -0.121571581491E+04   -0.31209E-02   -0.17430E-02 19950   0.343E-01    0.161E-01
DAV:  32    -0.121571698306E+04   -0.11682E-02   -0.54305E-03 17115   0.216E-01    0.112E-01
DAV:  33    -0.121571774911E+04   -0.76605E-03   -0.13931E-03 13260   0.171E-01    0.896E-02
DAV:  34    -0.121571668098E+04    0.10681E-02   -0.14013E-02 21675   0.435E-01    0.132E-01
DAV:  35    -0.121571872658E+04   -0.20456E-02   -0.25650E-03 14700   0.249E-01    0.721E-02
DAV:  36    -0.121571914825E+04   -0.42167E-03   -0.10414E-03 13155   0.115E-01    0.559E-02
DAV:  37    -0.121571931047E+04   -0.16222E-03   -0.47569E-04 11700   0.857E-02
   1 F= -.12157193E+04 E0= -.12157193E+04  d E =-.290755E-32  mag=     2.0000
```

Transport needs the bands' slopes within a few kT of each edge, which a uniform mesh smooths over where a valley is narrow. So the levels were found on a 4×4×4 mesh. No band bends sharply enough near an edge to need a finer spacing there. The mesh has 36 distinct k-points. 96 valence and 88 conduction levels come within 1.2 eV of the edges, and BoltzTraP2 fitted each by a Fourier series that reaches 89 Å in real space. The density, the levels and the fit took 16693 s on 60 CPUs (AMD EPYC).

These are the levels in eV that VASP returned at those k-points, beginning with the nearest to either edge. V1 is the highest valence level and C1 the lowest conduction level.

| k | V3 | V2 | V1 | C1 | C2 | C3 |
| --- | --- | --- | --- | --- | --- | --- |
| (0.5, 0, 0.5) | 0.8383 | 0.9408 | 0.9433 | 4.3119 | 4.3221 | 4.3506 |
| (0.5, 0.25, 0.5) | 0.8340 | 0.9289 | 0.9316 | 4.3156 | 4.3257 | 4.3497 |
| (0.5, 0.25, 0) | 0.8163 | 0.9367 | 0.9396 | 4.3182 | 4.3280 | 4.3556 |
| (0.5, 0.5, 0) | 0.8254 | 0.9365 | 0.9395 | 4.3157 | 4.3258 | 4.3570 |
| (0.5, 0, 0) | 0.8149 | 0.9364 | 0.9392 | 4.3205 | 4.3300 | 4.3542 |
| (0.5, 0, 0.25) | 0.8312 | 0.9358 | 0.9385 | 4.3161 | 4.3260 | 4.3519 |
| (0.5, 0.25, −0.25) | 0.8051 | 0.9255 | 0.9284 | 4.3162 | 4.3264 | 4.3519 |
| (0.5, 0.5, 0.25) | 0.8205 | 0.9283 | 0.9313 | 4.3163 | 4.3263 | 4.3548 |
| (0.25, 0.25, 0.5) | 0.8384 | 0.9364 | 0.9389 | 4.3180 | 4.3278 | 4.3542 |
| (0.25, 0.5, 0) | 0.8085 | 0.9246 | 0.9274 | 4.3168 | 4.3266 | 4.3584 |
| (0.5, 0.5, 0.5) | 0.8077 | 0.9134 | 0.9164 | 4.3168 | 4.3268 | 4.3503 |
| (0.5, 0.25, 0.25) | 0.8390 | 0.9357 | 0.9384 | 4.3177 | 4.3276 | 4.3537 |
| (0.25, 0.5, 0.25) | 0.8322 | 0.9334 | 0.9363 | 4.3170 | 4.3268 | 4.3583 |
| (0, 0.5, 0) | 0.8068 | 0.9130 | 0.9158 | 4.3172 | 4.3269 | 4.3591 |
| (0.25, 0.5, −0.25) | 0.8017 | 0.9096 | 0.9125 | 4.3172 | 4.3270 | 4.3574 |
| (0.25, 0.5, 0.5) | 0.8183 | 0.9211 | 0.9240 | 4.3173 | 4.3271 | 4.3559 |
| (0.25, 0.25, −0.25) | 0.8200 | 0.9266 | 0.9292 | 4.3174 | 4.3275 | 4.3552 |
| (0, 0.5, 0.25) | 0.8153 | 0.9157 | 0.9185 | 4.3177 | 4.3273 | 4.3595 |
| (0, 0.5, 0.5) | 0.8432 | 0.9331 | 0.9358 | 4.3182 | 4.3277 | 4.3589 |
| (0.25, 0, 0.5) | 0.8458 | 0.9220 | 0.9247 | 4.3187 | 4.3283 | 4.3555 |
| (0.25, 0.25, 0) | 0.8108 | 0.9225 | 0.9253 | 4.3191 | 4.3289 | 4.3575 |
| (0.25, −0.25, 0.25) | 0.8122 | 0.9272 | 0.9304 | 4.3191 | 4.3290 | 4.3579 |
| (0.25, −0.25, 0.5) | 0.8199 | 0.9043 | 0.9074 | 4.3193 | 4.3290 | 4.3564 |
| (0.25, 0.25, 0.25) | 0.8314 | 0.9257 | 0.9283 | 4.3198 | 4.3293 | 4.3570 |
| (0, 0.25, −0.25) | 0.8311 | 0.9288 | 0.9317 | 4.3203 | 4.3298 | 4.3592 |
| (0.25, 0, −0.25) | 0.8357 | 0.9272 | 0.9300 | 4.3203 | 4.3300 | 4.3564 |
| (0.25, −0.25, 0) | 0.8192 | 0.9277 | 0.9309 | 4.3205 | 4.3302 | 4.3587 |
| (0, 0.25, 0.5) | 0.8329 | 0.9121 | 0.9151 | 4.3206 | 4.3300 | 4.3589 |
| (0.25, −0.25, −0.25) | 0.8275 | 0.9111 | 0.9140 | 4.3208 | 4.3304 | 4.3578 |
| (0, 0.25, 0) | 0.8182 | 0.9147 | 0.9175 | 4.3210 | 4.3306 | 4.3596 |
| (0, 0.25, 0.25) | 0.8139 | 0.9018 | 0.9046 | 4.3214 | 4.3309 | 4.3598 |
| (0.25, 0, 0.25) | 0.8301 | 0.9213 | 0.9243 | 4.3214 | 4.3309 | 4.3568 |
| (0, 0, 0.5) | 0.8344 | 0.8988 | 0.9020 | 4.3224 | 4.3316 | 4.3594 |
| (0.25, 0, 0) | 0.8251 | 0.9282 | 0.9310 | 4.3231 | 4.3326 | 4.3578 |
| (0, 0, 0.25) | 0.8341 | 0.9151 | 0.9180 | 4.3236 | 4.3329 | 4.3598 |
| (0, 0, 0) | 0.8301 | 0.9154 | 0.9183 | 4.3247 | 4.3341 | 4.3602 |

BoltzTraP2 returned 0.9433 eV for the valence band's top and 4.3119 eV for the conduction band's bottom. Their difference is a gap of 3.369 eV, against 0.973 eV in the run that relaxed the cell, which had rVV10 and other settings, and no Hubbard term. The gap is left as it is, with no hybrid's correction.

A series can swing between its points, so 32 further k-points beside the edges were calculated and kept out of the fit:

| k | V1 calculated | V1 fitted | C1 calculated | C1 fitted |
| --- | --- | --- | --- | --- |
| (0.257, 0.232, 0.489) | 0.9388 | 0.9389 | 4.3180 | 4.3180 |
| (0.211, 0.237, −0.472) | 0.9374 | 0.9370 | 4.3186 | 4.3186 |
| (0.226, 0.298, 0.429) | 0.9364 | 0.9369 | 4.3186 | 4.3186 |
| (0.148, 0.338, −0.443) | 0.9361 | 0.9352 | 4.3184 | 4.3185 |
| (−0.493, −0.018, −0.011) | 0.9392 | 0.9392 | 4.3205 | 4.3205 |
| (0.461, −0.013, 0.028) | 0.9390 | 0.9389 | 4.3206 | 4.3205 |
| (0.476, 0.048, −0.071) | 0.9381 | 0.9383 | 4.3198 | 4.3198 |
| (0.398, 0.088, 0.057) | 0.9369 | 0.9364 | 4.3206 | 4.3205 |
| (−0.493, −0.018, 0.239) | 0.9379 | 0.9380 | 4.3163 | 4.3163 |
| (0.461, −0.013, 0.278) | 0.9374 | 0.9373 | 4.3157 | 4.3158 |
| (0.476, 0.048, 0.179) | 0.9386 | 0.9386 | 4.3184 | 4.3182 |
| (0.398, 0.088, 0.307) | 0.9382 | 0.9380 | 4.3169 | 4.3167 |
| (−0.493, −0.018, 0.489) | 0.9433 | 0.9432 | 4.3119 | 4.3119 |
| (0.461, −0.013, −0.472) | 0.9427 | 0.9426 | 4.3122 | 4.3123 |
| (0.476, 0.048, 0.429) | 0.9428 | 0.9428 | 4.3127 | 4.3128 |
| (0.398, 0.088, −0.443) | 0.9425 | 0.9419 | 4.3135 | 4.3136 |
| (−0.493, 0.232, −0.011) | 0.9394 | 0.9395 | 4.3184 | 4.3184 |
| (0.461, 0.237, 0.028) | 0.9390 | 0.9389 | 4.3184 | 4.3184 |
| (0.476, 0.298, −0.071) | 0.9367 | 0.9366 | 4.3171 | 4.3171 |
| (0.398, 0.338, 0.057) | 0.9375 | 0.9374 | 4.3171 | 4.3172 |
| (−0.493, 0.232, 0.489) | 0.9328 | 0.9328 | 4.3154 | 4.3155 |
| (0.461, 0.237, −0.472) | 0.9346 | 0.9345 | 4.3150 | 4.3151 |
| (0.476, 0.298, 0.429) | 0.9331 | 0.9328 | 4.3164 | 4.3164 |
| (0.398, 0.338, −0.443) | 0.9280 | 0.9284 | 4.3161 | 4.3160 |
| (−0.493, 0.232, −0.261) | 0.9286 | 0.9286 | 4.3162 | 4.3162 |
| (0.461, 0.237, −0.222) | 0.9294 | 0.9296 | 4.3163 | 4.3162 |
| (0.476, 0.298, −0.321) | 0.9249 | 0.9252 | 4.3159 | 4.3158 |
| (0.398, 0.338, −0.193) | 0.9263 | 0.9264 | 4.3163 | 4.3161 |
| (−0.493, 0.482, −0.011) | 0.9395 | 0.9395 | 4.3157 | 4.3157 |
| (0.461, 0.487, 0.028) | 0.9393 | 0.9395 | 4.3158 | 4.3158 |
| (0.476, −0.452, −0.071) | 0.9386 | 0.9388 | 4.3160 | 4.3161 |
| (0.398, −0.412, 0.057) | 0.9388 | 0.9391 | 4.3164 | 4.3164 |

Over all the bands, weighted by how near each level is to its edge, the root mean square miss is 1.3 meV, or 5% of kT at 300 K. The series doesn't overshoot the calculated edges.

### Valleys and band edges

A valley is a minimum of a band's distance from the gap. Minima with a barrier of under 15 meV between them count as one valley, which is placed at a point of symmetry if it holds one, and its depth is that of its lowest point. These lie within 0.3 eV of their edge. Copies are those that symmetry makes, less any that are joined in that way, and more copies or bands hold more carriers at the same energy. Each band here holds one electron to a cell, since the two spins are counted apart.

| Carriers | k | Depth (eV) | Copies | Bands |
| --- | --- | --- | --- | --- |
| holes | (0.5, 0, 0.5) | 0.000 | 1 | 2 |
| holes | (0, 0.5, 0.5) | 0.097 | 1 | 2 |
| holes | (0.5, 0, 0.5) | 0.116 | 1 | 2 |
| holes | (0, 0, 0) | 0.163 | 1 | 2 |
| holes | (0.5, 0, 0.5) | 0.188 | 1 | 2 |
| holes | (0.5, 0, 0) | 0.256 | 1 | 1 |
| holes | (0.5, 0, 0) | 0.276 | 1 | 2 |
| holes | (0.5, 0, 0) | 0.300 | 1 | 1 |
| electrons | (0.5, 0, 0.5) | 0.000 | 1 | 2 |
| electrons | (0.5, 0.5, 0.5) | 0.038 | 1 | 2 |
| electrons | (0.5, 0, 0.5) | 0.049 | 1 | 2 |
| electrons | (0.5, 0.5, 0.5) | 0.070 | 1 | 1 |
| electrons | (0.5, 0.5, 0) | 0.070 | 1 | 1 |
| electrons | (0.5, 0, 0.5) | 0.074 | 1 | 4 |
| electrons | (0.5, 0, 0.5) | 0.105 | 1 | 2 |
| electrons | (0.5, 0, 0) | 0.209 | 1 | 2 |
| electrons | (0.5, 0, 0) | 0.234 | 1 | 2 |
| electrons | (0.5, 0, 0) | 0.291 | 1 | 2 |

The highest valence band is 0.04 eV wide among the calculated points, and the lowest conduction band 0.01 eV.

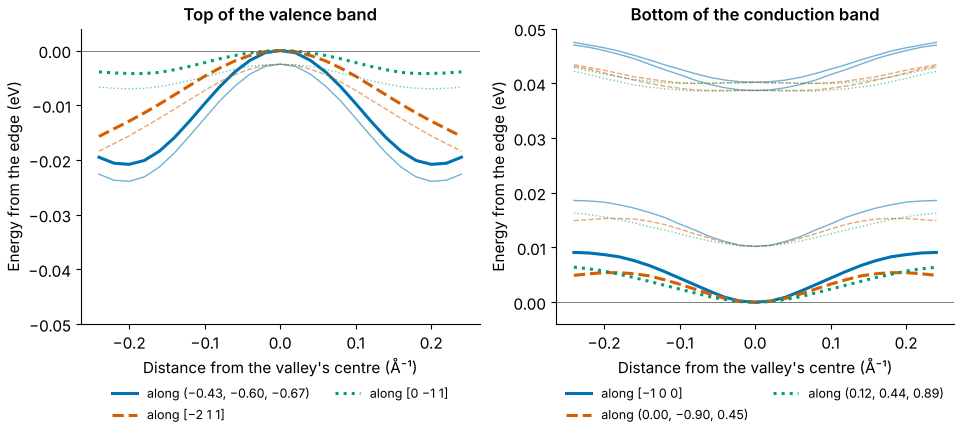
The interpolated bands of La2CeZn3Pb3Br21 (F2) near each edge, in r²SCAN+U, along the three principal axes of that side's conductivity. Thick lines are the band at the edge, and thin ones any of the next three that come into view. The two panels have their own scales.

The band at the holes' edge, in eV from that edge, through k = (0.5, 0, 0.5):

| Distance (Å⁻¹) | Along (−0.43, −0.60, −0.67) | Along [−2 1 1] | Along [0 −1 1] |
| --- | --- | --- | --- |
| −0.24 | −0.0195 | −0.0157 | −0.0039 |
| −0.22 | −0.0206 | −0.0143 | −0.0041 |
| −0.20 | −0.0208 | −0.0129 | −0.0042 |
| −0.18 | −0.0201 | −0.0114 | −0.0042 |
| −0.16 | −0.0184 | −0.0098 | −0.0040 |
| −0.14 | −0.0159 | −0.0081 | −0.0035 |
| −0.12 | −0.0129 | −0.0064 | −0.0029 |
| −0.10 | −0.0097 | −0.0047 | −0.0022 |
| −0.08 | −0.0066 | −0.0032 | −0.0015 |
| −0.06 | −0.0039 | −0.0019 | −0.0009 |
| −0.04 | −0.0018 | −0.0009 | −0.0004 |
| −0.02 | −0.0004 | −0.0002 | −0.0001 |
| 0.00 | 0.0000 | 0.0000 | 0.0000 |
| 0.02 | −0.0004 | −0.0002 | −0.0001 |
| 0.04 | −0.0018 | −0.0009 | −0.0004 |
| 0.06 | −0.0039 | −0.0019 | −0.0009 |
| 0.08 | −0.0066 | −0.0032 | −0.0015 |
| 0.10 | −0.0097 | −0.0047 | −0.0022 |
| 0.12 | −0.0129 | −0.0064 | −0.0029 |
| 0.14 | −0.0159 | −0.0081 | −0.0035 |
| 0.16 | −0.0184 | −0.0098 | −0.0040 |
| 0.18 | −0.0201 | −0.0114 | −0.0042 |
| 0.20 | −0.0208 | −0.0129 | −0.0042 |
| 0.22 | −0.0206 | −0.0143 | −0.0041 |
| 0.24 | −0.0195 | −0.0157 | −0.0039 |

Its rise is its mean move away from the gap at ±0.04 Å⁻¹, and a parabola has m/mₑ = 3.81 eV Å² × k² over that rise. These masses are the fitted series' at this one point, and the next section's average over all the warm carriers. A rise that is smaller than the fit's miss of 1.3 meV gives only a rough one.

| Along | Rise (meV) | Mass (mₑ) |
| --- | --- | --- |
| (−0.43, −0.60, −0.67) | 1.80 | 3.4 |
| [−2 1 1] | 0.90 | 6.8 |
| [0 −1 1] | 0.40 | 15 |

The band at the electrons' edge, in eV from that edge, through k = (0.5, 0, 0.5):

| Distance (Å⁻¹) | Along [−1 0 0] | Along (0.00, −0.90, 0.45) | Along (0.12, 0.44, 0.89) |
| --- | --- | --- | --- |
| −0.24 | 0.0091 | 0.0049 | 0.0064 |
| −0.22 | 0.0090 | 0.0052 | 0.0061 |
| −0.20 | 0.0087 | 0.0054 | 0.0057 |
| −0.18 | 0.0083 | 0.0054 | 0.0051 |
| −0.16 | 0.0076 | 0.0052 | 0.0045 |
| −0.14 | 0.0067 | 0.0048 | 0.0038 |
| −0.12 | 0.0056 | 0.0041 | 0.0031 |
| −0.10 | 0.0044 | 0.0033 | 0.0024 |
| −0.08 | 0.0032 | 0.0024 | 0.0017 |
| −0.06 | 0.0020 | 0.0015 | 0.0010 |
| −0.04 | 0.0009 | 0.0007 | 0.0005 |
| −0.02 | 0.0002 | 0.0002 | 0.0001 |
| 0.00 | 0.0000 | 0.0000 | 0.0000 |
| 0.02 | 0.0002 | 0.0002 | 0.0001 |
| 0.04 | 0.0009 | 0.0007 | 0.0005 |
| 0.06 | 0.0020 | 0.0015 | 0.0010 |
| 0.08 | 0.0032 | 0.0024 | 0.0017 |
| 0.10 | 0.0044 | 0.0033 | 0.0024 |
| 0.12 | 0.0056 | 0.0041 | 0.0031 |
| 0.14 | 0.0067 | 0.0048 | 0.0038 |
| 0.16 | 0.0076 | 0.0052 | 0.0045 |
| 0.18 | 0.0083 | 0.0054 | 0.0051 |
| 0.20 | 0.0087 | 0.0054 | 0.0057 |
| 0.22 | 0.0090 | 0.0052 | 0.0061 |
| 0.24 | 0.0091 | 0.0049 | 0.0064 |

Its rises and masses are found in the same way. A rise that is smaller than the fit's miss gives only a rough mass.

| Along | Rise (meV) | Mass (mₑ) |
| --- | --- | --- |
| [−1 0 0] | 0.90 | 6.8 |
| (0.00, −0.90, 0.45) | 0.70 | 8.7 |
| (0.12, 0.44, 0.89) | 0.50 | 12 |

### Effective masses

The mass that counts for conduction averages over every valley and band that the carriers occupy. With one time τ between collisions, σ = ne²τ/m, so the calculated σ/τ and n give the tensor 1/m without any knowledge of τ.

For holes at 300 K, BoltzTraP2 returned these densities and conductivities, with σ/τ in 10¹⁶ S/(m s):

| Fermi level into the band (eV) | Holes per cm³ | xx | xy | xz | yy | yz | zz |
| --- | --- | --- | --- | --- | --- | --- | --- |
| −0.280 | 1.18×10¹⁶ | 0.0011 | 0.0003 | 0.0002 | 0.0010 | 0.0007 | 0.0012 |
| −0.260 | 2.56×10¹⁶ | 0.0025 | 0.0007 | 0.0005 | 0.0021 | 0.0015 | 0.0026 |
| −0.240 | 5.55×10¹⁶ | 0.0054 | 0.0014 | 0.0012 | 0.0046 | 0.0032 | 0.0055 |
| −0.220 | 1.20×10¹⁷ | 0.0117 | 0.0031 | 0.0025 | 0.0100 | 0.0070 | 0.0120 |
| −0.200 | 2.61×10¹⁷ | 0.0253 | 0.0067 | 0.0055 | 0.0216 | 0.0151 | 0.0260 |
| −0.180 | 5.65×10¹⁷ | 0.0548 | 0.0146 | 0.0119 | 0.0468 | 0.0327 | 0.0563 |
| −0.160 | 1.22×10¹⁸ | 0.1188 | 0.0315 | 0.0257 | 0.1013 | 0.0709 | 0.1219 |
| −0.140 | 2.65×10¹⁸ | 0.2568 | 0.0682 | 0.0556 | 0.2192 | 0.1532 | 0.2637 |
| −0.120 | 5.72×10¹⁸ | 0.5537 | 0.1469 | 0.1197 | 0.4728 | 0.3306 | 0.5688 |
| −0.100 | 1.23×10¹⁹ | 1.1866 | 0.3146 | 0.2563 | 1.0144 | 0.7090 | 1.2202 |
| −0.080 | 2.64×10¹⁹ | 2.5099 | 0.6645 | 0.5405 | 2.1509 | 1.5026 | 2.5865 |
| −0.060 | 5.55×10¹⁹ | 5.1664 | 1.3635 | 1.1057 | 4.4503 | 3.1055 | 5.3485 |

Between those rows, the 1.0×10¹⁷ holes per cm³ of a net doping of 10¹⁷ have this σ/τ, in the same unit:

```
    0.009715     0.002579     0.002104
    0.002579     0.008288     0.005796
    0.002104     0.005796     0.009972
```

Dividing by ne²/mₑ = 0.2818, also in that unit, gives 1/m in 1/mₑ:

```
    0.03448     0.00915     0.00747
    0.00915     0.02941     0.02057
    0.00747     0.02057     0.03539
```

Its principal masses are 17 along (0.43, 0.60, 0.67), over 30 along [2 −1 −1] and over 30 along [0 1 −1]. The conductivity mass of grains side by side is their harmonic mean, 30.2 mₑ, which says only that the band is flat and its carriers are localised. The Fermi level lies 0.225 eV from the edge, inside the gap, where one parabolic band of free electrons would hold 4.20×10¹⁵ per cm³. The density-of-states mass is therefore (1.00×10¹⁷/4.20×10¹⁵)^(2/3) = 8.27 mₑ.

With four different tenths of the k-points left out of the fit, though never the two at the edges, the conductivity mass is 30.91, 30.04, 30.51 and 30.62. Its largest change, 0.69 mₑ, is taken as the error from the sampling.

For electrons at 300 K, BoltzTraP2 returned these densities and conductivities, with σ/τ in 10¹⁶ S/(m s):

| Fermi level into the band (eV) | Electrons per cm³ | xx | xy | xz | yy | yz | zz |
| --- | --- | --- | --- | --- | --- | --- | --- |
| −0.300 | 1.12×10¹⁶ | 0.0001 | 0.0000 | 0.0000 | 0.0000 | 0.0000 | 0.0000 |
| −0.280 | 2.43×10¹⁶ | 0.0002 | 0.0000 | 0.0000 | 0.0001 | 0.0000 | 0.0001 |
| −0.260 | 5.27×10¹⁶ | 0.0004 | 0.0000 | 0.0000 | 0.0002 | 0.0000 | 0.0001 |
| −0.240 | 1.14×10¹⁷ | 0.0008 | 0.0000 | −0.0001 | 0.0005 | −0.0001 | 0.0003 |
| −0.220 | 2.48×10¹⁷ | 0.0017 | −0.0001 | −0.0001 | 0.0010 | −0.0002 | 0.0007 |
| −0.200 | 5.37×10¹⁷ | 0.0038 | −0.0001 | −0.0003 | 0.0023 | −0.0005 | 0.0015 |
| −0.180 | 1.16×10¹⁸ | 0.0081 | −0.0003 | −0.0006 | 0.0049 | −0.0011 | 0.0032 |
| −0.160 | 2.52×10¹⁸ | 0.0176 | −0.0006 | −0.0012 | 0.0106 | −0.0024 | 0.0070 |
| −0.140 | 5.45×10¹⁸ | 0.0381 | −0.0014 | −0.0027 | 0.0229 | −0.0051 | 0.0152 |
| −0.120 | 1.18×10¹⁹ | 0.0821 | −0.0029 | −0.0057 | 0.0494 | −0.0110 | 0.0328 |
| −0.100 | 2.54×10¹⁹ | 0.1763 | −0.0063 | −0.0124 | 0.1057 | −0.0235 | 0.0703 |
| −0.080 | 5.46×10¹⁹ | 0.3744 | −0.0132 | −0.0266 | 0.2230 | −0.0495 | 0.1494 |

Between those rows, the 1.0×10¹⁷ electrons per cm³ of a net doping of 10¹⁷ have this σ/τ, in the same unit:

```
    0.000699    -0.000025    -0.000049
   -0.000025     0.000421    -0.000094
   -0.000049    -0.000094     0.000279
```

Dividing by ne²/mₑ = 0.2818, also in that unit, gives 1/m in 1/mₑ:

```
    0.00248    -0.00009    -0.00017
   -0.00009     0.00149    -0.00033
   -0.00017    -0.00033     0.00099
```

Its principal masses are over 30 along [1 0 0], over 30 along (0.00, 0.90, −0.45) and over 30 along (0.11, 0.44, 0.89). The conductivity mass of grains side by side is their harmonic mean, 604 mₑ, which says only that the band is flat and its carriers are localised. The Fermi level lies 0.243 eV from the edge, inside the gap, where one parabolic band of free electrons would hold 2.04×10¹⁵ per cm³. The density-of-states mass is therefore (1.00×10¹⁷/2.04×10¹⁵)^(2/3) = 13.4 mₑ.

With four different tenths of the k-points left out of the fit, though never the two at the edges, the conductivity mass is 619.3, 607.1, 611.6 and 626.2. Its largest change, 22 mₑ, is taken as the error from the sampling. BoltzTraP2's four fits and sums, for both carriers, took 37 s on 4 CPUs (AMD EPYC).

Hotter carriers reach further from the edge, where a band is no longer a parabola and other valleys begin:

| Carriers | T (K) | Lightest | Middle | Heaviest | Conductivity mass | Density-of-states mass |
| --- | --- | --- | --- | --- | --- | --- |
| holes | 300 | 17.0 | over 30 | over 30 | over 30 | 8.27 |
| holes | 600 | 28.9 | over 30 | over 30 | over 30 | 6.00 |
| holes | 900 | over 30 | over 30 | over 30 | over 30 | 5.40 |
| electrons | 300 | over 30 | over 30 | over 30 | over 30 | 13.4 |
| electrons | 600 | over 30 | over 30 | over 30 | over 30 | 11.1 |
| electrons | 900 | over 30 | over 30 | over 30 | over 30 | 9.62 |

### The undoped crystal

A band holds carriers as N = 2(m kT/2πħ²)^(3/2) levels at its edge would, with m the density-of-states mass above. Heat then excites nᵢ = √(N_c N_v) exp(−E_g/2kT) of each kind. The gap is 3.369 eV, as these bands have it, and is kept at its value for atoms at rest.

| T (K) | N_c (per cm³) | N_v (per cm³) | E_g/2kT | nᵢ (per cm³) | Fermi level above the valence top (eV) |
| --- | --- | --- | --- | --- | --- |
| 300 | 1.23×10²¹ | 5.97×10²⁰ | 65.15 | 4.34×10⁻⁸ | 1.675 |
| 600 | 2.64×10²¹ | 1.04×10²¹ | 32.58 | 1.18×10⁷ | 1.660 |
| 900 | 3.89×10²¹ | 1.64×10²¹ | 21.72 | 9.34×10¹¹ | 1.651 |

### Limits

A mass's error bar is its largest change when a tenth of the k-points is left out of the fit. That covers the sampling alone, and not the functional or the model. Spin–orbit coupling is left out of F2-20, though heavy elements make up much of a band edge in the run that relaxed the cell, so that side's mass is uncertain. Spin–orbit coupling is left out, though it's strong in the open f shell of Ce. So the moments are of spin alone, and wherever f states carry the current these values may be off by far more than their error bars. Any open shell's filling is the one in which the run settled, and wasn't compared with others. Ordering F2-167 was tried too, and gave no values. The calculation did not end in the time allowed. Ordering S5 was tried too, and gave no values. The calculation did not end in the time allowed. No Boltzmann mobility is given. Moments that heat has disordered would scatter the carriers and change their bands, which this calculation leaves out. Whether the crystal can be doped is a question for its defects.

## Thermoelectric transport in La2CeZn3Pb3Br21 (F2)

The bands are VASP's, in r²SCAN, with a Hubbard U where the polymorph has one.

The values are those of one ordering, F2-20, which stands for 44% of the polymorph at 300 K. The other orderings are left out, and so is the scattering by disorder. The bands, and any rates of scattering, are those of the calculation of the carriers.

### From the bands alone

The Seebeck coefficient S is the mean entropy that a carrier takes with it, over its charge. It depends on how the time between collisions changes with energy, and not on its size, so with few carriers, all of one kind, the bands nearly settle it. Rigid bands are filled to each doping. Two simple models show how much it hangs on the scattering: one time for all carriers, and a rate in proportion to the density of states, as sound waves give. σ/τ is the conductivity for each second of that one time. A mean S is tr(σS)/tr σ, in which each direction counts by its conductivity, so off-diagonal terms can put it outside the three entries shown. The second model's rate can turn the sign of S, which is that model's doing and no prediction. Where heat excites about as many carriers as the doping gives, electrons and holes cancel in S, which then hangs on the gap and on the ratio of their times.

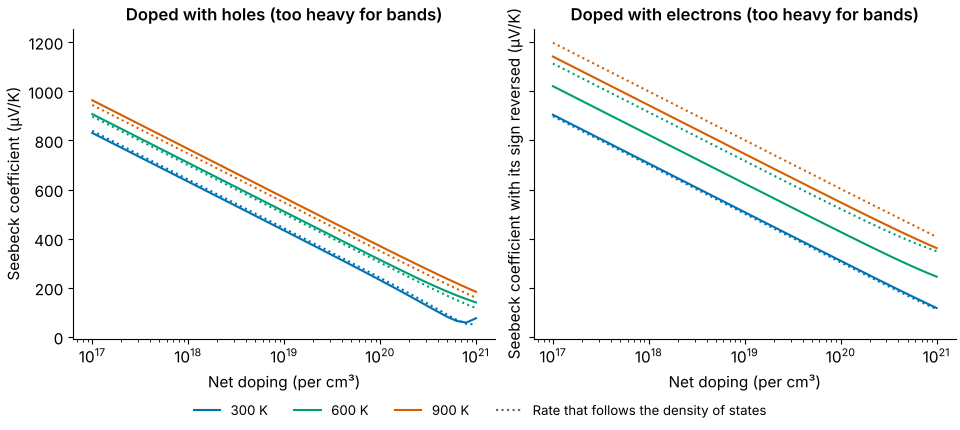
The Seebeck coefficient of La2CeZn3Pb3Br21 (F2) from its bands alone, for grains side by side. Solid lines give every carrier the same time between collisions, and dotted ones a rate of scattering in proportion to the density of states. Where the carriers are too heavy for bands, the values are only formal.

With holes, which are too heavy for band transport, so that these are formal values, BoltzTraP2's sums give the following, with S in μV/K:

| T (K) | Net doping per cm³ | Fermi level into the band (eV) | S xx | S yy | S zz | Mean S | Mean S in the second model | σ/τ (S/(m s)) |
| --- | --- | --- | --- | --- | --- | --- | --- | --- |
| 300 | 10¹⁷ | −0.225 | +818 | +851 | +836 | +830 | +839 | 9.33×10¹³ |
| 300 | 3×10¹⁷ | −0.196 | +724 | +757 | +741 | +736 | +744 | 2.80×10¹⁴ |
| 300 | 10¹⁸ | −0.165 | +620 | +653 | +637 | +632 | +641 | 9.32×10¹⁴ |
| 300 | 3×10¹⁸ | −0.137 | +525 | +558 | +543 | +537 | +546 | 2.79×10¹⁵ |
| 300 | 10¹⁹ | −0.105 | +421 | +454 | +439 | +433 | +442 | 9.26×10¹⁵ |
| 300 | 3×10¹⁹ | −0.077 | +325 | +359 | +343 | +338 | +347 | 2.74×10¹⁶ |
| 300 | 10²⁰ | −0.044 | +217 | +255 | +237 | +231 | +241 | 8.70×10¹⁶ |
| 300 | 3×10²⁰ | −0.009 | +111 | +161 | +136 | +129 | +140 | 2.23×10¹⁷ |
| 300 | 10²¹ | +0.053 | +9 | +144 | +83 | +76 | +51 | 3.93×10¹⁷ |
| 600 | 10¹⁷ | −0.478 | +884 | +949 | +913 | +907 | +897 | 5.62×10¹³ |
| 600 | 3×10¹⁷ | −0.422 | +790 | +854 | +818 | +812 | +803 | 1.68×10¹⁴ |
| 600 | 10¹⁸ | −0.359 | +686 | +750 | +714 | +709 | +699 | 5.61×10¹⁴ |
| 600 | 3×10¹⁸ | −0.303 | +591 | +656 | +620 | +614 | +604 | 1.68×10¹⁵ |
| 600 | 10¹⁹ | −0.240 | +488 | +552 | +516 | +510 | +501 | 5.59×10¹⁵ |
| 600 | 3×10¹⁹ | −0.183 | +393 | +458 | +422 | +416 | +406 | 1.67×10¹⁶ |
| 600 | 10²⁰ | −0.118 | +290 | +355 | +319 | +313 | +303 | 5.42×10¹⁶ |
| 600 | 3×10²⁰ | −0.056 | +199 | +265 | +228 | +223 | +209 | 1.52×10¹⁷ |
| 600 | 10²¹ | +0.028 | +125 | +171 | +142 | +140 | +117 | 4.22×10¹⁷ |
| 900 | 10¹⁷ | −0.753 | +961 | +988 | +967 | +963 | +944 | 4.18×10¹³ |
| 900 | 3×10¹⁷ | −0.667 | +866 | +894 | +872 | +869 | +849 | 1.25×10¹⁴ |
| 900 | 10¹⁸ | −0.574 | +762 | +790 | +768 | +765 | +746 | 4.18×10¹⁴ |
| 900 | 3×10¹⁸ | −0.489 | +668 | +695 | +674 | +670 | +651 | 1.25×10¹⁵ |
| 900 | 10¹⁹ | −0.395 | +564 | +592 | +570 | +567 | +547 | 4.17×10¹⁵ |
| 900 | 3×10¹⁹ | −0.310 | +470 | +497 | +475 | +472 | +453 | 1.25×10¹⁶ |
| 900 | 10²⁰ | −0.215 | +368 | +394 | +372 | +370 | +350 | 4.10×10¹⁶ |
| 900 | 3×10²⁰ | −0.125 | +279 | +300 | +280 | +278 | +257 | 1.19×10¹⁷ |
| 900 | 10²¹ | −0.015 | +196 | +197 | +184 | +183 | +159 | 3.54×10¹⁷ |

With four different tenths of the k-points left out of the fit, the mean S at 300 K and 10¹⁹ holes per cm³ is +432.6, +431.3, +432.7 and +431.3.

With electrons, which are too heavy for band transport, so that these are formal values, BoltzTraP2's sums give the following, with S in μV/K:

| T (K) | Net doping per cm³ | Fermi level into the band (eV) | S xx | S yy | S zz | Mean S | Mean S in the second model | σ/τ (S/(m s)) |
| --- | --- | --- | --- | --- | --- | --- | --- | --- |
| 300 | 10¹⁷ | −0.243 | −913 | −885 | −917 | −904 | −898 | 4.66×10¹² |
| 300 | 3×10¹⁷ | −0.215 | −818 | −790 | −822 | −810 | −804 | 1.40×10¹³ |
| 300 | 10¹⁸ | −0.184 | −715 | −687 | −718 | −706 | −700 | 4.66×10¹³ |
| 300 | 3×10¹⁸ | −0.155 | −620 | −592 | −624 | −611 | −605 | 1.40×10¹⁴ |
| 300 | 10¹⁹ | −0.124 | −516 | −488 | −520 | −508 | −501 | 4.64×10¹⁴ |
| 300 | 3×10¹⁹ | −0.096 | −422 | −393 | −426 | −413 | −407 | 1.38×10¹⁵ |
| 300 | 10²⁰ | −0.064 | −318 | −290 | −322 | −310 | −303 | 4.48×10¹⁵ |
| 300 | 3×10²⁰ | −0.034 | −225 | −196 | −228 | −216 | −210 | 1.24×10¹⁶ |
| 300 | 10²¹ | +0.004 | −124 | −102 | −123 | −118 | −113 | 3.23×10¹⁶ |
| 600 | 10¹⁷ | −0.526 | −1047 | −999 | −982 | −1021 | −1113 | 2.55×10¹² |
| 600 | 3×10¹⁷ | −0.470 | −953 | −904 | −887 | −926 | −1018 | 7.64×10¹² |
| 600 | 10¹⁸ | −0.407 | −849 | −800 | −784 | −822 | −915 | 2.55×10¹³ |
| 600 | 3×10¹⁸ | −0.350 | −754 | −706 | −689 | −728 | −820 | 7.64×10¹³ |
| 600 | 10¹⁹ | −0.288 | −651 | −602 | −585 | −624 | −716 | 2.54×10¹⁴ |
| 600 | 3×10¹⁹ | −0.231 | −556 | −507 | −490 | −530 | −622 | 7.61×10¹⁴ |
| 600 | 10²⁰ | −0.168 | −454 | −405 | −387 | −427 | −521 | 2.51×10¹⁵ |
| 600 | 3×10²⁰ | −0.110 | −363 | −313 | −293 | −336 | −432 | 7.32×10¹⁵ |
| 600 | 10²¹ | −0.041 | −275 | −222 | −191 | −245 | −349 | 2.23×10¹⁶ |
| 900 | 10¹⁷ | −0.820 | −1153 | −1152 | −1068 | −1141 | −1198 | 2.78×10¹² |
| 900 | 3×10¹⁷ | −0.734 | −1058 | −1058 | −973 | −1047 | −1103 | 8.34×10¹² |
| 900 | 10¹⁸ | −0.641 | −954 | −954 | −869 | −943 | −999 | 2.78×10¹³ |
| 900 | 3×10¹⁸ | −0.556 | −860 | −859 | −775 | −848 | −904 | 8.34×10¹³ |
| 900 | 10¹⁹ | −0.462 | −756 | −756 | −671 | −745 | −801 | 2.78×10¹⁴ |
| 900 | 3×10¹⁹ | −0.377 | −661 | −661 | −577 | −650 | −706 | 8.34×10¹⁴ |
| 900 | 10²⁰ | −0.283 | −558 | −559 | −474 | −548 | −603 | 2.78×10¹⁵ |
| 900 | 3×10²⁰ | −0.196 | −466 | −468 | −381 | −456 | −509 | 8.32×10¹⁵ |
| 900 | 10²¹ | −0.095 | −369 | −379 | −286 | −361 | −407 | 2.78×10¹⁶ |

With four different tenths of the k-points left out of the fit, the mean S at 300 K and 10¹⁹ electrons per cm³ is −508.2, −507.5, −506.8 and −509.1.

### Limits

The error bar on a Seebeck coefficient from the bands alone is its largest change when a tenth of the k-points is left out of the fit. That covers the sampling alone, and not the functional or the model. Spin–orbit coupling is left out of F2-20, though heavy elements make up much of a band edge in the run that relaxed the cell, so that side's mass is uncertain. U − J is 7.1 eV on Ce f, as fixed by linear response in polymorph F1. The moments were started parallel, as in the lowest of the calculated orders that fit this cell (by our DFT code's r²SCAN+U), though those were compared in another arrangement of the atoms, and the cell ended with 2.0 μB. That state is kept at every temperature. That parts the two spins' edges by 3 meV for holes and 10 meV for electrons. Once heat disorders the moments both spins would count alike, which can double a band's effective density of states and add up to (k/e) ln 2 to the size of its Seebeck coefficient. Spin–orbit coupling is left out, though it's strong in the open f shell of Ce. So the moments are of spin alone, and wherever f states carry the current these values may be off by far more than their error bars. Any open shell's filling is the one in which the run settled, and wasn't compared with others. Ordering F2-167 was tried too, and gave no values. The calculation did not end in the time allowed. Ordering S5 was tried too, and gave no values. The calculation did not end in the time allowed. No power factor is given. Moments that heat has disordered would scatter the carriers and change their bands, which this calculation leaves out. The holes are so heavy that they may hop, and the Seebeck coefficient of a band then doesn't apply. The electrons are so heavy that they may hop, and the Seebeck coefficient of a band then doesn't apply. The bands are taken as rigid, and as they are at 0 K. Whether the crystal can be doped so far, or survives these temperatures, isn't decided here.
